# Simulated properties of Si3SnGeO9, polymorph F3

The nominal charges in Si3SnGeO9 are Si +4, Sn +2, Ge +4 and O -2. A structure search gave the polymorphs and their orderings their names. “The learned potential” is the interatomic potential of that search. Our DFT code, like VASP, is a plane-wave DFT code. These logs supplement a report on the compound, whose other calculations supply the inputs that aren't derived here.

F3-83, an ordering of polymorph F3, as relaxed in r²SCAN+rVV10 with no U, in fractional coordinates:
P1; a 9.584, b 9.736, c 11.219, α 71.2, β 68.9, γ 60.9
Si 0.493 0.197 0.256
Si 0.986 0.743 0.747
Si 0.473 0.776 0.233
Si 0.217 0.900 0.672
Si 0.252 0.052 0.381
Si 0.220 0.463 0.606
Si 0.490 0.240 0.749
Si 0.986 0.279 0.239
Si 0.718 0.400 0.672
Si 0.829 0.044 0.308
Si 0.735 0.557 0.383
Si 0.722 0.962 0.600
Sn 0.769 0.919 0.000
Sn 0.699 0.603 0.986
Sn 0.289 0.405 0.011
Sn 0.200 0.104 0.987
Ge 0.053 0.243 0.729
Ge 0.319 0.538 0.309
Ge 0.971 0.711 0.251
Ge 0.551 0.744 0.730
O 0.133 0.571 0.718
O 0.555 0.675 0.356
O 0.376 0.123 0.376
O 0.206 0.046 0.719
O 0.218 0.943 0.520
O 0.252 0.576 0.466
O 0.331 0.947 0.267
O 0.894 0.820 0.630
O 0.109 0.383 0.601
O 0.978 0.868 0.291
O 0.166 0.546 0.254
O 0.383 0.745 0.700
O 0.061 0.857 0.754
O 0.392 0.679 0.205
O 0.609 0.792 0.100
O 0.857 0.730 0.887
O 0.034 0.276 0.877
O 0.448 0.233 0.123
O 0.640 0.073 0.710
O 0.077 0.194 0.357
O 0.825 0.661 0.382
O 0.707 0.548 0.716
O 0.714 0.442 0.521
O 0.758 0.066 0.458
O 0.843 0.452 0.267
O 0.392 0.322 0.636
O 0.604 0.886 0.603
O 0.481 0.350 0.296
O 0.686 0.067 0.248
O 0.885 0.247 0.698
O 0.565 0.354 0.758
O 0.904 0.174 0.226
O 0.117 0.292 0.100
O 0.370 0.219 0.891
O 0.530 0.774 0.879
O 0.939 0.747 0.102
Si has 4 O at 1.59–1.64 Å; Sn has 3 O at 2.05–2.26 Å; Ge has 4 O at 1.71–1.77 Å.
By those neighbours, the Si polyhedra share corners with one another and form sheets; the Sn polyhedra share edges with one another and form isolated groups; the Ge polyhedra share corners with one another and form isolated groups. All the bonds between cations and anions together form a three-dimensional network.

F3-24, an ordering of polymorph F3, as relaxed in r²SCAN+rVV10 with no U, in fractional coordinates:
P1; a 9.615, b 9.780, c 11.200, α 70.9, β 69.5, γ 60.6
Si 0.475 0.205 0.256
Si 0.049 0.255 0.724
Si 0.479 0.776 0.237
Si 0.212 0.913 0.676
Si 0.325 0.543 0.305
Si 0.247 0.046 0.384
Si 0.979 0.703 0.259
Si 0.546 0.750 0.730
Si 0.502 0.229 0.750
Si 0.712 0.409 0.673
Si 0.815 0.042 0.305
Si 0.745 0.552 0.381
Sn 0.774 0.913 0.011
Sn 0.694 0.608 0.986
Sn 0.283 0.409 0.001
Sn 0.203 0.105 0.975
Ge 0.998 0.736 0.752
Ge 0.233 0.454 0.602
Ge 0.976 0.272 0.235
Ge 0.724 0.956 0.600
O 0.174 0.558 0.726
O 0.570 0.697 0.357
O 0.359 0.132 0.375
O 0.189 0.075 0.704
O 0.231 0.929 0.523
O 0.268 0.573 0.452
O 0.326 0.944 0.269
O 0.912 0.793 0.619
O 0.095 0.387 0.604
O 0.950 0.860 0.303
O 0.173 0.580 0.250
O 0.372 0.767 0.723
O 0.054 0.877 0.760
O 0.411 0.663 0.219
O 0.605 0.797 0.099
O 0.863 0.721 0.902
O 0.046 0.279 0.859
O 0.434 0.241 0.120
O 0.659 0.060 0.725
O 0.064 0.180 0.369
O 0.871 0.619 0.376
O 0.679 0.568 0.713
O 0.718 0.440 0.521
O 0.753 0.079 0.450
O 0.814 0.454 0.265
O 0.417 0.289 0.628
O 0.591 0.880 0.606
O 0.457 0.361 0.294
O 0.664 0.071 0.252
O 0.880 0.268 0.710
O 0.565 0.354 0.755
O 0.898 0.160 0.208
O 0.118 0.289 0.089
O 0.375 0.217 0.889
O 0.547 0.778 0.862
O 0.933 0.742 0.125
Si has 4 O at 1.59–1.64 Å; Sn has 3 O at 2.04–2.24 Å; Ge has 4 O at 1.73–1.76 Å.
By those neighbours, the Si polyhedra share corners with one another and form sheets; the Sn polyhedra share edges with one another and form isolated groups; the Ge polyhedra share corners with one another and form isolated groups. All the bonds between cations and anions together form a three-dimensional network.

F3-1, one ordering of polymorph F3, as relaxed in r²SCAN+rVV10 with no U, in fractional coordinates:
P1; a 4.891, b 8.384, c 11.073, α 68.9, β 88.3, γ 88.8
Si 0.734 0.941 0.743
Si 0.207 0.026 0.272
Si 0.288 0.488 0.764
Si 0.702 0.799 0.326
Si 0.228 0.169 0.696
Si 0.793 0.680 0.619
Sn 0.139 0.690 0.992
Sn 0.910 0.283 0.016
Ge 0.730 0.481 0.249
Ge 0.225 0.281 0.401
O 0.377 0.453 0.276
O 0.105 0.609 0.645
O 0.765 0.869 0.625
O 0.890 0.966 0.293
O 0.707 0.684 0.479
O 0.321 0.285 0.549
O 0.602 0.546 0.731
O 0.871 0.318 0.381
O 0.299 0.081 0.393
O 0.913 0.114 0.704
O 0.414 0.998 0.753
O 0.394 0.860 0.282
O 0.816 0.686 0.243
O 0.262 0.288 0.783
O 0.181 0.496 0.902
O 0.851 0.482 0.099
O 0.233 0.184 0.138
O 0.816 0.798 0.877
Si has 4 O at 1.59–1.64 Å; Sn has 3 O at 2.04–2.23 Å; Ge has 4 O at 1.74–1.76 Å.
By those neighbours, the Si polyhedra share corners with one another and form sheets; the Sn polyhedra share edges with one another and form isolated groups; the Ge polyhedra share corners with one another and form chains. All the bonds between cations and anions together form a three-dimensional network.

A calculation below may use another cell or other axes, or relax the structure again.

## Charges and bonding of Si3SnGeO9 in polymorph F3

Values are weighted means over 2 orderings of this polymorph, ordering F3-83 (P1) (68%) and ordering F3-24 (P1) (24%), which together stand for 91% of its weight at 300 K. Each one's share includes the orderings that it stands for, which have no DFT of their own.

Bader's analysis divides space at the surfaces across which the electron density has no gradient, so that each nucleus has a basin. The basins were found in the density of all electrons, rebuilt from the projector-augmented waves, with the weights of Yu and Trinkle in critic2. The smooth valence density was then added up in them, since a grid can't resolve the cusps at the nuclei.

### Ordering F3-83 (P1)

The cell has 56 atoms, and these vectors in Å, which fix the axes x, y and z and all fractional coordinates: a₁ = (9.5835, 0.0001, 0.0106); a₂ = (4.7424, 8.5032, -0.0066); a₃ = (4.0251, 1.8936, 10.2991). The density is that of r²SCAN+rVV10 in VASP at 600 eV, on a 2×2×2 mesh of k-points, and is tabulated on a grid of 144×144×162 points.

```
       N       E                     dE             d eps       ncg     rms          rms(c)
DAV:   1    -0.603391114272E+03   -0.60339E+03   -0.11143E+01  7384   0.280E+01    0.712E+00
DAV:   2    -0.603499747652E+03   -0.10863E+00   -0.13956E+00  7600   0.732E+00    0.625E+00
DAV:   3    -0.603507865142E+03   -0.81175E-02   -0.30320E-01  7680   0.409E+00    0.156E+00
DAV:   4    -0.603511184119E+03   -0.33190E-02   -0.51419E-02  7680   0.191E+00    0.698E-01
DAV:   5    -0.603510493527E+03    0.69059E-03   -0.93239E-03  7656   0.834E-01    0.477E-01
DAV:   6    -0.603510584575E+03   -0.91048E-04   -0.33789E-03  7608   0.430E-01    0.144E-01
DAV:   7    -0.603510532951E+03    0.51625E-04   -0.93310E-04  7440   0.194E-01    0.683E-02
DAV:   8    -0.603510513556E+03    0.19395E-04   -0.14737E-04  4248   0.115E-01    0.305E-02
DAV:   9    -0.603510538046E+03   -0.24490E-04   -0.57899E-05  3792   0.733E-02    0.141E-02
DAV:  10    -0.603510526257E+03    0.11789E-04   -0.23215E-05  3184   0.617E-02
   1 F= -.60351053E+03 E0= -.60351053E+03  d E =-.132655E-10
```

This is critic2's table, with the atoms in order of atomic number. Volumes are in bohr³, each of 0.14818 Å³. The last column has the valence electrons in each basin, and the columns cp, ncp and mult, which label the sites, aren't used. Nor are Pop and Lap, the sums of the whole density and its Laplacian, which the cusps spoil.

```
* Integrated atomic properties
# Integrable properties 1 to 4
# Id   cp   ncp   Name  Z   mult     Volume            Pop             Lap          electrons
  1    1    1      O    8   --   1.19627185E+02  9.64238737E+00 -6.74127997E-02  7.63641557E+00
  2    2    2      O    8   --   1.25029569E+02  9.66321206E+00 -1.36113937E+00  7.63594144E+00
  3    3    3      O    8   --   1.26669850E+02  9.67379496E+00 -1.24224796E+00  7.63131775E+00
  4    4    4      O    8   --   1.21358177E+02  9.46310257E+00  1.10531707E+00  7.48424197E+00
  5    5    5      O    8   --   1.27126372E+02  9.63586025E+00  1.00459827E+00  7.62871402E+00
  6    6    6      O    8   --   1.24557478E+02  9.43123439E+00  4.92401774E-01  7.43799984E+00
  7    7    7      O    8   --   1.17046178E+02  9.64755802E+00  2.11725541E-01  7.64197899E+00
  8    8    8      O    8   --   1.24600409E+02  9.71450109E+00  5.22020275E-01  7.63543708E+00
  9    9    9      O    8   --   1.26991033E+02  9.46770838E+00 -2.44893265E+00  7.45416203E+00
  10   10   10     O    8   --   1.26420609E+02  9.60791816E+00 -5.27458704E+00  7.46338233E+00
  11   11   11     O    8   --   1.17839441E+02  9.28601023E+00 -1.24075288E+00  7.28536228E+00
  12   12   12     O    8   --   1.29736015E+02  9.44142633E+00  4.50376379E-01  7.45549699E+00
  13   13   13     O    8   --   1.22124881E+02  9.66037534E+00 -1.00262317E+01  7.63563789E+00
  14   14   14     O    8   --   1.20042738E+02  9.45499022E+00 -2.03775510E+00  7.46282382E+00
  15   15   15     O    8   --   1.05781686E+02  9.56914854E+00 -1.94158837E-01  7.50570046E+00
  16   16   16     O    8   --   1.06111870E+02  9.49731017E+00 -7.79080355E-02  7.50424309E+00
  17   17   17     O    8   --   1.33895912E+02  9.28258534E+00  5.93317607E+00  7.27007363E+00
  18   18   18     O    8   --   1.31629156E+02  9.52687015E+00  1.65025108E-01  7.52285720E+00
  19   19   19     O    8   --   1.18457789E+02  9.67037356E+00 -3.24166473E-02  7.64048186E+00
  20   20   20     O    8   --   1.26938010E+02  9.75700574E+00  1.11740852E+00  7.63349917E+00
  21   21   21     O    8   --   1.25738290E+02  9.56346191E+00 -1.46941408E+01  7.45665140E+00
  22   22   22     O    8   --   1.20798675E+02  9.56185492E+00  2.19732284E+00  7.48490651E+00
  23   23   23     O    8   --   1.28059712E+02  9.62227738E+00  7.73564770E-01  7.62831918E+00
  24   24   24     O    8   --   1.28092764E+02  9.64390926E+00  9.65445007E-01  7.62407297E+00
  25   25   25     O    8   --   1.17176274E+02  9.64582890E+00 -3.57431481E-01  7.64322635E+00
  26   26   26     O    8   --   1.25320211E+02  9.65469879E+00  3.27773851E-01  7.63700057E+00
  27   27   27     O    8   --   1.22800062E+02  9.44134868E+00 -2.03315393E+00  7.45106404E+00
  28   28   28     O    8   --   1.27383797E+02  9.45721839E+00  1.98521436E+00  7.45533163E+00
  29   29   29     O    8   --   1.23356139E+02  9.65206075E+00 -2.62209103E-01  7.63981671E+00
  30   30   30     O    8   --   1.28634984E+02  9.46061380E+00 -9.86135089E+00  7.45544896E+00
  31   31   31     O    8   --   1.20548425E+02  9.68510167E+00 -1.59220757E+00  7.63702773E+00
  32   32   32     O    8   --   1.21897047E+02  9.67627612E+00 -6.74604301E+00  7.63740079E+00
  33   33   33     O    8   --   1.06238515E+02  9.56537011E+00  7.18719183E-01  7.50336645E+00
  34   34   34     O    8   --   1.07757844E+02  9.49152141E+00 -1.91668728E-01  7.50874969E+00
  35   35   35     O    8   --   1.31328612E+02  9.23616938E+00  3.23284383E+00  7.26967358E+00
  36   36   36     O    8   --   1.33117213E+02  9.24885264E+00  1.02390590E+00  7.28247539E+00
  37   37   37     Si   14  --   2.02754248E+01  1.05428553E+01 -2.38049810E+00  7.65484138E-01
  38   38   38     Si   14  --   1.97742662E+01  1.20359686E+01  8.74629608E+00  7.55039740E-01
  39   39   39     Si   14  --   1.98210562E+01  1.07501134E+01  2.32248260E+00  7.59294141E-01
  40   40   40     Si   14  --   1.98914790E+01  1.06756220E+01 -3.34619403E+00  7.52463587E-01
  41   41   41     Si   14  --   1.95068796E+01  1.05102496E+01  1.21118360E+00  7.42210694E-01
  42   42   42     Si   14  --   1.97095482E+01  1.06495968E+01  2.19550393E+00  7.54743097E-01
  43   43   43     Si   14  --   1.97943786E+01  1.04956397E+01  6.89943776E-01  7.55296949E-01
  44   44   44     Si   14  --   1.97242736E+01  1.09262820E+01  5.47656830E+00  7.53305115E-01
  45   45   45     Si   14  --   1.99150100E+01  1.06763715E+01 -4.35020971E+00  7.53145470E-01
  46   46   46     Si   14  --   1.98550870E+01  1.05630193E+01 -1.66423410E-01  7.50823238E-01
  47   47   47     Si   14  --   1.96308623E+01  1.15963283E+01  1.54282965E+01  7.46409008E-01
  48   48   48     Si   14  --   1.96483325E+01  1.05950248E+01  2.43055831E+00  7.49000398E-01
  49   49   49     Ge   32  --   5.49594545E+01  2.96892551E+01  3.52368406E+00  1.15062250E+01
  50   50   50     Ge   32  --   5.32591427E+01  2.85973777E+01  1.82753437E+00  1.14674073E+01
  51   51   51     Ge   32  --   5.45260101E+01  2.85800959E+01  2.41955748E+00  1.15016842E+01
  52   52   52     Ge   32  --   5.45657074E+01  2.85815514E+01 -2.36538966E+00  1.15032964E+01
  53   53   53     Sn   50  --   1.94190233E+02  4.78319333E+01  6.25193817E-01  1.25180481E+01
  54   54   54     Sn   50  --   1.99345051E+02  4.68739936E+01  1.47742999E+00  1.25383705E+01
  55   55   55     Sn   50  --   1.98468752E+02  4.69412614E+01 -5.64770667E-01  1.25141776E+01
  56   56   56     Sn   50  --   1.95592076E+02  4.81666625E+01  2.31416255E+00  1.25332754E+01
------------------------------------------------------------------------------------------------
  Sum                            5.66268595E+03  7.78979139E+02 -2.37303510E-11  3.75999999E+02
```

critic2 took 8.4 s, reading the grids included, with 16 threads (AMD EPYC).

The basins hold 376.000 of the cell's 376 valence electrons, and fill 839.12 of its 839.12 Å³. An atom's charge is the valence count that the calculation gives it, less the electrons N in its basin. Its radius is that of a sphere of the basin's volume.

| Site | Atoms | Fractional position | Valence | N | Charge (e) | Volume (Å³) | Radius (Å) |
| --- | --- | --- | --- | --- | --- | --- | --- |
| Si1 | 1 | 0.493 0.197 0.256 | 4 | 0.765 | +3.235 | 3.00 | 0.90 |
| Si2 | 1 | 0.986 0.743 0.747 | 4 | 0.755 | +3.245 | 2.93 | 0.89 |
| Si3 | 1 | 0.473 0.776 0.234 | 4 | 0.759 | +3.241 | 2.94 | 0.89 |
| Si4 | 1 | 0.217 0.900 0.672 | 4 | 0.752 | +3.248 | 2.95 | 0.89 |
| Si5 | 1 | 0.252 0.052 0.381 | 4 | 0.742 | +3.258 | 2.89 | 0.88 |
| Si6 | 1 | 0.220 0.463 0.606 | 4 | 0.755 | +3.245 | 2.92 | 0.89 |
| Si7 | 1 | 0.490 0.240 0.749 | 4 | 0.755 | +3.245 | 2.93 | 0.89 |
| Si8 | 1 | 0.986 0.279 0.239 | 4 | 0.753 | +3.247 | 2.92 | 0.89 |
| Si9 | 1 | 0.718 0.400 0.672 | 4 | 0.753 | +3.247 | 2.95 | 0.89 |
| Si10 | 1 | 0.830 0.044 0.308 | 4 | 0.751 | +3.249 | 2.94 | 0.89 |
| Si11 | 1 | 0.735 0.557 0.383 | 4 | 0.746 | +3.254 | 2.91 | 0.89 |
| Si12 | 1 | 0.722 0.962 0.600 | 4 | 0.749 | +3.251 | 2.91 | 0.89 |
| Sn1 | 1 | 0.769 0.919 0.000 | 14 | 12.518 | +1.482 | 28.78 | 1.90 |
| Sn2 | 1 | 0.699 0.603 0.986 | 14 | 12.538 | +1.462 | 29.54 | 1.92 |
| Sn3 | 1 | 0.289 0.405 0.011 | 14 | 12.514 | +1.486 | 29.41 | 1.91 |
| Sn4 | 1 | 0.200 0.104 0.987 | 14 | 12.533 | +1.467 | 28.98 | 1.91 |
| Ge1 | 1 | 0.053 0.243 0.729 | 14 | 11.506 | +2.494 | 8.14 | 1.25 |
| Ge2 | 1 | 0.319 0.538 0.309 | 14 | 11.467 | +2.533 | 7.89 | 1.24 |
| Ge3 | 1 | 0.971 0.712 0.251 | 14 | 11.502 | +2.498 | 8.08 | 1.24 |
| Ge4 | 1 | 0.551 0.744 0.730 | 14 | 11.503 | +2.497 | 8.09 | 1.25 |
| O1 | 1 | 0.133 0.571 0.718 | 6 | 7.636 | -1.636 | 17.73 | 1.62 |
| O2 | 1 | 0.555 0.675 0.356 | 6 | 7.636 | -1.636 | 18.53 | 1.64 |
| O3 | 1 | 0.376 0.123 0.376 | 6 | 7.631 | -1.631 | 18.77 | 1.65 |
| O4 | 1 | 0.206 0.046 0.719 | 6 | 7.484 | -1.484 | 17.98 | 1.63 |
| O5 | 1 | 0.218 0.943 0.520 | 6 | 7.629 | -1.629 | 18.84 | 1.65 |
| O6 | 1 | 0.252 0.576 0.466 | 6 | 7.438 | -1.438 | 18.46 | 1.64 |
| O7 | 1 | 0.331 0.947 0.267 | 6 | 7.642 | -1.642 | 17.34 | 1.61 |
| O8 | 1 | 0.894 0.820 0.630 | 6 | 7.635 | -1.635 | 18.46 | 1.64 |
| O9 | 1 | 0.109 0.383 0.601 | 6 | 7.454 | -1.454 | 18.82 | 1.65 |
| O10 | 1 | 0.978 0.868 0.291 | 6 | 7.463 | -1.463 | 18.73 | 1.65 |
| O11 | 1 | 0.166 0.546 0.254 | 6 | 7.285 | -1.285 | 17.46 | 1.61 |
| O12 | 1 | 0.383 0.745 0.700 | 6 | 7.455 | -1.455 | 19.22 | 1.66 |
| O13 | 1 | 0.061 0.857 0.754 | 6 | 7.636 | -1.636 | 18.10 | 1.63 |
| O14 | 1 | 0.392 0.679 0.205 | 6 | 7.463 | -1.463 | 17.79 | 1.62 |
| O15 | 1 | 0.609 0.792 0.100 | 6 | 7.506 | -1.506 | 15.68 | 1.55 |
| O16 | 1 | 0.857 0.730 0.887 | 6 | 7.504 | -1.504 | 15.72 | 1.55 |
| O17 | 1 | 0.034 0.276 0.877 | 6 | 7.270 | -1.270 | 19.84 | 1.68 |
| O18 | 1 | 0.448 0.233 0.123 | 6 | 7.523 | -1.523 | 19.51 | 1.67 |
| O19 | 1 | 0.640 0.073 0.710 | 6 | 7.641 | -1.641 | 17.55 | 1.61 |
| O20 | 1 | 0.077 0.194 0.357 | 6 | 7.633 | -1.633 | 18.81 | 1.65 |
| O21 | 1 | 0.825 0.661 0.382 | 6 | 7.457 | -1.457 | 18.63 | 1.64 |
| O22 | 1 | 0.707 0.548 0.716 | 6 | 7.485 | -1.485 | 17.90 | 1.62 |
| O23 | 1 | 0.714 0.442 0.521 | 6 | 7.628 | -1.628 | 18.98 | 1.65 |
| O24 | 1 | 0.758 0.066 0.458 | 6 | 7.624 | -1.624 | 18.98 | 1.65 |
| O25 | 1 | 0.843 0.452 0.267 | 6 | 7.643 | -1.643 | 17.36 | 1.61 |
| O26 | 1 | 0.392 0.322 0.636 | 6 | 7.637 | -1.637 | 18.57 | 1.64 |
| O27 | 1 | 0.604 0.886 0.603 | 6 | 7.451 | -1.451 | 18.20 | 1.63 |
| O28 | 1 | 0.481 0.350 0.296 | 6 | 7.455 | -1.455 | 18.88 | 1.65 |
| O29 | 1 | 0.686 0.067 0.248 | 6 | 7.640 | -1.640 | 18.28 | 1.63 |
| O30 | 1 | 0.885 0.247 0.698 | 6 | 7.455 | -1.455 | 19.06 | 1.66 |
| O31 | 1 | 0.565 0.354 0.758 | 6 | 7.637 | -1.637 | 17.86 | 1.62 |
| O32 | 1 | 0.904 0.174 0.226 | 6 | 7.637 | -1.637 | 18.06 | 1.63 |
| O33 | 1 | 0.117 0.292 0.100 | 6 | 7.503 | -1.503 | 15.74 | 1.55 |
| O34 | 1 | 0.370 0.219 0.891 | 6 | 7.509 | -1.509 | 15.97 | 1.56 |
| O35 | 1 | 0.530 0.774 0.879 | 6 | 7.270 | -1.270 | 19.46 | 1.67 |
| O36 | 1 | 0.939 0.747 0.102 | 6 | 7.282 | -1.282 | 19.73 | 1.68 |

For an error bar the charges were found again in r²SCAN with lighter settings: 500 eV, a 1×1×1 mesh, a grid of 120×120×144 points and no rVV10.

```
* Integrated atomic properties
# Integrable properties 1 to 4
# Id   cp   ncp   Name  Z   mult     Volume            Pop             Lap          electrons
  1    1    1      O    8   --   1.19444389E+02  9.61158199E+00  2.03868039E-01  7.63267959E+00
  2    2    2      O    8   --   1.24599562E+02  9.64297562E+00 -5.07359187E-01  7.63266863E+00
  3    3    3      O    8   --   1.26781118E+02  9.76440397E+00 -2.79651335E+00  7.62848016E+00
  4    4    4      O    8   --   1.21253041E+02  9.43556102E+00  2.30975636E+00  7.48056632E+00
  5    5    5      O    8   --   1.27504184E+02  9.73032444E+00 -2.64092148E+00  7.62669510E+00
  6    6    6      O    8   --   1.24808939E+02  9.43740433E+00 -1.19645286E+00  7.43564162E+00
  7    7    7      O    8   --   1.16879743E+02  9.60537975E+00  1.27766127E-01  7.63844933E+00
  8    8    8      O    8   --   1.24535231E+02  9.61522293E+00  1.17452337E+00  7.63264408E+00
  9    9    9      O    8   --   1.26850054E+02  9.45311201E+00 -5.81495265E+00  7.45033608E+00
  10   10   10     O    8   --   1.26060455E+02  9.44759780E+00 -2.46506584E+00  7.45929511E+00
  11   11   11     O    8   --   1.17814964E+02  9.23036001E+00 -1.82783649E+00  7.28148718E+00
  12   12   12     O    8   --   1.29500671E+02  9.47838298E+00  1.91897325E+00  7.45152977E+00
  13   13   13     O    8   --   1.21562185E+02  9.63400856E+00 -5.02167910E+00  7.63091020E+00
  14   14   14     O    8   --   1.19804225E+02  9.42061018E+00 -3.03251069E+00  7.45815637E+00
  15   15   15     O    8   --   1.05707276E+02  9.50143552E+00 -3.07155176E-01  7.50345744E+00
  16   16   16     O    8   --   1.06102207E+02  9.47412729E+00 -1.21846872E-02  7.50229233E+00
  17   17   17     O    8   --   1.34297966E+02  9.27298613E+00 -1.78150221E+00  7.26881332E+00
  18   18   18     O    8   --   1.31863498E+02  9.50966432E+00 -3.12500766E+00  7.51979525E+00
  19   19   19     O    8   --   1.18315626E+02  9.67454660E+00  4.18743949E-02  7.63695353E+00
  20   20   20     O    8   --   1.26723592E+02  9.60372616E+00  1.71171133E+00  7.63038995E+00
  21   21   21     O    8   --   1.25667001E+02  9.50581691E+00 -1.20443225E+01  7.45318574E+00
  22   22   22     O    8   --   1.20668561E+02  9.53938574E+00  2.43749673E+00  7.48109790E+00
  23   23   23     O    8   --   1.28510732E+02  9.67319663E+00 -2.41835304E+00  7.62635284E+00
  24   24   24     O    8   --   1.28402444E+02  9.85583767E+00 -1.20440387E+00  7.62161787E+00
  25   25   25     O    8   --   1.16984710E+02  9.63205148E+00  9.67510984E-02  7.63969842E+00
  26   26   26     O    8   --   1.25139992E+02  9.61743971E+00  3.81370032E-01  7.63396730E+00
  27   27   27     O    8   --   1.22684643E+02  9.42543958E+00 -3.78026196E+00  7.44718533E+00
  28   28   28     O    8   --   1.27122760E+02  9.43912187E+00  1.82503735E+00  7.45166094E+00
  29   29   29     O    8   --   1.23055408E+02  9.68335559E+00 -2.01790563E+00  7.63531713E+00
  30   30   30     O    8   --   1.28390330E+02  9.41342307E+00 -1.03162035E+00  7.45155911E+00
  31   31   31     O    8   --   1.20060648E+02  9.63650700E+00 -2.98871651E+00  7.63177854E+00
  32   32   32     O    8   --   1.21394455E+02  9.62266099E+00 -4.20481473E+00  7.63263697E+00
  33   33   33     O    8   --   1.06138501E+02  9.51779404E+00  5.95218220E-01  7.50110601E+00
  34   34   34     O    8   --   1.07772666E+02  9.47166813E+00 -4.29607638E-03  7.50661034E+00
  35   35   35     O    8   --   1.31750354E+02  9.22456121E+00 -6.45154471E+00  7.26846090E+00
  36   36   36     O    8   --   1.33402348E+02  9.22782874E+00 -2.57617343E-01  7.28003029E+00
  37   37   37     Si   14  --   2.05452001E+01  1.07853717E+01 -1.41950273E-01  7.74490433E-01
  38   38   38     Si   14  --   2.00156859E+01  1.05788464E+01  3.30743479E+00  7.63577019E-01
  39   39   39     Si   14  --   2.00687132E+01  1.05232171E+01  3.11212558E+00  7.67854459E-01
  40   40   40     Si   14  --   2.00859317E+01  1.14065718E+01  2.83568144E+00  7.60341065E-01
  41   41   41     Si   14  --   1.97272477E+01  1.07134382E+01  1.69698388E+00  7.49705845E-01
  42   42   42     Si   14  --   1.99280782E+01  1.05053619E+01  5.52523857E+00  7.62506876E-01
  43   43   43     Si   14  --   2.00484684E+01  1.06554019E+01  2.31267112E+00  7.63972617E-01
  44   44   44     Si   14  --   1.99526476E+01  1.03540145E+01  3.58487314E+00  7.61482674E-01
  45   45   45     Si   14  --   2.01228048E+01  1.11854054E+01  2.94029870E+00  7.61131699E-01
  46   46   46     Si   14  --   2.00884630E+01  1.05252102E+01  2.89322378E+00  7.58886485E-01
  47   47   47     Si   14  --   1.98531567E+01  1.13274541E+01  1.24768072E+01  7.53736488E-01
  48   48   48     Si   14  --   1.98790381E+01  1.03222657E+01  3.22756045E+00  7.56748628E-01
  49   49   49     Ge   32  --   5.50843922E+01  2.83041192E+01  1.67576446E+00  1.15122997E+01
  50   50   50     Ge   32  --   5.34043210E+01  2.79390716E+01  2.73339902E+00  1.14740384E+01
  51   51   51     Ge   32  --   5.47329100E+01  2.84388917E+01  3.38953133E+00  1.15094670E+01
  52   52   52     Ge   32  --   5.47129826E+01  2.97372192E+01  3.86056476E+00  1.15097282E+01
  53   53   53     Sn   50  --   1.94021393E+02  4.68811555E+01 -3.48442181E-01  1.25155765E+01
  54   54   54     Sn   50  --   1.99176304E+02  4.78217783E+01 -6.44892664E-01  1.25367821E+01
  55   55   55     Sn   50  --   1.98301999E+02  4.62356004E+01  8.70430210E-01  1.25125028E+01
  56   56   56     Sn   50  --   1.95381731E+02  4.69780660E+01 -1.19865153E+00  1.25316654E+01
------------------------------------------------------------------------------------------------
  Sum                            5.66268595E+03  7.74247961E+02  5.19206900E-12  3.76000001E+02
```

critic2 took 5.5 s, reading the grids included, with 16 threads (AMD EPYC).

Then they were found with those settings in the hybrid HSE06.

```
       N       E                     dE             d eps       ncg     rms          rms(c)
DAV:   1    -0.504149588553E+03   -0.50415E+03   -0.67996E+00   720   0.224E+01    0.537E+00
DAV:   2    -0.504301011704E+03   -0.15142E+00   -0.13041E+00   736   0.661E+00    0.385E+00
DAV:   3    -0.504296348854E+03    0.46629E-02   -0.82034E-02   832   0.180E+00    0.319E+00
DAV:   4    -0.504294188306E+03    0.21605E-02   -0.22850E-02   768   0.858E-01    0.246E+00
DAV:   5    -0.504294125159E+03    0.63147E-04   -0.40421E-03   400   0.359E-01    0.187E+00
DAV:   6    -0.504293875474E+03    0.24969E-03   -0.87428E-04   256   0.437E-01    0.141E+00
DAV:   7    -0.504293703183E+03    0.17229E-03   -0.11374E-03   256   0.402E-01    0.107E+00
DAV:   8    -0.504293628360E+03    0.74823E-04   -0.10870E-03   256   0.520E-01    0.807E-01
DAV:   9    -0.504293844086E+03   -0.21573E-03   -0.33162E-03   368   0.452E-01    0.618E-01
DAV:  10    -0.504293965223E+03   -0.12114E-03   -0.95572E-04   256   0.432E-01    0.470E-01
DAV:  11    -0.504294055980E+03   -0.90757E-04   -0.86443E-04   256   0.395E-01    0.362E-01
DAV:  12    -0.504294138813E+03   -0.82833E-04   -0.75190E-04   256   0.393E-01    0.279E-01
DAV:  13    -0.504294215039E+03   -0.76226E-04   -0.67367E-04   256   0.351E-01    0.218E-01
DAV:  14    -0.504294277774E+03   -0.62735E-04   -0.54448E-04   256   0.348E-01
   1 F= -.50429428E+03 E0= -.50429428E+03  d E =-.186148E-31
```

```
* Integrated atomic properties
# Integrable properties 1 to 4
# Id   cp   ncp   Name  Z   mult     Volume            Pop             Lap          electrons
  1    1    1      O    8   --   1.19286784E+02  9.60377555E+00  1.75192936E-01  7.62529227E+00
  2    2    2      O    8   --   1.24448447E+02  9.63497692E+00 -5.00269581E-01  7.62444176E+00
  3    3    3      O    8   --   1.26713941E+02  9.75681169E+00 -2.76962838E+00  7.62021479E+00
  4    4    4      O    8   --   1.21346845E+02  9.43682881E+00  2.17593458E+00  7.48245122E+00
  5    5    5      O    8   --   1.27321028E+02  9.72258302E+00 -2.66062383E+00  7.61811850E+00
  6    6    6      O    8   --   1.24957977E+02  9.43919179E+00 -1.16093524E+00  7.43761781E+00
  7    7    7      O    8   --   1.16722403E+02  9.59770851E+00  4.50375636E-02  7.63083834E+00
  8    8    8      O    8   --   1.24410562E+02  9.60744198E+00  1.15404614E+00  7.62426806E+00
  9    9    9      O    8   --   1.27176557E+02  9.45465564E+00 -5.80274558E+00  7.45221069E+00
  10   10   10     O    8   --   1.26201507E+02  9.44811629E+00 -2.30570295E+00  7.46087268E+00
  11   11   11     O    8   --   1.18204561E+02  9.24284548E+00 -1.85859662E+00  7.29451645E+00
  12   12   12     O    8   --   1.29656732E+02  9.47894715E+00  2.30898186E+00  7.45332184E+00
  13   13   13     O    8   --   1.21367310E+02  9.62676256E+00 -4.92080365E+00  7.62434034E+00
  14   14   14     O    8   --   1.19916001E+02  9.42291956E+00 -2.84140516E+00  7.46153167E+00
  15   15   15     O    8   --   1.05858583E+02  9.50442161E+00 -2.59274354E-01  7.50753901E+00
  16   16   16     O    8   --   1.06213422E+02  9.47667847E+00 -6.87164636E-02  7.50586236E+00
  17   17   17     O    8   --   1.34975104E+02  9.28977141E+00 -1.82892572E+00  7.28625384E+00
  18   18   18     O    8   --   1.32064145E+02  9.51213265E+00 -3.03746252E+00  7.52389587E+00
  19   19   19     O    8   --   1.18120799E+02  9.66664051E+00  3.96440100E-02  7.62920280E+00
  20   20   20     O    8   --   1.26640174E+02  9.59592943E+00  1.75670094E+00  7.62189594E+00
  21   21   21     O    8   --   1.25930232E+02  9.50707143E+00 -1.16662336E+01  7.45496016E+00
  22   22   22     O    8   --   1.20757186E+02  9.54058093E+00  2.30078265E+00  7.48303539E+00
  23   23   23     O    8   --   1.28344435E+02  9.66550954E+00 -2.44503369E+00  7.61817981E+00
  24   24   24     O    8   --   1.28247821E+02  9.84816808E+00 -1.21236325E+00  7.61329737E+00
  25   25   25     O    8   --   1.16822734E+02  9.62434823E+00 -2.80914494E-02  7.63217335E+00
  26   26   26     O    8   --   1.25029297E+02  9.60965137E+00  3.86437250E-01  7.62564352E+00
  27   27   27     O    8   --   1.22892669E+02  9.42669022E+00 -3.69509783E+00  7.44870960E+00
  28   28   28     O    8   --   1.27331626E+02  9.44029512E+00  1.64468470E+00  7.45371933E+00
  29   29   29     O    8   --   1.22964519E+02  9.67676046E+00 -1.88397948E+00  7.62943844E+00
  30   30   30     O    8   --   1.28492675E+02  9.41428537E+00 -8.78319771E-01  7.45330013E+00
  31   31   31     O    8   --   1.19900642E+02  9.62954055E+00 -3.07134468E+00  7.62571252E+00
  32   32   32     O    8   --   1.21197006E+02  9.61567249E+00 -4.17691156E+00  7.62645299E+00
  33   33   33     O    8   --   1.06273612E+02  9.52042813E+00  6.35997484E-01  7.50480714E+00
  34   34   34     O    8   --   1.07910402E+02  9.47474082E+00  4.11263498E-02  7.51063951E+00
  35   35   35     O    8   --   1.32374879E+02  9.24121926E+00 -6.51375371E+00  7.28569367E+00
  36   36   36     O    8   --   1.34048064E+02  9.24400057E+00 -2.37636805E-01  7.29687875E+00
  37   37   37     Si   14  --   2.07917968E+01  1.08034337E+01 -4.49680843E-02  7.90814922E-01
  38   38   38     Si   14  --   2.02653070E+01  1.05967800E+01  3.26916937E+00  7.79995407E-01
  39   39   39     Si   14  --   2.03138388E+01  1.05411626E+01  3.03153009E+00  7.84131039E-01
  40   40   40     Si   14  --   2.03225187E+01  1.14241943E+01  2.96396131E+00  7.76349911E-01
  41   41   41     Si   14  --   1.99701598E+01  1.07309759E+01  1.65968177E+00  7.65914405E-01
  42   42   42     Si   14  --   2.01679302E+01  1.05230592E+01  5.48855173E+00  7.78672449E-01
  43   43   43     Si   14  --   2.02982212E+01  1.06733770E+01  2.37196151E+00  7.80413595E-01
  44   44   44     Si   14  --   2.01977189E+01  1.03718624E+01  3.51540007E+00  7.77856275E-01
  45   45   45     Si   14  --   2.03565192E+01  1.12029521E+01  3.05862044E+00  7.77087232E-01
  46   46   46     Si   14  --   2.03269740E+01  1.05428394E+01  2.87133089E+00  7.74904402E-01
  47   47   47     Si   14  --   2.00977713E+01  1.13451816E+01  1.22050875E+01  7.69998709E-01
  48   48   48     Si   14  --   2.01215553E+01  1.03398736E+01  3.22083564E+00  7.72908219E-01
  49   49   49     Ge   32  --   5.41622035E+01  2.82791528E+01  1.44542826E+00  1.14864568E+01
  50   50   50     Ge   32  --   5.25609423E+01  2.79153892E+01  2.68673603E+00  1.14494432E+01
  51   51   51     Ge   32  --   5.38167072E+01  2.84138774E+01  3.20140411E+00  1.14836582E+01
  52   52   52     Ge   32  --   5.38147923E+01  2.97124773E+01  3.30967650E+00  1.14839888E+01
  53   53   53     Sn   50  --   1.93562605E+02  4.68608478E+01 -5.30904275E-01  1.24969598E+01
  54   54   54     Sn   50  --   1.98726568E+02  4.78010451E+01 -4.40937419E-01  1.25175864E+01
  55   55   55     Sn   50  --   1.97785922E+02  4.62150460E+01  7.93949241E-01  1.24934631E+01
  56   56   56     Sn   50  --   1.94865292E+02  4.69568127E+01 -9.19118892E-01  1.25120309E+01
  57    --   --    ??   --  --   3.99240337E-02  3.94281822E-05  1.89361801E-03  3.96723748E-05
------------------------------------------------------------------------------------------------
  Sum                            5.66268595E+03  7.74248481E+02 -1.17898638E-11  3.76000001E+02
```

The error bar is the root of the sum of the squares of the two changes in each element's mean. It covers the settings and the choice between these two functionals, and not the choice of how to divide space.

| Element | First run (e) | Lighter settings (e) | HSE06 (e) | ± |
| --- | --- | --- | --- | --- |
| Si | +3.247 | +3.239 | +3.223 | 0.018 |
| Sn | +1.474 | +1.476 | +1.495 | 0.019 |
| Ge | +2.505 | +2.499 | +2.524 | 0.026 |
| O | -1.524 | -1.521 | -1.521 | 0.003 |

Hirshfeld's rule divides space otherwise. It shares the density at each point among the atoms in proportion to their free, neutral densities, and usually gives smaller charges. Here it was applied to the smooth valence density of the first run.

```
* Integrated atomic properties
# Integrable properties 1 to 4
# Id   cp   ncp   Name  Z   mult     Volume            Pop             Lap          electrons
  1    1    1      O    8   --   6.22199483E+01  8.27231947E+00 -3.00351617E+00  6.24649298E+00
  2    2    2      O    8   --   6.44820418E+01  8.29754924E+00 -2.97652899E+00  6.25051987E+00
  3    3    3      O    8   --   6.67350761E+01  8.31670933E+00 -2.92937966E+00  6.25497011E+00
  4    4    4      O    8   --   6.44215573E+01  8.27688542E+00 -2.63377196E+00  6.30286586E+00
  5    5    5      O    8   --   6.51780698E+01  8.27299721E+00 -2.97605163E+00  6.24504400E+00
  6    6    6      O    8   --   6.87084151E+01  8.27667979E+00 -2.53491180E+00  6.28968153E+00
  7    7    7      O    8   --   6.08116166E+01  8.27216123E+00 -3.01153758E+00  6.24667097E+00
  8    8    8      O    8   --   6.47347383E+01  8.34940687E+00 -2.98674495E+00  6.25035446E+00
  9    9    9      O    8   --   7.01784223E+01  8.30908078E+00 -2.51842858E+00  6.30070173E+00
  10   10   10     O    8   --   6.84682701E+01  8.44075838E+00 -2.57370484E+00  6.30168659E+00
  11   11   11     O    8   --   6.56772760E+01  8.30690629E+00 -2.26557917E+00  6.33577791E+00
  12   12   12     O    8   --   6.93877444E+01  8.27901694E+00 -2.54069236E+00  6.29868113E+00
  13   13   13     O    8   --   6.32974944E+01  8.29483662E+00 -3.01298326E+00  6.25074258E+00
  14   14   14     O    8   --   6.61720825E+01  8.28218547E+00 -2.60523011E+00  6.29619236E+00
  15   15   15     O    8   --   5.74537558E+01  8.37119340E+00 -2.84231122E+00  6.29531625E+00
  16   16   16     O    8   --   5.76974725E+01  8.30090977E+00 -2.84503567E+00  6.29529043E+00
  17   17   17     O    8   --   7.38360961E+01  8.37879756E+00 -2.09939839E+00  6.38091781E+00
  18   18   18     O    8   --   6.77002146E+01  8.36069000E+00 -2.61336306E+00  6.34309099E+00
  19   19   19     O    8   --   6.13426543E+01  8.29718410E+00 -3.01654299E+00  6.24755840E+00
  20   20   20     O    8   --   6.57663340E+01  8.39351637E+00 -2.97437166E+00  6.25024651E+00
  21   21   21     O    8   --   6.90736110E+01  8.40216197E+00 -2.55201076E+00  6.30045679E+00
  22   22   22     O    8   --   6.44109497E+01  8.37491264E+00 -2.65147500E+00  6.30265780E+00
  23   23   23     O    8   --   6.52803545E+01  8.25858878E+00 -2.98867573E+00  6.24404302E+00
  24   24   24     O    8   --   6.62356509E+01  8.28415524E+00 -2.95759619E+00  6.24428382E+00
  25   25   25     O    8   --   6.08294819E+01  8.27066863E+00 -3.02937445E+00  6.24824587E+00
  26   26   26     O    8   --   6.46473493E+01  8.28804906E+00 -2.97147641E+00  6.25017669E+00
  27   27   27     O    8   --   6.87356743E+01  8.28328654E+00 -2.52117853E+00  6.29818084E+00
  28   28   28     O    8   --   6.84355486E+01  8.29477066E+00 -2.55880884E+00  6.29963126E+00
  29   29   29     O    8   --   6.23668244E+01  8.28438488E+00 -3.01756257E+00  6.25385803E+00
  30   30   30     O    8   --   6.89897553E+01  8.29820998E+00 -2.54174021E+00  6.29865346E+00
  31   31   31     O    8   --   6.27988011E+01  8.31986423E+00 -3.00079645E+00  6.25250874E+00
  32   32   32     O    8   --   6.31374824E+01  8.30710296E+00 -3.02259375E+00  6.24845368E+00
  33   33   33     O    8   --   5.78776098E+01  8.36947414E+00 -2.84489069E+00  6.29511928E+00
  34   34   34     O    8   --   5.82993286E+01  8.29389140E+00 -2.82959175E+00  6.29888122E+00
  35   35   35     O    8   --   7.32799312E+01  8.33224374E+00 -2.10165051E+00  6.38039950E+00
  36   36   36     O    8   --   7.22449861E+01  8.33481175E+00 -2.12751229E+00  6.38335119E+00
  37   37   37     Si   14  --   1.41587906E+02  1.33103754E+01  5.87213814E+00  3.57435304E+00
  38   38   38     Si   14  --   1.33431298E+02  1.47872717E+01  5.90439326E+00  3.54652331E+00
  39   39   39     Si   14  --   1.30671622E+02  1.35116592E+01  5.84547123E+00  3.56311900E+00
  40   40   40     Si   14  --   1.45123603E+02  1.34218795E+01  5.94442796E+00  3.54356678E+00
  41   41   41     Si   14  --   1.39990549E+02  1.32426014E+01  5.92171878E+00  3.51497817E+00
  42   42   42     Si   14  --   1.39664297E+02  1.33971601E+01  5.94020130E+00  3.54739180E+00
  43   43   43     Si   14  --   1.32479559E+02  1.32493893E+01  5.83496850E+00  3.54910761E+00
  44   44   44     Si   14  --   1.32523155E+02  1.36787297E+01  5.88123039E+00  3.54590117E+00
  45   45   45     Si   14  --   1.44416394E+02  1.34230918E+01  5.95159213E+00  3.54459005E+00
  46   46   46     Si   14  --   1.42026730E+02  1.32999757E+01  5.91392037E+00  3.52991693E+00
  47   47   47     Si   14  --   1.41228263E+02  1.43363068E+01  5.97290717E+00  3.52954390E+00
  48   48   48     Si   14  --   1.40197271E+02  1.33329778E+01  5.93791987E+00  3.52965600E+00
  49   49   49     Ge   32  --   1.54891554E+02  3.15717857E+01  4.02157424E+00  1.33160358E+01
  50   50   50     Ge   32  --   1.54125478E+02  3.04775673E+01  4.12150393E+00  1.32763235E+01
  51   51   51     Ge   32  --   1.55692846E+02  3.04748157E+01  4.11254169E+00  1.33266470E+01
  52   52   52     Ge   32  --   1.53502316E+02  3.04670370E+01  4.05944581E+00  1.33159604E+01
  53   53   53     Sn   50  --   2.55776224E+02  4.87936657E+01  2.87493529E+00  1.34857271E+01
  54   54   54     Sn   50  --   2.57528288E+02  4.78315209E+01  2.84843502E+00  1.35027605E+01
  55   55   55     Sn   50  --   2.60323678E+02  4.79016869E+01  2.86742497E+00  1.34796885E+01
  56   56   56     Sn   50  --   2.56592297E+02  4.91232807E+01  2.85026812E+00  1.34965053E+01
------------------------------------------------------------------------------------------------
  Sum                            5.66268595E+03  7.78979139E+02  1.33670852E-12  3.75999999E+02
```

critic2 took 15.2 s, reading the grids included, with 16 threads (AMD EPYC).

| Element | Valence | Mean N | Hirshfeld charge (e) | Bader charge (e) |
| --- | --- | --- | --- | --- |
| Si | 4 | 3.543 | +0.457 | +3.247 |
| Sn | 14 | 13.491 | +0.509 | +1.474 |
| Ge | 14 | 13.309 | +0.691 | +2.505 |
| O | 6 | 6.286 | -0.286 | -1.524 |

The nominal charges are oxidation states that were assumed with the composition, and not calculated, so they need not be this structure's. Against them the mean Bader charges are Si +3.25 for +4 (81%), Sn +1.47 for +2 (74%), Ge +2.51 for +4 (63%) and O -1.52 for -2 (76%).

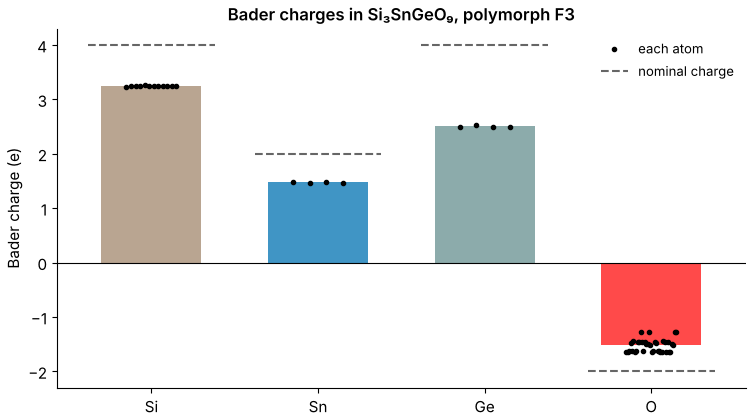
Ordering F3-83 (P1). The Bader charge of each atom (dots) and each element's mean (bars), with the assumed nominal charges (dashed).

Neighbours are pairs with no third atom in the sphere that they span, and within 1.2 times either atom's nearest distance, with each distance scaled by the two covalent radii. A contact with under a fifth of the density of the densest one between the same elements is left out, as is one whose line dips twice. Along each pair's straight line the density of all electrons was interpolated, and its least value found. That lies close to the bond critical point of an unbent bond. It is low where closed shells touch, and higher where electrons are shared. Its place divides the distance into two radii.

| Pair | Distance (Å) | In the cell | Least density (e/Å³) | First radius (Å) | Second radius (Å) |
| --- | --- | --- | --- | --- | --- |
| Ge3–O36 | 1.710 | 1 | 1.189 | 0.82 | 0.89 |
| Ge4–O35 | 1.720 | 1 | 1.175 | 0.83 | 0.89 |
| Ge1–O17 | 1.721 | 1 | 1.172 | 0.83 | 0.89 |
| Ge2–O28 | 1.738 | 1 | 1.103 | 0.83 | 0.90 |
| Ge2–O6 | 1.740 | 1 | 1.094 | 0.84 | 0.90 |
| Ge2–O14 | 1.746 | 1 | 1.082 | 0.84 | 0.91 |
| Ge1–O30 | 1.748 | 1 | 1.074 | 0.84 | 0.91 |
| Ge4–O12 | 1.750 | 1 | 1.071 | 0.84 | 0.91 |
| Ge2–O11 | 1.752 | 1 | 1.075 | 0.84 | 0.91 |
| Ge3–O10 | 1.757 | 1 | 1.054 | 0.84 | 0.91 |
| Ge4–O27 | 1.757 | 1 | 1.056 | 0.84 | 0.91 |
| Ge3–O21 | 1.758 | 1 | 1.050 | 0.84 | 0.91 |
| Ge1–O9 | 1.761 | 1 | 1.048 | 0.85 | 0.92 |
| Ge1–O4 | 1.768 | 1 | 1.022 | 0.85 | 0.92 |
| Ge4–O22 | 1.769 | 1 | 1.018 | 0.85 | 0.92 |
| Ge3–O11 | 1.774 | 1 | 1.017 | 0.85 | 0.92 |
| Si1–O18 | 1.594 | 1 | 1.161 | 0.67 | 0.92 |
| Si5–O5 | 1.606 | 1 | 1.095 | 0.67 | 0.93 |
| Si11–O23 | 1.608 | 1 | 1.090 | 0.68 | 0.93 |
| Si3–O7 | 1.612 | 1 | 1.085 | 0.68 | 0.93 |
| Si4–O5 | 1.613 | 1 | 1.073 | 0.68 | 0.94 |
| Si8–O25 | 1.613 | 1 | 1.079 | 0.68 | 0.94 |
| Si5–O3 | 1.614 | 1 | 1.092 | 0.68 | 0.94 |
| Si12–O24 | 1.614 | 1 | 1.080 | 0.68 | 0.94 |
| Si9–O23 | 1.615 | 1 | 1.066 | 0.68 | 0.94 |
| Si2–O1 | 1.616 | 1 | 1.075 | 0.68 | 0.94 |
| Si6–O26 | 1.616 | 1 | 1.074 | 0.68 | 0.94 |
| Si7–O26 | 1.616 | 1 | 1.071 | 0.68 | 0.94 |
| Si10–O24 | 1.616 | 1 | 1.074 | 0.68 | 0.94 |
| Si2–O8 | 1.617 | 1 | 1.072 | 0.68 | 0.94 |
| Si7–O19 | 1.617 | 1 | 1.070 | 0.68 | 0.94 |
| Si10–O32 | 1.617 | 1 | 1.070 | 0.68 | 0.94 |
| Si12–O8 | 1.617 | 1 | 1.073 | 0.68 | 0.94 |
| Si11–O2 | 1.618 | 1 | 1.071 | 0.68 | 0.94 |
| Si11–O21 | 1.618 | 1 | 1.093 | 0.68 | 0.94 |
| Si12–O27 | 1.618 | 1 | 1.091 | 0.68 | 0.94 |
| Si2–O16 | 1.619 | 1 | 1.098 | 0.68 | 0.94 |
| Si4–O12 | 1.619 | 1 | 1.086 | 0.68 | 0.94 |
| Si5–O20 | 1.619 | 1 | 1.072 | 0.68 | 0.94 |
| Si8–O20 | 1.619 | 1 | 1.067 | 0.68 | 0.94 |
| Si9–O30 | 1.619 | 1 | 1.087 | 0.68 | 0.94 |
| Si3–O15 | 1.620 | 1 | 1.093 | 0.68 | 0.94 |
| Si3–O2 | 1.620 | 1 | 1.061 | 0.68 | 0.94 |
| Si9–O22 | 1.620 | 1 | 1.077 | 0.68 | 0.94 |
| Si4–O4 | 1.621 | 1 | 1.073 | 0.68 | 0.94 |
| Si6–O1 | 1.621 | 1 | 1.060 | 0.68 | 0.94 |
| Si6–O6 | 1.621 | 1 | 1.072 | 0.68 | 0.94 |
| Si6–O9 | 1.621 | 1 | 1.085 | 0.68 | 0.94 |
| Si7–O34 | 1.621 | 1 | 1.094 | 0.68 | 0.94 |
| Si4–O13 | 1.622 | 1 | 1.062 | 0.68 | 0.94 |
| Si8–O33 | 1.622 | 1 | 1.092 | 0.68 | 0.94 |
| Si9–O31 | 1.622 | 1 | 1.064 | 0.68 | 0.94 |
| Si10–O10 | 1.622 | 1 | 1.077 | 0.68 | 0.94 |
| Si12–O19 | 1.623 | 1 | 1.050 | 0.68 | 0.94 |
| Si2–O13 | 1.624 | 1 | 1.054 | 0.68 | 0.94 |
| Si5–O7 | 1.624 | 1 | 1.049 | 0.68 | 0.94 |
| Si8–O32 | 1.624 | 1 | 1.047 | 0.68 | 0.94 |
| Si11–O25 | 1.624 | 1 | 1.048 | 0.68 | 0.94 |
| Si7–O31 | 1.625 | 1 | 1.053 | 0.68 | 0.94 |
| Si10–O29 | 1.627 | 1 | 1.053 | 0.68 | 0.94 |
| Si3–O14 | 1.631 | 1 | 1.045 | 0.67 | 0.96 |
| Si1–O3 | 1.632 | 1 | 1.035 | 0.67 | 0.96 |
| Si1–O28 | 1.634 | 1 | 1.032 | 0.67 | 0.96 |
| Si1–O29 | 1.642 | 1 | 1.010 | 0.67 | 0.97 |
| Sn1–O36 | 2.052 | 1 | 0.661 | 1.05 | 1.01 |
| Sn3–O18 | 2.060 | 1 | 0.648 | 1.05 | 1.01 |
| Sn2–O35 | 2.078 | 1 | 0.641 | 1.06 | 1.02 |
| Sn4–O17 | 2.083 | 1 | 0.633 | 1.06 | 1.02 |
| Sn2–O16 | 2.187 | 1 | 0.486 | 1.12 | 1.07 |
| Sn4–O34 | 2.192 | 1 | 0.483 | 1.12 | 1.07 |
| Sn3–O33 | 2.196 | 1 | 0.478 | 1.12 | 1.08 |
| Sn1–O15 | 2.198 | 1 | 0.471 | 1.12 | 1.08 |
| Sn1–O16 | 2.225 | 1 | 0.456 | 1.13 | 1.09 |
| Sn4–O33 | 2.225 | 1 | 0.458 | 1.13 | 1.09 |
| Sn2–O15 | 2.226 | 1 | 0.457 | 1.14 | 1.09 |
| Sn3–O34 | 2.258 | 1 | 0.426 | 1.15 | 1.11 |

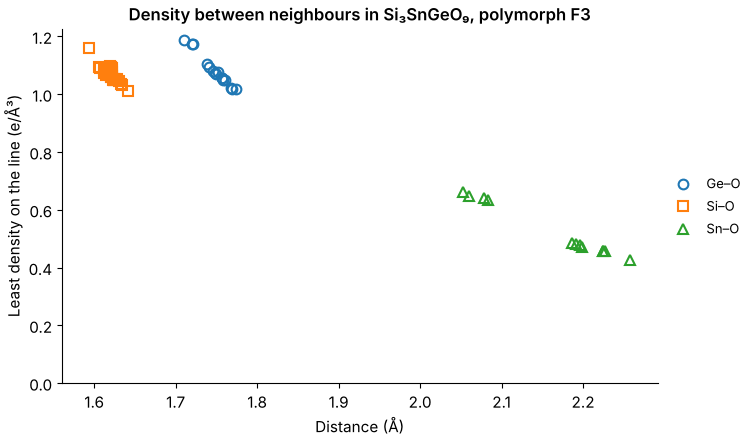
Ordering F3-83 (P1). The least electron density on the straight line between each pair of neighbours, against their distance.

This is the density in e/Å³ along the densest contact of each pair of elements, against the share of the way from the first atom to the second.

| Share | Ge–O, 1.71 Å | Si–O, 1.59 Å | Sn–O, 2.05 Å |
| --- | --- | --- | --- |
| 0.15 | 66 | 37.3 | 32.7 |
| 0.20 | 32.8 | 15.6 | 21.3 |
| 0.25 | 14 | 6.29 | 11.5 |
| 0.30 | 5.94 | 2.72 | 5.42 |
| 0.35 | 2.78 | 1.5 | 2.54 |
| 0.40 | 1.61 | 1.18 | 1.3 |
| 0.45 | 1.24 | 1.2 | 0.812 |
| 0.50 | 1.2 | 1.39 | 0.666 |
| 0.55 | 1.37 | 1.71 | 0.706 |
| 0.60 | 1.71 | 2.16 | 0.894 |
| 0.65 | 2.21 | 2.79 | 1.27 |
| 0.70 | 2.95 | 3.63 | 1.9 |
| 0.75 | 3.96 | 4.72 | 2.9 |
| 0.80 | 5.2 | 6 | 4.35 |
| 0.85 | 7.03 | 8.3 | 6.19 |

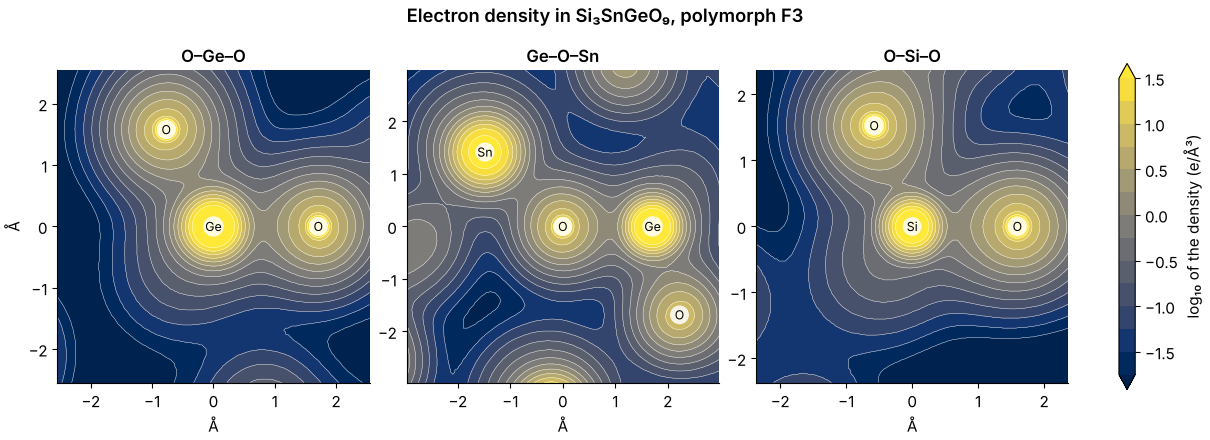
Ordering F3-83 (P1). The density of all electrons in planes through O–Ge–O, Ge–O–Sn and O–Si–O, with contours a quarter of a decade apart. Atoms within 0.35 Å of a plane are labelled.

The electron localisation function, ELF, is near 1 where electrons pair, 0.5 in a uniform gas, and near 0 between closed shells. It was found from the smooth valence orbitals on a grid of 60×60×70 points, so it is only qualitative near a nucleus, and means nothing inside the cores. These are its values along the same lines.

| Share | Ge–O | Si–O | Sn–O |
| --- | --- | --- | --- |
| 0.25 | 0.03 | 0.35 | 0.03 |
| 0.30 | 0.08 | 0.55 | 0.10 |
| 0.35 | 0.16 | 0.69 | 0.17 |
| 0.40 | 0.25 | 0.77 | 0.23 |
| 0.45 | 0.36 | 0.81 | 0.23 |
| 0.50 | 0.50 | 0.84 | 0.25 |
| 0.55 | 0.64 | 0.85 | 0.37 |
| 0.60 | 0.74 | 0.85 | 0.59 |
| 0.65 | 0.79 | 0.83 | 0.76 |
| 0.70 | 0.78 | 0.80 | 0.82 |
| 0.75 | 0.71 | 0.72 | 0.82 |

| Pair | Mean ELF where the density is least |
| --- | --- |
| Ge–O | 0.41 |
| Si–O | 0.81 |
| Sn–O | 0.23 |

Only the outer shell of Si counts in this ELF, which raises it beside that element even where a bond is ionic. A high value there doesn't show covalent bonding.

Its maxima above 0.6 that lie over 0.45 Å from every nucleus mark bonding pairs, lone pairs, or the closed outer shell of an anion or a cation. One this close to a heavy atom can lie inside its core. In a void with almost no density the function is unreliable. Those over 0.5 Å beyond the nearest atom's covalent radius aren't listed. This is the highest beside each site.

| Nearest site | ELF | Fractional position | Distance (Å) | Next nearest | Its distance (Å) |
| --- | --- | --- | --- | --- | --- |
| Sn2 | 0.90 | 0.717 0.417 0.057 | 1.68 | O32 | 2.80 |
| Sn3 | 0.90 | 0.283 0.583 0.957 | 1.63 | O12 | 2.87 |
| Sn1 | 0.89 | 0.767 0.100 0.943 | 1.66 | O30 | 2.77 |
| Sn4 | 0.89 | 0.217 0.917 0.029 | 1.67 | O35 | 2.75 |
| O21 | 0.88 | 0.817 0.683 0.429 | 0.59 | Si11 | 2.01 |
| O11 | 0.88 | 0.167 0.483 0.271 | 0.58 | Ge2 | 1.99 |
| O30 | 0.88 | 0.883 0.183 0.714 | 0.59 | Si9 | 1.96 |
| O9 | 0.88 | 0.083 0.400 0.557 | 0.57 | Si6 | 1.98 |
| O14 | 0.88 | 0.367 0.700 0.157 | 0.61 | Ge2 | 2.00 |
| O27 | 0.88 | 0.550 0.917 0.571 | 0.63 | Ge4 | 2.01 |
| O12 | 0.88 | 0.400 0.683 0.686 | 0.60 | Si4 | 1.98 |
| O10 | 0.88 | 0.050 0.850 0.286 | 0.61 | Ge3 | 2.02 |
| O28 | 0.88 | 0.533 0.350 0.314 | 0.60 | Ge2 | 1.98 |
| O6 | 0.88 | 0.217 0.650 0.457 | 0.62 | Ge2 | 1.96 |
| O3 | 0.88 | 0.383 0.117 0.429 | 0.60 | Si5 | 1.93 |
| O17 | 0.88 | 0.017 0.350 0.871 | 0.64 | Ge1 | 2.02 |
| O35 | 0.88 | 0.533 0.833 0.871 | 0.57 | Ge4 | 1.97 |
| O22 | 0.88 | 0.767 0.550 0.714 | 0.57 | Si9 | 1.96 |
| O4 | 0.88 | 0.267 0.050 0.714 | 0.58 | Si4 | 1.97 |
| O36 | 0.88 | 0.967 0.683 0.086 | 0.60 | Ge3 | 1.98 |
| O8 | 0.88 | 0.933 0.783 0.586 | 0.60 | Si12 | 1.91 |
| O20 | 0.88 | 0.033 0.233 0.400 | 0.61 | Si8 | 1.88 |
| O26 | 0.88 | 0.433 0.300 0.586 | 0.59 | Si6 | 1.87 |
| O1 | 0.87 | 0.150 0.533 0.771 | 0.63 | Si2 | 1.88 |
| O2 | 0.87 | 0.500 0.700 0.400 | 0.59 | Si3 | 1.84 |
| O29 | 0.87 | 0.717 0.017 0.214 | 0.61 | Si10 | 1.90 |
| O19 | 0.87 | 0.667 0.033 0.757 | 0.60 | Si7 | 1.90 |
| O24 | 0.87 | 0.733 0.133 0.457 | 0.58 | Si10 | 1.86 |
| O7 | 0.87 | 0.317 0.983 0.214 | 0.61 | Si3 | 1.84 |
| O25 | 0.87 | 0.800 0.483 0.229 | 0.61 | Si11 | 1.86 |
| O32 | 0.87 | 0.900 0.183 0.171 | 0.60 | Si10 | 1.86 |
| O31 | 0.87 | 0.533 0.367 0.814 | 0.62 | Si7 | 1.88 |
| O13 | 0.87 | 0.050 0.850 0.814 | 0.63 | Si2 | 1.87 |
| O23 | 0.87 | 0.683 0.400 0.514 | 0.64 | Si11 | 1.88 |
| O5 | 0.87 | 0.217 0.883 0.514 | 0.61 | Si4 | 1.83 |
| O33 | 0.87 | 0.083 0.333 0.057 | 0.60 | Si8 | 1.93 |
| O18 | 0.87 | 0.483 0.183 0.086 | 0.62 | Si1 | 2.00 |
| O34 | 0.86 | 0.417 0.167 0.929 | 0.64 | Si7 | 1.90 |
| O16 | 0.86 | 0.900 0.683 0.929 | 0.64 | Si2 | 1.91 |
| O15 | 0.86 | 0.583 0.833 0.057 | 0.56 | Si3 | 1.93 |

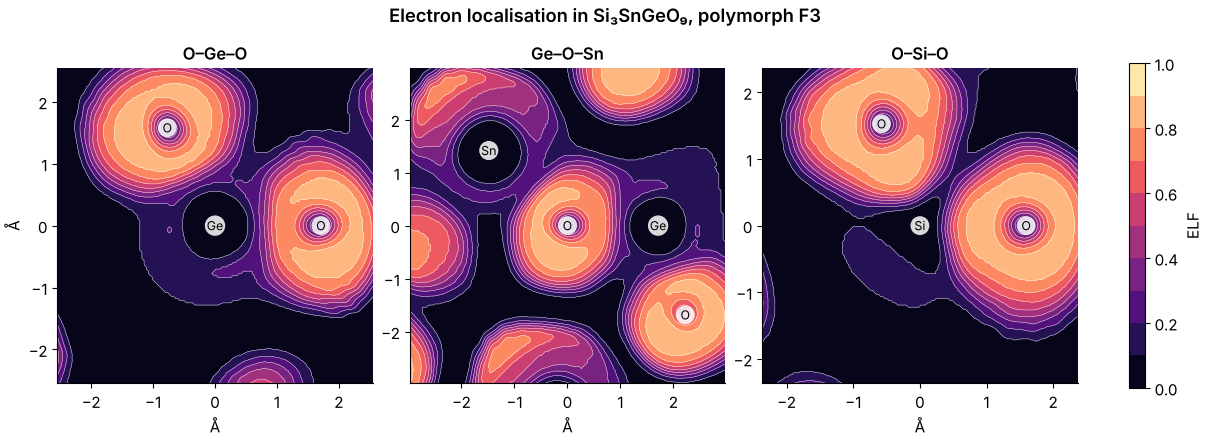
Ordering F3-83 (P1). The electron localisation function of the valence electrons in planes through O–Ge–O, Ge–O–Sn and O–Si–O. Atoms within 0.35 Å of a plane are labelled, and values inside their cores mean nothing. Any specks or ragged edges where the density is low are numerical noise.

VASP averages an electron's electrostatic energy in the smooth density over a small sphere round each nucleus. Between atoms of one element, a lower energy tends to bind the core electrons more tightly. It isn't a core level, which also feels exchange and correlation, and the true shape of the atom's own shells inside its sphere. So calculated core levels can split by more or less. These are VASP's values in eV, with the atoms in order of atomic number.

```
 average (electrostatic) potential at core
       1-122.0194       2-121.9846       3-121.7614       4-121.9031       5-121.9653
       6-122.0553       7-122.0790       8-121.8803       9-121.7698      10-121.8978
      11-122.1559      12-121.8254      13-121.9866      14-122.1195      15-121.6627
      16-121.6041      17-120.9658      18-120.8439      19-122.0224      20-121.9532
      21-121.7722      22-121.9104      23-122.0209      24-121.9945      25-122.1003
      26-121.9233      27-121.7155      28-121.9317      29-122.0159      30-121.8467
      31-121.9858      32-122.0975      33-121.6528      34-121.6023      35-120.9393
      36-120.9934      37 -89.6376      38 -89.8873      39 -89.9596      40 -89.9034
      41 -89.9943      42 -89.9166      43 -89.9115      44 -89.9885      45 -89.9238
      46 -90.0441      47 -89.9928      48 -89.9209      49 -37.3409      50 -37.7923
      51 -37.3822      52 -37.3172      53 -82.8047      54 -82.7975      55 -82.8297
      56 -82.7961
```

| Site | Energy at the core (eV) | Below the element's mean (eV) | Madelung potential of the Bader charges (V) | Of the nominal charges (V) |
| --- | --- | --- | --- | --- |
| Si1 | -89.638 | -0.29 | -37.63 | -47.28 |
| Si2 | -89.887 | -0.04 | -38.83 | -48.63 |
| Si3 | -89.960 | +0.04 | -38.26 | -48.09 |
| Si4 | -89.903 | -0.02 | -37.89 | -47.07 |
| Si5 | -89.994 | +0.07 | -38.50 | -47.38 |
| Si6 | -89.917 | -0.01 | -37.71 | -47.06 |
| Si7 | -89.912 | -0.01 | -38.75 | -48.33 |
| Si8 | -89.989 | +0.07 | -38.78 | -48.46 |
| Si9 | -89.924 | 0.00 | -37.73 | -46.83 |
| Si10 | -90.044 | +0.12 | -37.75 | -46.75 |
| Si11 | -89.993 | +0.07 | -38.13 | -47.12 |
| Si12 | -89.921 | 0.00 | -38.16 | -47.34 |
| Sn1 | -82.805 | 0.00 | -16.24 | -22.62 |
| Sn2 | -82.797 | -0.01 | -15.76 | -22.13 |
| Sn3 | -82.830 | +0.02 | -16.37 | -22.37 |
| Sn4 | -82.796 | -0.01 | -15.89 | -22.18 |
| Ge1 | -37.341 | -0.12 | -28.31 | -43.05 |
| Ge2 | -37.792 | +0.33 | -28.39 | -42.51 |
| Ge3 | -37.382 | -0.08 | -28.31 | -43.28 |
| Ge4 | -37.317 | -0.14 | -28.41 | -43.24 |
| O1 | -122.019 | +0.22 | +25.51 | +30.73 |
| O2 | -121.985 | +0.18 | +25.72 | +31.41 |
| O3 | -121.761 | -0.04 | +25.55 | +31.23 |
| O4 | -121.903 | +0.10 | +22.17 | +30.88 |
| O5 | -121.965 | +0.16 | +25.67 | +31.48 |
| O6 | -122.055 | +0.25 | +21.43 | +30.28 |
| O7 | -122.079 | +0.27 | +25.76 | +31.07 |
| O8 | -121.880 | +0.08 | +25.60 | +31.18 |
| O9 | -121.770 | -0.03 | +21.56 | +30.37 |
| O10 | -121.898 | +0.09 | +21.82 | +30.65 |
| O11 | -122.156 | +0.35 | +18.12 | +29.59 |
| O12 | -121.825 | +0.02 | +21.63 | +30.27 |
| O13 | -121.987 | +0.18 | +25.34 | +30.68 |
| O14 | -122.120 | +0.32 | +21.58 | +30.01 |
| O15 | -121.663 | -0.14 | +18.36 | +22.98 |
| O16 | -121.604 | -0.20 | +18.06 | +22.68 |
| O17 | -120.966 | -0.84 | +14.41 | +23.03 |
| O18 | -120.844 | -0.96 | +19.47 | +24.61 |
| O19 | -122.022 | +0.22 | +25.60 | +30.95 |
| O20 | -121.953 | +0.15 | +25.51 | +31.06 |
| O21 | -121.772 | -0.03 | +21.66 | +30.34 |
| O22 | -121.910 | +0.11 | +22.28 | +30.98 |
| O23 | -122.021 | +0.22 | +25.81 | +31.65 |
| O24 | -121.995 | +0.19 | +25.61 | +31.28 |
| O25 | -122.100 | +0.30 | +25.73 | +31.18 |
| O26 | -121.923 | +0.12 | +25.71 | +31.40 |
| O27 | -121.716 | -0.09 | +21.37 | +29.99 |
| O28 | -121.932 | +0.13 | +22.01 | +30.68 |
| O29 | -122.016 | +0.21 | +25.93 | +31.61 |
| O30 | -121.847 | +0.04 | +21.72 | +30.47 |
| O31 | -121.986 | +0.18 | +25.51 | +31.06 |
| O32 | -122.097 | +0.29 | +25.67 | +31.06 |
| O33 | -121.653 | -0.15 | +18.06 | +22.75 |
| O34 | -121.602 | -0.20 | +18.15 | +22.98 |
| O35 | -120.939 | -0.87 | +14.30 | +22.86 |
| O36 | -120.993 | -0.81 | +14.47 | +22.86 |

The Madelung potentials are Ewald sums over point charges at the other nuclei. A higher one binds electrons more tightly, but it leaves out the atom's own charge and the shapes of its neighbours, so it need not follow small shifts. Their energy, E = ½ Σ qV, is -27.71 eV per atom with the Bader charges and -46.83 with the nominal ones.

### Ordering F3-24 (P1)

The cell has 56 atoms, and these vectors in Å, which fix the axes x, y and z and all fractional coordinates: a₁ = (9.6146, 0.0037, -0.0020); a₂ = (4.8046, 8.5186, 0.0055); a₃ = (3.9193, -2.0144, 10.2969). The density is that of r²SCAN+rVV10 in VASP at 600 eV, on a 2×2×2 mesh of k-points, and is tabulated on a grid of 144×144×160 points.

```
       N       E                     dE             d eps       ncg     rms          rms(c)
DAV:   1    -0.603444852998E+03   -0.60344E+03   -0.11150E+01  7504   0.299E+01    0.824E+00
DAV:   2    -0.603491801567E+03   -0.46949E-01   -0.12204E+00  7664   0.870E+00    0.645E+00
DAV:   3    -0.603516858263E+03   -0.25057E-01   -0.58311E-01  7672   0.693E+00    0.120E+00
DAV:   4    -0.603498142492E+03    0.18716E-01   -0.11080E-01  7680   0.372E+00    0.641E-01
DAV:   5    -0.603498458376E+03   -0.31588E-03   -0.26835E-02  7680   0.115E+00    0.370E-01
DAV:   6    -0.603498836173E+03   -0.37780E-03   -0.35964E-03  7680   0.470E-01    0.185E-01
DAV:   7    -0.603498699378E+03    0.13679E-03   -0.14810E-03  6912   0.430E-01    0.440E-02
DAV:   8    -0.603498725740E+03   -0.26362E-04   -0.43100E-04  5712   0.157E-01    0.546E-02
DAV:   9    -0.603498728581E+03   -0.28409E-05   -0.65096E-05  4056   0.695E-02
   1 F= -.60349873E+03 E0= -.60349873E+03  d E =-.618725E-21
```

This is critic2's table, with the atoms in order of atomic number. Volumes are in bohr³, each of 0.14818 Å³. The last column has the valence electrons in each basin, and the columns cp, ncp and mult, which label the sites, aren't used. Nor are Pop and Lap, the sums of the whole density and its Laplacian, which the cusps spoil.

```
* Integrated atomic properties
# Integrable properties 1 to 4
# Id   cp   ncp   Name  Z   mult     Volume            Pop             Lap          electrons
  1    1    1      O    8   --   1.13097411E+02  9.26360376E+00  4.54047336E+00  7.27288309E+00
  2    2    2      O    8   --   1.26797998E+02  9.65830115E+00  2.69671021E+00  7.63123067E+00
  3    3    3      O    8   --   1.25920549E+02  9.66323489E+00 -3.32917837E-01  7.63116264E+00
  4    4    4      O    8   --   1.18691334E+02  9.67918109E+00  1.30655405E+00  7.64472094E+00
  5    5    5      O    8   --   1.27017845E+02  9.66717988E+00  1.87279122E-01  7.62650844E+00
  6    6    6      O    8   --   1.25882463E+02  9.43209822E+00  7.50778143E-01  7.44884340E+00
  7    7    7      O    8   --   1.19996434E+02  9.80683884E+00  4.61943673E+00  7.64053558E+00
  8    8    8      O    8   --   1.22382518E+02  9.25509640E+00 -1.00541013E+01  7.26498054E+00
  9    9    9      O    8   --   1.24723856E+02  9.41593580E+00 -1.73474673E+00  7.43375478E+00
  10   10   10     O    8   --   1.28425428E+02  9.64391093E+00  3.44502555E+00  7.63894664E+00
  11   11   11     O    8   --   1.28445101E+02  9.65978701E+00 -2.94194040E+00  7.64237400E+00
  12   12   12     O    8   --   1.31818459E+02  9.62417773E+00  2.96453476E+00  7.63393531E+00
  13   13   13     O    8   --   1.22939801E+02  9.44734252E+00 -1.50379014E+00  7.46228459E+00
  14   14   14     O    8   --   1.23399780E+02  9.65213952E+00  4.15108120E-02  7.63570864E+00
  15   15   15     O    8   --   1.06194248E+02  9.54373533E+00  7.70044415E-01  7.50261063E+00
  16   16   16     O    8   --   1.03914339E+02  9.27893969E+00 -1.15071891E+00  7.30104735E+00
  17   17   17     O    8   --   1.34213754E+02  9.49664403E+00  1.13523326E+00  7.50874464E+00
  18   18   18     O    8   --   1.33771746E+02  9.51264251E+00  4.40197454E-01  7.52005009E+00
  19   19   19     O    8   --   1.15771949E+02  9.47271854E+00  4.14749111E-01  7.45941857E+00
  20   20   20     O    8   --   1.29148484E+02  9.51335654E+00  2.22920479E-01  7.45257384E+00
  21   21   21     O    8   --   1.26341742E+02  9.64278016E+00  1.32089312E+00  7.63146217E+00
  22   22   22     O    8   --   1.23175806E+02  9.68885111E+00  1.44929403E+00  7.64697386E+00
  23   23   23     O    8   --   1.28728201E+02  9.62787910E+00  4.26174305E-01  7.62798525E+00
  24   24   24     O    8   --   1.24764005E+02  9.45235505E+00  9.30321453E-01  7.44573659E+00
  25   25   25     O    8   --   1.16143017E+02  9.44524094E+00 -1.63600886E+00  7.46355658E+00
  26   26   26     O    8   --   1.21266452E+02  9.44309813E+00  4.11819013E+00  7.45913741E+00
  27   27   27     O    8   --   1.24839504E+02  9.48020033E+00 -2.43566275E+00  7.43549475E+00
  28   28   28     O    8   --   1.28466845E+02  9.77165839E+00  4.05115306E+00  7.63907682E+00
  29   29   29     O    8   --   1.22131546E+02  9.65868685E+00  2.70677340E+00  7.64070740E+00
  30   30   30     O    8   --   1.32288442E+02  9.62327911E+00  6.48071638E+00  7.63179171E+00
  31   31   31     O    8   --   1.22815058E+02  9.66579776E+00 -3.77231661E-01  7.63581991E+00
  32   32   32     O    8   --   1.25607518E+02  9.46833978E+00  3.37937623E-01  7.46615396E+00
  33   33   33     O    8   --   1.05061543E+02  9.31704824E+00 -8.04062238E-01  7.30436031E+00
  34   34   34     O    8   --   1.05573358E+02  9.52145919E+00 -1.15944581E+00  7.50336890E+00
  35   35   35     O    8   --   1.31586277E+02  9.57242394E+00 -5.32271416E-01  7.51113885E+00
  36   36   36     O    8   --   1.34634702E+02  9.55196380E+00  1.20297811E+00  7.52043900E+00
  37   37   37     Si   14  --   2.00858870E+01  1.07495214E+01 -1.36976234E+00  7.57279125E-01
  38   38   38     Si   14  --   2.01855748E+01  1.06828356E+01 -4.79272102E+00  7.67228158E-01
  39   39   39     Si   14  --   1.98825328E+01  1.09406780E+01 -6.01001707E+00  7.57906567E-01
  40   40   40     Si   14  --   1.96528500E+01  1.06229437E+01 -3.38541426E-01  7.47539752E-01
  41   41   41     Si   14  --   1.99622560E+01  1.08843975E+01 -1.85239348E+00  7.49923386E-01
  42   42   42     Si   14  --   1.96585399E+01  1.04379400E+01 -6.42208728E-01  7.48235882E-01
  43   43   43     Si   14  --   2.00781323E+01  1.05258016E+01  7.77442389E-01  7.56767202E-01
  44   44   44     Si   14  --   2.01496126E+01  1.05832998E+01 -2.32998150E+00  7.66690453E-01
  45   45   45     Si   14  --   2.00994021E+01  1.08373643E+01 -4.99142848E+00  7.68213615E-01
  46   46   46     Si   14  --   1.97450226E+01  1.05425557E+01 -1.35313691E+00  7.41924511E-01
  47   47   47     Si   14  --   1.98164544E+01  1.07871917E+01 -6.19280017E+00  7.54872807E-01
  48   48   48     Si   14  --   1.96424541E+01  1.06957443E+01 -3.31131391E+00  7.48394941E-01
  49   49   49     Ge   32  --   5.43534228E+01  2.90854492E+01 -1.05445971E+00  1.15054014E+01
  50   50   50     Ge   32  --   5.26223962E+01  2.82140243E+01  1.81829210E+00  1.14676277E+01
  51   51   51     Ge   32  --   5.37308906E+01  2.81357954E+01  6.70612209E-01  1.14752139E+01
  52   52   52     Ge   32  --   5.27611132E+01  3.00401680E+01  1.12176014E+01  1.14696801E+01
  53   53   53     Sn   50  --   1.96092457E+02  4.68791579E+01 -1.20746885E-01  1.25141467E+01
  54   54   54     Sn   50  --   2.03515788E+02  4.69805199E+01  9.09971253E-01  1.25349282E+01
  55   55   55     Sn   50  --   1.97614768E+02  4.82523592E+01 -9.15611212E-01  1.25132091E+01
  56   56   56     Sn   50  --   2.05678292E+02  4.78313425E+01 -2.01577749E+00  1.25392980E+01
------------------------------------------------------------------------------------------------
  Sum                            5.69130536E+03  7.77327016E+02  1.61071156E-11  3.75999999E+02
```

critic2 took 10.7 s, reading the grids included, with 16 threads (AMD EPYC).

The basins hold 376.000 of the cell's 376 valence electrons, and fill 843.36 of its 843.36 Å³. An atom's charge is the valence count that the calculation gives it, less the electrons N in its basin. Its radius is that of a sphere of the basin's volume.

| Site | Atoms | Fractional position | Valence | N | Charge (e) | Volume (Å³) | Radius (Å) |
| --- | --- | --- | --- | --- | --- | --- | --- |
| Si1 | 1 | 0.320 0.205 0.744 | 4 | 0.757 | +3.243 | 2.98 | 0.89 |
| Si2 | 1 | 0.696 0.255 0.276 | 4 | 0.767 | +3.233 | 2.99 | 0.89 |
| Si3 | 1 | 0.745 0.776 0.763 | 4 | 0.758 | +3.242 | 2.95 | 0.89 |
| Si4 | 1 | 0.874 0.913 0.324 | 4 | 0.748 | +3.252 | 2.91 | 0.89 |
| Si5 | 1 | 0.132 0.543 0.695 | 4 | 0.750 | +3.250 | 2.96 | 0.89 |
| Si6 | 1 | 0.707 0.046 0.616 | 4 | 0.748 | +3.252 | 2.91 | 0.89 |
| Si7 | 1 | 0.318 0.703 0.741 | 4 | 0.757 | +3.243 | 2.98 | 0.89 |
| Si8 | 1 | 0.704 0.750 0.270 | 4 | 0.767 | +3.233 | 2.99 | 0.89 |
| Si9 | 1 | 0.268 0.229 0.250 | 4 | 0.768 | +3.232 | 2.98 | 0.89 |
| Si10 | 1 | 0.879 0.409 0.327 | 4 | 0.742 | +3.258 | 2.93 | 0.89 |
| Si11 | 1 | 0.143 0.042 0.695 | 4 | 0.755 | +3.245 | 2.94 | 0.89 |
| Si12 | 1 | 0.703 0.552 0.619 | 4 | 0.748 | +3.252 | 2.91 | 0.89 |
| Sn1 | 1 | 0.313 0.913 0.989 | 14 | 12.514 | +1.486 | 29.06 | 1.91 |
| Sn2 | 1 | 0.698 0.608 0.014 | 14 | 12.535 | +1.465 | 30.16 | 1.93 |
| Sn3 | 1 | 0.308 0.409 0.999 | 14 | 12.513 | +1.487 | 29.28 | 1.91 |
| Sn4 | 1 | 0.692 0.105 0.025 | 14 | 12.539 | +1.461 | 30.48 | 1.94 |
| Ge1 | 1 | 0.267 0.736 0.248 | 14 | 11.505 | +2.495 | 8.05 | 1.24 |
| Ge2 | 1 | 0.313 0.454 0.398 | 14 | 11.468 | +2.532 | 7.80 | 1.23 |
| Ge3 | 1 | 0.751 0.272 0.765 | 14 | 11.475 | +2.525 | 7.96 | 1.24 |
| Ge4 | 1 | 0.320 0.956 0.400 | 14 | 11.470 | +2.530 | 7.82 | 1.23 |
| O1 | 1 | 0.268 0.558 0.274 | 6 | 7.273 | -1.273 | 16.76 | 1.59 |
| O2 | 1 | 0.733 0.697 0.643 | 6 | 7.631 | -1.631 | 18.79 | 1.65 |
| O3 | 1 | 0.510 0.132 0.625 | 6 | 7.631 | -1.631 | 18.66 | 1.65 |
| O4 | 1 | 0.736 0.075 0.296 | 6 | 7.645 | -1.645 | 17.59 | 1.61 |
| O5 | 1 | 0.840 0.929 0.477 | 6 | 7.627 | -1.627 | 18.82 | 1.65 |
| O6 | 1 | 0.159 0.573 0.548 | 6 | 7.449 | -1.449 | 18.65 | 1.65 |
| O7 | 1 | 0.730 0.944 0.731 | 6 | 7.641 | -1.641 | 17.78 | 1.62 |
| O8 | 1 | 0.295 0.793 0.381 | 6 | 7.265 | -1.265 | 18.14 | 1.63 |
| O9 | 1 | 0.518 0.387 0.396 | 6 | 7.434 | -1.434 | 18.48 | 1.64 |
| O10 | 1 | 0.190 0.860 0.697 | 6 | 7.639 | -1.639 | 19.03 | 1.66 |
| O11 | 1 | 0.247 0.580 0.750 | 6 | 7.642 | -1.642 | 19.03 | 1.66 |
| O12 | 1 | 0.861 0.767 0.277 | 6 | 7.634 | -1.634 | 19.53 | 1.67 |
| O13 | 1 | 0.069 0.877 0.240 | 6 | 7.462 | -1.462 | 18.22 | 1.63 |
| O14 | 1 | 0.926 0.663 0.781 | 6 | 7.636 | -1.636 | 18.29 | 1.63 |
| O15 | 1 | 0.598 0.797 0.901 | 6 | 7.503 | -1.503 | 15.74 | 1.55 |
| O16 | 1 | 0.416 0.721 0.098 | 6 | 7.301 | -1.301 | 15.40 | 1.54 |
| O17 | 1 | 0.675 0.279 0.141 | 6 | 7.509 | -1.509 | 19.89 | 1.68 |
| O18 | 1 | 0.325 0.241 0.880 | 6 | 7.520 | -1.520 | 19.82 | 1.68 |
| O19 | 1 | 0.281 0.060 0.275 | 6 | 7.459 | -1.459 | 17.16 | 1.60 |
| O20 | 1 | 0.755 0.180 0.631 | 6 | 7.453 | -1.453 | 19.14 | 1.66 |
| O21 | 1 | 0.510 0.619 0.624 | 6 | 7.631 | -1.631 | 18.72 | 1.65 |
| O22 | 1 | 0.753 0.568 0.287 | 6 | 7.647 | -1.647 | 18.25 | 1.63 |
| O23 | 1 | 0.843 0.440 0.479 | 6 | 7.628 | -1.628 | 19.08 | 1.66 |
| O24 | 1 | 0.167 0.079 0.550 | 6 | 7.446 | -1.446 | 18.49 | 1.64 |
| O25 | 1 | 0.732 0.454 0.735 | 6 | 7.464 | -1.464 | 17.21 | 1.60 |
| O26 | 1 | 0.293 0.289 0.372 | 6 | 7.459 | -1.459 | 17.97 | 1.62 |
| O27 | 1 | 0.529 0.880 0.394 | 6 | 7.436 | -1.436 | 18.50 | 1.64 |
| O28 | 1 | 0.182 0.361 0.706 | 6 | 7.639 | -1.639 | 19.04 | 1.66 |
| O29 | 1 | 0.265 0.071 0.748 | 6 | 7.641 | -1.641 | 18.10 | 1.63 |
| O30 | 1 | 0.852 0.268 0.290 | 6 | 7.632 | -1.632 | 19.60 | 1.67 |
| O31 | 1 | 0.081 0.354 0.245 | 6 | 7.636 | -1.636 | 18.20 | 1.63 |
| O32 | 1 | 0.942 0.160 0.792 | 6 | 7.466 | -1.466 | 18.61 | 1.64 |
| O33 | 1 | 0.593 0.289 0.911 | 6 | 7.304 | -1.304 | 15.57 | 1.55 |
| O34 | 1 | 0.408 0.217 0.111 | 6 | 7.503 | -1.503 | 15.64 | 1.55 |
| O35 | 1 | 0.675 0.778 0.138 | 6 | 7.511 | -1.511 | 19.50 | 1.67 |
| O36 | 1 | 0.325 0.742 0.875 | 6 | 7.520 | -1.520 | 19.95 | 1.68 |

For an error bar the charges were found again in r²SCAN with lighter settings: 500 eV, a 2×1×1 mesh, a grid of 120×120×144 points and no rVV10.

```
* Integrated atomic properties
# Integrable properties 1 to 4
# Id   cp   ncp   Name  Z   mult     Volume            Pop             Lap          electrons
  1    1    1      O    8   --   1.12957951E+02  9.25579026E+00 -6.48653396E+00  7.26960098E+00
  2    2    2      O    8   --   1.26738584E+02  9.59308321E+00  7.67613225E-01  7.62751554E+00
  3    3    3      O    8   --   1.25579934E+02  9.78570127E+00 -1.39758400E+00  7.62694708E+00
  4    4    4      O    8   --   1.18469998E+02  9.64541870E+00  6.29929404E-01  7.64040146E+00
  5    5    5      O    8   --   1.27548686E+02  9.59203054E+00 -1.85103128E-01  7.62480044E+00
  6    6    6      O    8   --   1.26277711E+02  9.58863549E+00 -2.42824542E+00  7.44702356E+00
  7    7    7      O    8   --   1.20062955E+02  9.67770093E+00 -2.02330811E-01  7.63699663E+00
  8    8    8      O    8   --   1.22169591E+02  9.23782397E+00  3.04845159E-01  7.26196166E+00
  9    9    9      O    8   --   1.24539084E+02  9.41916002E+00 -2.37964768E+00  7.43019476E+00
  10   10   10     O    8   --   1.27764740E+02  9.68080885E+00  2.70653362E+00  7.63402661E+00
  11   11   11     O    8   --   1.28031346E+02  9.63220414E+00 -1.08687325E+01  7.63778092E+00
  12   12   12     O    8   --   1.31059171E+02  9.71220913E+00 -2.23281764E-01  7.62843774E+00
  13   13   13     O    8   --   1.22464231E+02  9.42104346E+00 -2.53554963E-01  7.45764201E+00
  14   14   14     O    8   --   1.22859047E+02  9.59277800E+00  2.09375387E+00  7.63038084E+00
  15   15   15     O    8   --   1.06129799E+02  9.46014236E+00  8.40087404E-01  7.50051139E+00
  16   16   16     O    8   --   1.03849853E+02  9.28502470E+00 -1.58994396E+00  7.29919293E+00
  17   17   17     O    8   --   1.34719095E+02  9.47560459E+00 -5.00676233E+00  7.50824394E+00
  18   18   18     O    8   --   1.34069781E+02  9.56914567E+00 -5.60743600E+00  7.51902272E+00
  19   19   19     O    8   --   1.15636458E+02  9.43872432E+00 -5.32273365E+00  7.45599561E+00
  20   20   20     O    8   --   1.28890281E+02  9.42714593E+00 -6.09542513E-01  7.44891825E+00
  21   21   21     O    8   --   1.25986636E+02  9.63465000E+00 -7.32919134E-01  7.62681385E+00
  22   22   22     O    8   --   1.22974160E+02  9.62073423E+00 -8.13631488E-01  7.64275504E+00
  23   23   23     O    8   --   1.29323477E+02  9.75400266E+00 -1.97209602E+00  7.62619386E+00
  24   24   24     O    8   --   1.25113686E+02  9.42422366E+00 -2.28283832E+00  7.44398609E+00
  25   25   25     O    8   --   1.16130310E+02  9.44357695E+00  4.06500715E+00  7.46015403E+00
  26   26   26     O    8   --   1.21266599E+02  9.43934212E+00  3.94682587E+00  7.45618281E+00
  27   27   27     O    8   --   1.24653210E+02  9.42232548E+00 -2.78999664E+00  7.43186803E+00
  28   28   28     O    8   --   1.27854238E+02  9.61910540E+00  4.67737307E+00  7.63428050E+00
  29   29   29     O    8   --   1.21931121E+02  9.61175749E+00 -1.14521978E+01  7.63619684E+00
  30   30   30     O    8   --   1.31480052E+02  9.66934468E+00 -1.89720964E+00  7.62632064E+00
  31   31   31     O    8   --   1.22344977E+02  9.63335651E+00 -1.52207137E+00  7.63078133E+00
  32   32   32     O    8   --   1.25292862E+02  9.57711804E+00  2.60897104E-01  7.46135148E+00
  33   33   33     O    8   --   1.04894015E+02  9.30985669E+00  2.65701452E+00  7.30246169E+00
  34   34   34     O    8   --   1.05536046E+02  9.80774068E+00  1.15135133E+01  7.50137203E+00
  35   35   35     O    8   --   1.32019073E+02  9.53677241E+00 -1.89144009E-01  7.51064952E+00
  36   36   36     O    8   --   1.34997984E+02  9.86741479E+00  1.79866855E+00  7.51964468E+00
  37   37   37     Si   14  --   2.03707612E+01  1.06392237E+01  4.15288170E+00  7.66273928E-01
  38   38   38     Si   14  --   2.04508067E+01  1.05032678E+01  3.09952988E+00  7.76037784E-01
  39   39   39     Si   14  --   2.01381186E+01  1.05466887E+01 -2.07457727E-01  7.66497128E-01
  40   40   40     Si   14  --   1.98639423E+01  1.03857675E+01  7.84384966E-01  7.55388829E-01
  41   41   41     Si   14  --   2.01885593E+01  1.18246306E+01  5.89222923E+00  7.57588248E-01
  42   42   42     Si   14  --   1.98782923E+01  1.03593561E+01  2.77524946E+00  7.55644037E-01
  43   43   43     Si   14  --   2.03553714E+01  1.04317620E+01 -3.10488963E-02  7.65670674E-01
  44   44   44     Si   14  --   2.04130313E+01  1.06171873E+01  2.25363907E+00  7.75356411E-01
  45   45   45     Si   14  --   2.03512232E+01  1.06298201E+01  1.11573873E+00  7.76901059E-01
  46   46   46     Si   14  --   1.99688041E+01  1.06488962E+01  2.05455672E+00  7.49564978E-01
  47   47   47     Si   14  --   2.00519613E+01  1.14833433E+01  7.17690003E+00  7.62821507E-01
  48   48   48     Si   14  --   1.98825725E+01  1.04876378E+01  3.43162057E-01  7.56343388E-01
  49   49   49     Ge   32  --   5.45383362E+01  2.87100699E+01 -4.15677829E+00  1.15121713E+01
  50   50   50     Ge   32  --   5.28633701E+01  2.82203594E+01 -2.23494746E-01  1.14735548E+01
  51   51   51     Ge   32  --   5.39708429E+01  2.87661648E+01 -4.84271047E+00  1.14819758E+01
  52   52   52     Ge   32  --   5.30051429E+01  2.83622082E+01  1.04530267E+00  1.14757079E+01
  53   53   53     Sn   50  --   1.96209150E+02  4.64694744E+01 -3.35905078E+00  1.25123239E+01
  54   54   54     Sn   50  --   2.03559784E+02  4.82123272E+01  2.67670443E+00  1.25339343E+01
  55   55   55     Sn   50  --   1.97757022E+02  7.47813130E+01  1.12050044E+01  1.25119299E+01
  56   56   56     Sn   50  --   2.05652779E+02  4.62101958E+01 -1.75855974E+00  1.25374775E+01
  57    --   --    ??   --  --   1.08928269E-01  1.39241220E-04  3.99616028E-02  1.39552699E-04
  58    --   --    ??   --  --   1.09819651E-01  8.84981570E-05 -8.46694594E-02  8.88482625E-05
------------------------------------------------------------------------------------------------
  Sum                            5.69130536E+03  8.02151419E+02 -1.52856894E-11  3.75999999E+02
```

critic2 took 9.0 s, reading the grids included, with 16 threads (AMD EPYC).

Then they were found with those settings in the hybrid HSE06.

```
       N       E                     dE             d eps       ncg     rms          rms(c)
DAV:   1    -0.504028708595E+03   -0.50403E+03   -0.64809E+00  1480   0.222E+01    0.545E+00
DAV:   2    -0.504189648029E+03   -0.16094E+00   -0.13717E+00  1568   0.653E+00    0.383E+00
DAV:   3    -0.504193431091E+03   -0.37831E-02   -0.97452E-02  1664   0.214E+00    0.316E+00
DAV:   4    -0.504192969785E+03    0.46131E-03   -0.21069E-02  1408   0.841E-01    0.245E+00
DAV:   5    -0.504192781957E+03    0.18783E-03   -0.29185E-03   664   0.459E-01    0.186E+00
DAV:   6    -0.504192501494E+03    0.28046E-03   -0.18178E-03   584   0.590E-01    0.141E+00
DAV:   7    -0.504192373843E+03    0.12765E-03   -0.19305E-03   544   0.459E-01    0.107E+00
DAV:   8    -0.504192365730E+03    0.81132E-05   -0.15992E-03   544   0.596E-01    0.820E-01
DAV:   9    -0.504192460605E+03   -0.94875E-04   -0.20135E-03   496   0.474E-01    0.626E-01
DAV:  10    -0.504192565871E+03   -0.10527E-03   -0.14105E-03   496   0.555E-01    0.484E-01
DAV:  11    -0.504192685162E+03   -0.11929E-03   -0.13855E-03   488   0.458E-01    0.372E-01
DAV:  12    -0.504192809096E+03   -0.12393E-03   -0.12011E-03   480   0.495E-01    0.285E-01
DAV:  13    -0.504192910163E+03   -0.10107E-03   -0.95764E-04   464   0.423E-01    0.223E-01
DAV:  14    -0.504193007220E+03   -0.97057E-04   -0.89108E-04   464   0.440E-01
   1 F= -.50419301E+03 E0= -.50419301E+03  d E =-.505149E-29
```

```
* Integrated atomic properties
# Integrable properties 1 to 4
# Id   cp   ncp   Name  Z   mult     Volume            Pop             Lap          electrons
  1    1    1      O    8   --   1.13393090E+02  9.26832007E+00 -5.41078970E+00  7.28234563E+00
  2    2    2      O    8   --   1.26714630E+02  9.58580395E+00  7.35683563E-01  7.61965581E+00
  3    3    3      O    8   --   1.25473468E+02  9.77836562E+00 -1.38836037E+00  7.61922416E+00
  4    4    4      O    8   --   1.18261449E+02  9.63864957E+00  5.47558539E-01  7.63358835E+00
  5    5    5      O    8   --   1.27374072E+02  9.58455201E+00 -2.52457092E-01  7.61677939E+00
  6    6    6      O    8   --   1.26409213E+02  9.58970699E+00 -2.43169687E+00  7.44782788E+00
  7    7    7      O    8   --   1.19933410E+02  9.67031641E+00 -1.96022025E-01  7.62948131E+00
  8    8    8      O    8   --   1.22706855E+02  9.25004422E+00  9.46138668E-01  7.27432053E+00
  9    9    9      O    8   --   1.24830836E+02  9.42207560E+00 -2.33309010E+00  7.43294248E+00
  10   10   10     O    8   --   1.27563834E+02  9.67320254E+00  2.61504891E+00  7.62635992E+00
  11   11   11     O    8   --   1.27899333E+02  9.62565355E+00 -1.04151406E+01  7.63135419E+00
  12   12   12     O    8   --   1.30875384E+02  9.70490265E+00 -1.91839114E-01  7.62130638E+00
  13   13   13     O    8   --   1.22582600E+02  9.42403785E+00 -3.23995844E-01  7.46096824E+00
  14   14   14     O    8   --   1.22686682E+02  9.58714473E+00  2.11215868E+00  7.62488636E+00
  15   15   15     O    8   --   1.06272491E+02  9.46353350E+00  7.44646244E-01  7.50411908E+00
  16   16   16     O    8   --   1.04299541E+02  9.29907683E+00 -1.65362458E+00  7.31361162E+00
  17   17   17     O    8   --   1.34950952E+02  9.47872221E+00 -4.73544306E+00  7.51192426E+00
  18   18   18     O    8   --   1.34253632E+02  9.57159234E+00 -7.22984538E+00  7.52199611E+00
  19   19   19     O    8   --   1.15761411E+02  9.44121333E+00 -5.48093367E+00  7.45856719E+00
  20   20   20     O    8   --   1.29152275E+02  9.42910981E+00 -7.54387412E-01  7.45070566E+00
  21   21   21     O    8   --   1.25886152E+02  9.62735949E+00 -7.18524327E-01  7.61904739E+00
  22   22   22     O    8   --   1.22744611E+02  9.61346828E+00 -5.90833414E-01  7.63550793E+00
  23   23   23     O    8   --   1.29174230E+02  9.74626684E+00 -1.97465844E+00  7.61788263E+00
  24   24   24     O    8   --   1.25261459E+02  9.42572240E+00 -2.27842961E+00  7.44522836E+00
  25   25   25     O    8   --   1.16268864E+02  9.44553864E+00  4.22166266E+00  7.46212225E+00
  26   26   26     O    8   --   1.21450326E+02  9.44114866E+00  4.19131750E+00  7.45785151E+00
  27   27   27     O    8   --   1.24956368E+02  9.42516039E+00 -2.78482298E+00  7.43450183E+00
  28   28   28     O    8   --   1.27623557E+02  9.61132987E+00  4.35543418E+00  7.62643891E+00
  29   29   29     O    8   --   1.21774465E+02  9.60578329E+00 -1.13731066E+01  7.63021413E+00
  30   30   30     O    8   --   1.31270967E+02  9.66190092E+00 -2.10052476E+00  7.61891879E+00
  31   31   31     O    8   --   1.22153580E+02  9.62704511E+00 -1.77412263E+00  7.62460027E+00
  32   32   32     O    8   --   1.25444590E+02  9.58019432E+00  2.21626737E-01  7.46485450E+00
  33   33   33     O    8   --   1.05364608E+02  9.32344336E+00  2.43771017E+00  7.31641097E+00
  34   34   34     O    8   --   1.05659469E+02  9.81123084E+00  1.05724817E+01  7.50524502E+00
  35   35   35     O    8   --   1.32217020E+02  9.53977329E+00 -4.88848600E-01  7.51418888E+00
  36   36   36     O    8   --   1.35178467E+02  9.86959793E+00  2.98920626E+00  7.52246484E+00
  37   37   37     Si   14  --   2.06120802E+01  1.06564102E+01  4.25528079E+00  7.82830739E-01
  38   38   38     Si   14  --   2.06886260E+01  1.05203113E+01  3.26712716E+00  7.92523007E-01
  39   39   39     Si   14  --   2.03768186E+01  1.05636701E+01 -1.62890348E-01  7.82860808E-01
  40   40   40     Si   14  --   2.00927227E+01  1.04025337E+01  8.24900551E-01  7.71506038E-01
  41   41   41     Si   14  --   2.04238659E+01  1.18414362E+01  6.21672384E+00  7.73704602E-01
  42   42   42     Si   14  --   2.01132232E+01  1.03761668E+01  2.78928918E+00  7.71752943E-01
  43   43   43     Si   14  --   2.05998256E+01  1.04489642E+01  5.71485819E-02  7.82245206E-01
  44   44   44     Si   14  --   2.06534952E+01  1.06343138E+01  2.33614353E+00  7.91928675E-01
  45   45   45     Si   14  --   2.05839298E+01  1.06466859E+01  1.12403632E+00  7.93254916E-01
  46   46   46     Si   14  --   2.02039117E+01  1.06657157E+01  2.14730159E+00  7.65669902E-01
  47   47   47     Si   14  --   2.02806934E+01  1.15001152E+01  7.21794589E+00  7.78962537E-01
  48   48   48     Si   14  --   2.01181686E+01  1.05044601E+01  3.97318141E-01  7.72442551E-01
  49   49   49     Ge   32  --   5.36238653E+01  2.86837180E+01 -4.36675581E+00  1.14855982E+01
  50   50   50     Ge   32  --   5.20529315E+01  2.81957175E+01 -6.37198778E-01  1.14484682E+01
  51   51   51     Ge   32  --   5.31183926E+01  2.87415770E+01 -5.02340729E+00  1.14571148E+01
  52   52   52     Ge   32  --   5.21866466E+01  2.83375188E+01  8.43593514E-01  1.14506088E+01
  53   53   53     Sn   50  --   1.95695139E+02  4.64485991E+01 -2.44009482E+00  1.24931652E+01
  54   54   54     Sn   50  --   2.03200392E+02  4.81921066E+01  2.78811426E+00  1.25155660E+01
  55   55   55     Sn   50  --   1.97256500E+02  7.47606559E+01  1.01276632E+01  1.24933980E+01
  56   56   56     Sn   50  --   2.05346095E+02  4.61895106E+01 -1.52273613E+00  1.25187104E+01
  57    --   --    ??   --  --   1.00792137E-01  1.18775054E-04  4.54324375E-02  1.19373232E-04
  58    --   --    ??   --  --   3.96709396E-02  4.25153473E-05 -6.14081363E-03  4.29038631E-05
  59    --   --    ??   --  --   1.13685042E-01  8.19857920E-05 -8.79716557E-02  8.25889940E-05
------------------------------------------------------------------------------------------------
  Sum                            5.69130536E+03  8.02151417E+02 -3.06487891E-11  3.75999999E+02
```

The error bar is the root of the sum of the squares of the two changes in each element's mean. It covers the settings and the choice between these two functionals, and not the choice of how to divide space.

| Element | First run (e) | Lighter settings (e) | HSE06 (e) | ± |
| --- | --- | --- | --- | --- |
| Si | +3.245 | +3.236 | +3.220 | 0.018 |
| Sn | +1.475 | +1.476 | +1.495 | 0.019 |
| Ge | +2.521 | +2.514 | +2.540 | 0.026 |
| O | -1.525 | -1.522 | -1.522 | 0.003 |

Hirshfeld's rule divides space otherwise. It shares the density at each point among the atoms in proportion to their free, neutral densities, and usually gives smaller charges. Here it was applied to the smooth valence density of the first run.

```
* Integrated atomic properties
# Integrable properties 1 to 4
# Id   cp   ncp   Name  Z   mult     Volume            Pop             Lap          electrons
  1    1    1      O    8   --   6.49881877E+01  8.29285324E+00 -2.22616787E+00  6.33251358E+00
  2    2    2      O    8   --   6.55706711E+01  8.29652814E+00 -2.96476307E+00  6.25001568E+00
  3    3    3      O    8   --   6.63339748E+01  8.30636030E+00 -2.93840991E+00  6.25475319E+00
  4    4    4      O    8   --   6.13427205E+01  8.30616992E+00 -3.02220349E+00  6.25186472E+00
  5    5    5      O    8   --   6.57603344E+01  8.30779307E+00 -2.96916291E+00  6.24674131E+00
  6    6    6      O    8   --   6.86241881E+01  8.27050862E+00 -2.55138709E+00  6.29344912E+00
  7    7    7      O    8   --   6.21817938E+01  8.43537870E+00 -3.03024811E+00  6.24968168E+00
  8    8    8      O    8   --   7.01907625E+01  8.29778631E+00 -2.14563359E+00  6.33837750E+00
  9    9    9      O    8   --   6.98348546E+01  8.27047269E+00 -2.49883306E+00  6.29538812E+00
  10   10   10     O    8   --   6.56525709E+01  8.27920219E+00 -2.96253562E+00  6.25415171E+00
  11   11   11     O    8   --   6.37186169E+01  8.29030265E+00 -3.02095985E+00  6.25365780E+00
  12   12   12     O    8   --   6.72964318E+01  8.26457495E+00 -2.93345078E+00  6.25419462E+00
  13   13   13     O    8   --   6.60276045E+01  8.27658743E+00 -2.59726029E+00  6.29733491E+00
  14   14   14     O    8   --   6.32953445E+01  8.28474417E+00 -3.03609340E+00  6.24905285E+00
  15   15   15     O    8   --   5.79577164E+01  8.34953421E+00 -2.84010425E+00  6.29613588E+00
  16   16   16     O    8   --   5.95173123E+01  8.29935277E+00 -2.43040363E+00  6.33427713E+00
  17   17   17     O    8   --   7.08217054E+01  8.34662656E+00 -2.54171202E+00  6.34579210E+00
  18   18   18     O    8   --   6.82695704E+01  8.34898301E+00 -2.59985850E+00  6.34237192E+00
  19   19   19     O    8   --   6.34975945E+01  8.30018017E+00 -2.60314631E+00  6.29261168E+00
  20   20   20     O    8   --   6.90242822E+01  8.35155147E+00 -2.56088362E+00  6.29671763E+00
  21   21   21     O    8   --   6.65831422E+01  8.28560090E+00 -2.93226759E+00  6.25480072E+00
  22   22   22     O    8   --   6.23573048E+01  8.31521231E+00 -3.02393696E+00  6.25333582E+00
  23   23   23     O    8   --   6.58779888E+01  8.26706749E+00 -2.97199970E+00  6.24676753E+00
  24   24   24     O    8   --   6.88057978E+01  8.29341300E+00 -2.53706392E+00  6.29294920E+00
  25   25   25     O    8   --   6.30678789E+01  8.26890399E+00 -2.61781663E+00  6.29378698E+00
  26   26   26     O    8   --   6.66865514E+01  8.27493990E+00 -2.56567248E+00  6.29695165E+00
  27   27   27     O    8   --   6.94916063E+01  8.33316152E+00 -2.51033426E+00  6.29554057E+00
  28   28   28     O    8   --   6.55052021E+01  8.40584111E+00 -2.99511233E+00  6.25358263E+00
  29   29   29     O    8   --   6.19846659E+01  8.28864275E+00 -3.02257329E+00  6.25159938E+00
  30   30   30     O    8   --   6.70800935E+01  8.26279090E+00 -2.94648469E+00  6.25112239E+00
  31   31   31     O    8   --   6.31171205E+01  8.29971572E+00 -3.00911360E+00  6.25043181E+00
  32   32   32     O    8   --   6.73827065E+01  8.29398092E+00 -2.61470807E+00  6.29760273E+00
  33   33   33     O    8   --   5.96239399E+01  8.33425923E+00 -2.44894998E+00  6.33416921E+00
  34   34   34     O    8   --   5.78096145E+01  8.32640466E+00 -2.83446489E+00  6.29604043E+00
  35   35   35     O    8   --   6.93457298E+01  8.41788476E+00 -2.56399766E+00  6.34350945E+00
  36   36   36     O    8   --   6.89280482E+01  8.38993336E+00 -2.59764350E+00  6.34451927E+00
  37   37   37     Si   14  --   1.43486845E+02  1.35117515E+01  5.88175365E+00  3.55930731E+00
  38   38   38     Si   14  --   1.41357992E+02  1.34551417E+01  5.86272672E+00  3.58219173E+00
  39   39   39     Si   14  --   1.31835547E+02  1.36891911E+01  5.87662524E+00  3.54581038E+00
  40   40   40     Si   14  --   1.44844966E+02  1.33666732E+01  5.93420090E+00  3.53435389E+00
  41   41   41     Si   14  --   1.45851034E+02  1.36190719E+01  5.92250508E+00  3.52692784E+00
  42   42   42     Si   14  --   1.41145871E+02  1.31757430E+01  5.94603305E+00  3.52830179E+00
  43   43   43     Si   14  --   1.45796622E+02  1.32892811E+01  5.87883613E+00  3.56027143E+00
  44   44   44     Si   14  --   1.41325656E+02  1.33564064E+01  5.85822445E+00  3.58241967E+00
  45   45   45     Si   14  --   1.30365086E+02  1.36024871E+01  5.87388911E+00  3.57746171E+00
  46   46   46     Si   14  --   1.48378007E+02  1.32718750E+01  5.91774355E+00  3.51192116E+00
  47   47   47     Si   14  --   1.42915130E+02  1.35357038E+01  5.91972819E+00  3.54811029E+00
  48   48   48     Si   14  --   1.40340197E+02  1.34334412E+01  5.92873967E+00  3.52832546E+00
  49   49   49     Ge   32  --   1.46684663E+02  3.09729459E+01  4.06378442E+00  1.33250840E+01
  50   50   50     Ge   32  --   1.51138627E+02  3.00931941E+01  4.15565218E+00  1.32751471E+01
  51   51   51     Ge   32  --   1.48605597E+02  3.00220767E+01  4.06888816E+00  1.32883025E+01
  52   52   52     Ge   32  --   1.51171701E+02  3.19167867E+01  4.12304365E+00  1.32753014E+01
  53   53   53     Sn   50  --   2.58126965E+02  4.78457772E+01  2.90946336E+00  1.34872611E+01
  54   54   54     Sn   50  --   2.61692945E+02  4.79370322E+01  2.83942260E+00  1.34972498E+01
  55   55   55     Sn   50  --   2.60485821E+02  4.92167720E+01  2.88378912E+00  1.34835689E+01
  56   56   56     Sn   50  --   2.62202460E+02  4.87824215E+01  2.82030772E+00  1.34968891E+01
------------------------------------------------------------------------------------------------
  Sum                            5.69130536E+03  7.77327016E+02 -4.80171458E-11  3.75999999E+02
```

critic2 took 21.4 s, reading the grids included, with 16 threads (AMD EPYC).

| Element | Valence | Mean N | Hirshfeld charge (e) | Bader charge (e) |
| --- | --- | --- | --- | --- |
| Si | 4 | 3.549 | +0.451 | +3.245 |
| Sn | 14 | 13.491 | +0.509 | +1.475 |
| Ge | 14 | 13.291 | +0.709 | +2.521 |
| O | 6 | 6.286 | -0.286 | -1.525 |

The nominal charges are oxidation states that were assumed with the composition, and not calculated, so they need not be this structure's. Against them the mean Bader charges are Si +3.24 for +4 (81%), Sn +1.47 for +2 (74%), Ge +2.52 for +4 (63%) and O -1.53 for -2 (76%).

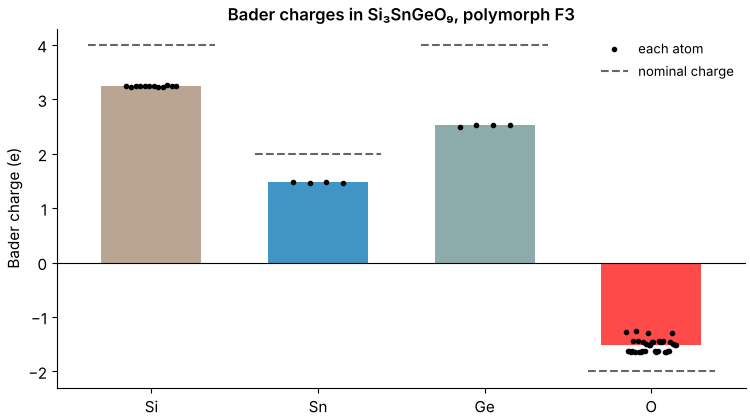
Ordering F3-24 (P1). The Bader charge of each atom (dots) and each element's mean (bars), with the assumed nominal charges (dashed).

Neighbours are pairs with no third atom in the sphere that they span, and within 1.2 times either atom's nearest distance, with each distance scaled by the two covalent radii. A contact with under a fifth of the density of the densest one between the same elements is left out, as is one whose line dips twice. Along each pair's straight line the density of all electrons was interpolated, and its least value found. That lies close to the bond critical point of an unbent bond. It is low where closed shells touch, and higher where electrons are shared. Its place divides the distance into two radii.

| Pair | Distance (Å) | In the cell | Least density (e/Å³) | First radius (Å) | Second radius (Å) |
| --- | --- | --- | --- | --- | --- |
| Ge2–O6 | 1.735 | 1 | 1.107 | 0.83 | 0.90 |
| Ge3–O25 | 1.737 | 1 | 1.101 | 0.83 | 0.90 |
| Ge1–O16 | 1.739 | 1 | 1.115 | 0.83 | 0.90 |
| Ge2–O9 | 1.739 | 1 | 1.109 | 0.83 | 0.90 |
| Ge4–O24 | 1.741 | 1 | 1.093 | 0.84 | 0.91 |
| Ge3–O33 | 1.743 | 1 | 1.105 | 0.84 | 0.91 |
| Ge4–O27 | 1.743 | 1 | 1.100 | 0.84 | 0.91 |
| Ge3–O20 | 1.744 | 1 | 1.082 | 0.84 | 0.91 |
| Ge2–O26 | 1.748 | 1 | 1.077 | 0.84 | 0.91 |
| Ge3–O32 | 1.748 | 1 | 1.072 | 0.84 | 0.91 |
| Ge1–O8 | 1.749 | 1 | 1.080 | 0.84 | 0.91 |
| Ge1–O13 | 1.750 | 1 | 1.068 | 0.84 | 0.91 |
| Ge1–O1 | 1.751 | 1 | 1.075 | 0.84 | 0.91 |
| Ge4–O19 | 1.753 | 1 | 1.062 | 0.84 | 0.91 |
| Ge4–O8 | 1.753 | 1 | 1.071 | 0.84 | 0.91 |
| Ge2–O1 | 1.756 | 1 | 1.061 | 0.84 | 0.91 |
| Si1–O18 | 1.589 | 1 | 1.173 | 0.67 | 0.92 |
| Si7–O36 | 1.590 | 1 | 1.173 | 0.67 | 0.92 |
| Si8–O35 | 1.597 | 1 | 1.165 | 0.67 | 0.93 |
| Si2–O17 | 1.599 | 1 | 1.165 | 0.67 | 0.93 |
| Si6–O5 | 1.610 | 1 | 1.088 | 0.68 | 0.93 |
| Si10–O22 | 1.610 | 1 | 1.087 | 0.68 | 0.93 |
| Si11–O10 | 1.610 | 1 | 1.096 | 0.68 | 0.93 |
| Si12–O23 | 1.610 | 1 | 1.087 | 0.68 | 0.93 |
| Si4–O4 | 1.611 | 1 | 1.089 | 0.68 | 0.93 |
| Si4–O12 | 1.611 | 1 | 1.098 | 0.68 | 0.93 |
| Si10–O30 | 1.611 | 1 | 1.095 | 0.68 | 0.93 |
| Si12–O21 | 1.611 | 1 | 1.098 | 0.68 | 0.93 |
| Si6–O3 | 1.613 | 1 | 1.094 | 0.68 | 0.94 |
| Si5–O28 | 1.614 | 1 | 1.084 | 0.68 | 0.94 |
| Si4–O5 | 1.615 | 1 | 1.072 | 0.68 | 0.94 |
| Si10–O23 | 1.615 | 1 | 1.070 | 0.68 | 0.94 |
| Si3–O7 | 1.619 | 1 | 1.072 | 0.68 | 0.94 |
| Si5–O6 | 1.619 | 1 | 1.073 | 0.68 | 0.94 |
| Si5–O11 | 1.619 | 1 | 1.069 | 0.68 | 0.94 |
| Si11–O29 | 1.620 | 1 | 1.071 | 0.68 | 0.94 |
| Si2–O30 | 1.621 | 1 | 1.060 | 0.68 | 0.94 |
| Si8–O12 | 1.621 | 1 | 1.064 | 0.68 | 0.94 |
| Si3–O15 | 1.622 | 1 | 1.094 | 0.68 | 0.94 |
| Si9–O34 | 1.622 | 1 | 1.092 | 0.68 | 0.94 |
| Si11–O32 | 1.622 | 1 | 1.068 | 0.68 | 0.94 |
| Si12–O2 | 1.622 | 1 | 1.066 | 0.68 | 0.94 |
| Si3–O2 | 1.623 | 1 | 1.058 | 0.68 | 0.94 |
| Si5–O14 | 1.623 | 1 | 1.060 | 0.68 | 0.94 |
| Si10–O31 | 1.623 | 1 | 1.062 | 0.68 | 0.94 |
| Si11–O24 | 1.623 | 1 | 1.067 | 0.68 | 0.94 |
| Si4–O13 | 1.624 | 1 | 1.067 | 0.68 | 0.94 |
| Si6–O20 | 1.625 | 1 | 1.062 | 0.68 | 0.94 |
| Si7–O10 | 1.625 | 1 | 1.046 | 0.68 | 0.94 |
| Si9–O31 | 1.626 | 1 | 1.049 | 0.68 | 0.94 |
| Si9–O26 | 1.626 | 1 | 1.060 | 0.68 | 0.94 |
| Si6–O7 | 1.627 | 1 | 1.045 | 0.68 | 0.94 |
| Si9–O19 | 1.628 | 1 | 1.056 | 0.67 | 0.96 |
| Si3–O14 | 1.629 | 1 | 1.038 | 0.67 | 0.96 |
| Si8–O22 | 1.629 | 1 | 1.029 | 0.67 | 0.96 |
| Si12–O25 | 1.629 | 1 | 1.044 | 0.67 | 0.96 |
| Si1–O3 | 1.630 | 1 | 1.039 | 0.67 | 0.96 |
| Si1–O28 | 1.630 | 1 | 1.034 | 0.67 | 0.96 |
| Si2–O4 | 1.631 | 1 | 1.027 | 0.67 | 0.96 |
| Si7–O21 | 1.632 | 1 | 1.036 | 0.67 | 0.96 |
| Si7–O11 | 1.635 | 1 | 1.023 | 0.67 | 0.96 |
| Si1–O29 | 1.637 | 1 | 1.021 | 0.67 | 0.97 |
| Si2–O9 | 1.639 | 1 | 1.032 | 0.67 | 0.97 |
| Si8–O27 | 1.642 | 1 | 1.022 | 0.67 | 0.97 |
| Sn3–O18 | 2.042 | 1 | 0.674 | 1.04 | 1.00 |
| Sn1–O36 | 2.050 | 1 | 0.662 | 1.05 | 1.00 |
| Sn2–O35 | 2.063 | 1 | 0.656 | 1.05 | 1.01 |
| Sn4–O17 | 2.068 | 1 | 0.651 | 1.05 | 1.01 |
| Sn2–O16 | 2.180 | 1 | 0.494 | 1.11 | 1.07 |
| Sn4–O34 | 2.198 | 1 | 0.476 | 1.12 | 1.08 |
| Sn3–O33 | 2.199 | 1 | 0.471 | 1.12 | 1.08 |
| Sn4–O33 | 2.205 | 1 | 0.479 | 1.12 | 1.08 |
| Sn1–O15 | 2.211 | 1 | 0.462 | 1.13 | 1.08 |
| Sn2–O15 | 2.224 | 1 | 0.459 | 1.13 | 1.09 |
| Sn1–O16 | 2.226 | 1 | 0.456 | 1.14 | 1.09 |
| Sn3–O34 | 2.238 | 1 | 0.445 | 1.14 | 1.10 |

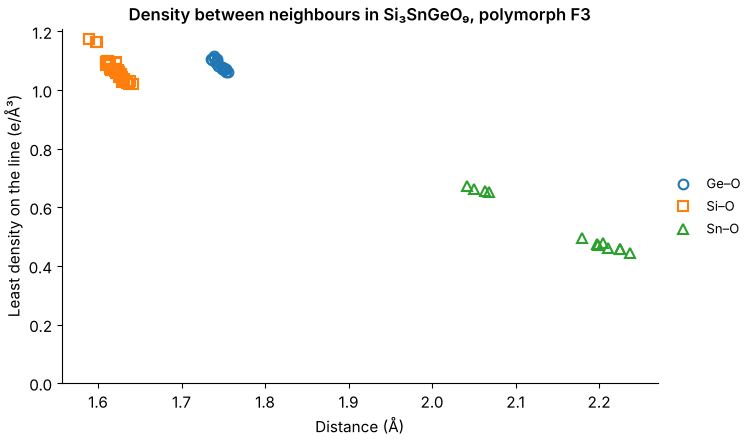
Ordering F3-24 (P1). The least electron density on the straight line between each pair of neighbours, against their distance.

This is the density in e/Å³ along the densest contact of each pair of elements, against the share of the way from the first atom to the second.

| Share | Ge–O, 1.74 Å | Si–O, 1.59 Å | Sn–O, 2.04 Å |
| --- | --- | --- | --- |
| 0.15 | 64.1 | 37.4 | 33 |
| 0.20 | 31.1 | 15.8 | 21.5 |
| 0.25 | 13 | 6.36 | 11.7 |
| 0.30 | 5.46 | 2.75 | 5.55 |
| 0.35 | 2.55 | 1.52 | 2.6 |
| 0.40 | 1.49 | 1.19 | 1.33 |
| 0.45 | 1.15 | 1.22 | 0.829 |
| 0.50 | 1.13 | 1.41 | 0.679 |
| 0.55 | 1.3 | 1.73 | 0.72 |
| 0.60 | 1.63 | 2.18 | 0.914 |
| 0.65 | 2.13 | 2.81 | 1.3 |
| 0.70 | 2.88 | 3.66 | 1.94 |
| 0.75 | 3.91 | 4.75 | 2.95 |
| 0.80 | 5.19 | 6.03 | 4.41 |
| 0.85 | 7.03 | 8.35 | 6.27 |

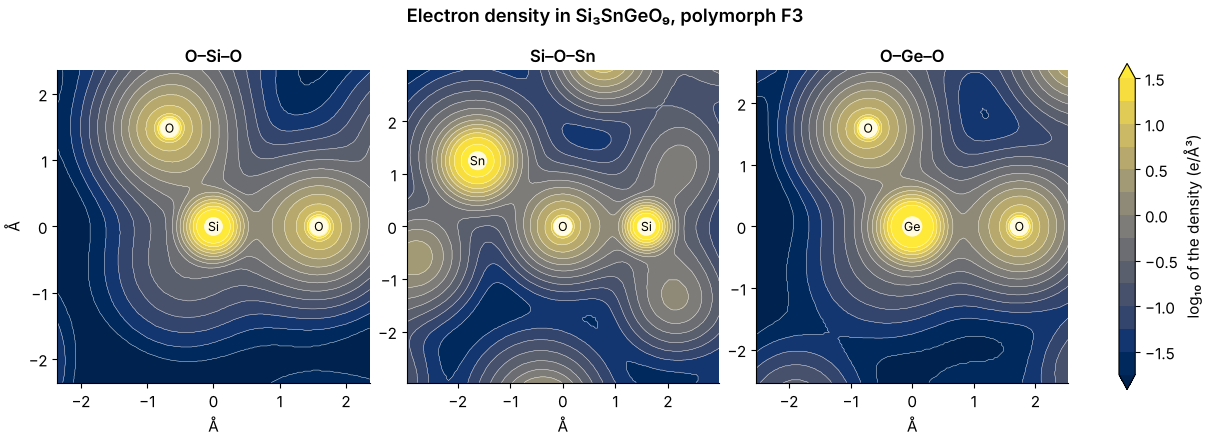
Ordering F3-24 (P1). The density of all electrons in planes through O–Si–O, Si–O–Sn and O–Ge–O, with contours a quarter of a decade apart. Atoms within 0.35 Å of a plane are labelled.

The electron localisation function, ELF, is near 1 where electrons pair, 0.5 in a uniform gas, and near 0 between closed shells. It was found from the smooth valence orbitals on a grid of 60×60×70 points, so it is only qualitative near a nucleus, and means nothing inside the cores. These are its values along the same lines.

| Share | Ge–O | Si–O | Sn–O |
| --- | --- | --- | --- |
| 0.25 | 0.03 | 0.35 | 0.03 |
| 0.30 | 0.08 | 0.54 | 0.09 |
| 0.35 | 0.16 | 0.69 | 0.17 |
| 0.40 | 0.25 | 0.77 | 0.22 |
| 0.45 | 0.35 | 0.81 | 0.23 |
| 0.50 | 0.49 | 0.84 | 0.25 |
| 0.55 | 0.65 | 0.85 | 0.37 |
| 0.60 | 0.77 | 0.85 | 0.59 |
| 0.65 | 0.81 | 0.83 | 0.77 |
| 0.70 | 0.79 | 0.80 | 0.83 |
| 0.75 | 0.73 | 0.73 | 0.82 |

| Pair | Mean ELF where the density is least |
| --- | --- |
| Ge–O | 0.42 |
| Si–O | 0.80 |
| Sn–O | 0.23 |

Only the outer shell of Si counts in this ELF, which raises it beside that element even where a bond is ionic. A high value there doesn't show covalent bonding.

Its maxima above 0.6 that lie over 0.45 Å from every nucleus mark bonding pairs, lone pairs, or the closed outer shell of an anion or a cation. One this close to a heavy atom can lie inside its core. In a void with almost no density the function is unreliable. Those over 0.5 Å beyond the nearest atom's covalent radius aren't listed. This is the highest beside each site.

| Nearest site | ELF | Fractional position | Distance (Å) | Next nearest | Its distance (Å) |
| --- | --- | --- | --- | --- | --- |
| Sn4 | 0.92 | 0.917 0.933 0.957 | 1.84 | O32 | 2.91 |
| Sn2 | 0.92 | 0.900 0.433 0.986 | 1.77 | O35 | 3.06 |
| Sn1 | 0.90 | 0.133 0.100 0.029 | 1.70 | O18 | 2.89 |
| Sn3 | 0.90 | 0.133 0.600 0.029 | 1.72 | O12 | 2.85 |
| O8 | 0.89 | 0.250 0.783 0.429 | 0.60 | Ge1 | 2.02 |
| O27 | 0.89 | 0.533 0.900 0.443 | 0.60 | Si8 | 2.02 |
| O9 | 0.89 | 0.517 0.417 0.443 | 0.60 | Si2 | 2.03 |
| O1 | 0.89 | 0.283 0.517 0.229 | 0.58 | Ge2 | 2.05 |
| O26 | 0.88 | 0.300 0.250 0.414 | 0.61 | Si9 | 1.99 |
| O20 | 0.88 | 0.767 0.217 0.586 | 0.62 | Si6 | 2.01 |
| O24 | 0.88 | 0.133 0.150 0.543 | 0.62 | Si11 | 2.00 |
| O19 | 0.88 | 0.300 0.017 0.229 | 0.59 | Si9 | 1.95 |
| O6 | 0.88 | 0.100 0.633 0.543 | 0.61 | Si5 | 1.96 |
| O25 | 0.88 | 0.750 0.483 0.771 | 0.61 | Si12 | 1.95 |
| O13 | 0.88 | 0.083 0.917 0.200 | 0.61 | Ge1 | 2.02 |
| O32 | 0.88 | 0.933 0.183 0.843 | 0.58 | Si11 | 1.93 |
| O2 | 0.88 | 0.733 0.733 0.600 | 0.60 | Si3 | 1.93 |
| O21 | 0.88 | 0.500 0.617 0.571 | 0.63 | Si7 | 1.91 |
| O17 | 0.88 | 0.667 0.333 0.114 | 0.59 | Si2 | 2.02 |
| O35 | 0.88 | 0.650 0.833 0.114 | 0.58 | Si8 | 2.04 |
| O3 | 0.88 | 0.500 0.133 0.571 | 0.64 | Si1 | 1.93 |
| O30 | 0.88 | 0.917 0.200 0.271 | 0.62 | Si2 | 1.89 |
| O12 | 0.88 | 0.933 0.700 0.257 | 0.64 | Si8 | 1.96 |
| O7 | 0.88 | 0.733 0.983 0.771 | 0.62 | Si6 | 1.90 |
| O16 | 0.88 | 0.417 0.683 0.057 | 0.58 | Ge1 | 2.01 |
| O10 | 0.88 | 0.150 0.850 0.671 | 0.59 | Si11 | 1.86 |
| O33 | 0.87 | 0.600 0.333 0.943 | 0.60 | Ge3 | 1.89 |
| O28 | 0.87 | 0.133 0.350 0.686 | 0.63 | Si5 | 1.89 |
| O4 | 0.87 | 0.683 0.067 0.286 | 0.60 | Si2 | 1.90 |
| O11 | 0.87 | 0.267 0.533 0.786 | 0.60 | Si5 | 1.87 |
| O29 | 0.87 | 0.300 0.017 0.771 | 0.59 | Si11 | 1.90 |
| O5 | 0.87 | 0.900 0.867 0.486 | 0.64 | Si6 | 1.91 |
| O14 | 0.87 | 0.900 0.667 0.843 | 0.64 | Si3 | 1.87 |
| O31 | 0.87 | 0.083 0.383 0.200 | 0.58 | Si10 | 1.87 |
| O23 | 0.87 | 0.900 0.383 0.486 | 0.58 | Si10 | 1.85 |
| O22 | 0.87 | 0.700 0.567 0.271 | 0.60 | Si8 | 1.81 |
| O36 | 0.87 | 0.350 0.683 0.900 | 0.60 | Si7 | 1.90 |
| O18 | 0.87 | 0.367 0.183 0.900 | 0.61 | Si1 | 1.94 |
| O34 | 0.87 | 0.417 0.167 0.071 | 0.63 | Si9 | 1.90 |
| O15 | 0.87 | 0.583 0.850 0.943 | 0.63 | Si3 | 1.94 |

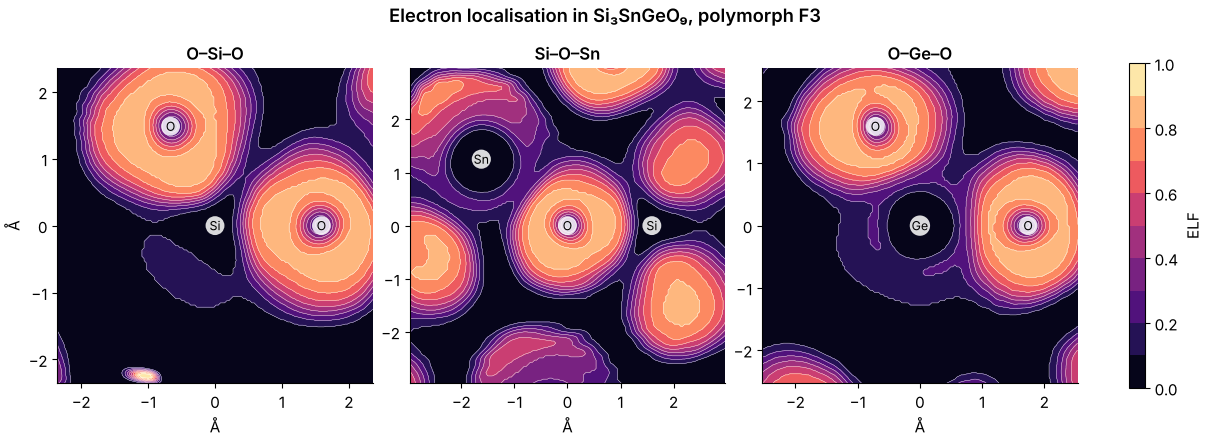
Ordering F3-24 (P1). The electron localisation function of the valence electrons in planes through O–Si–O, Si–O–Sn and O–Ge–O. Atoms within 0.35 Å of a plane are labelled, and values inside their cores mean nothing. Any specks or ragged edges where the density is low are numerical noise.

VASP averages an electron's electrostatic energy in the smooth density over a small sphere round each nucleus. Between atoms of one element, a lower energy tends to bind the core electrons more tightly. It isn't a core level, which also feels exchange and correlation, and the true shape of the atom's own shells inside its sphere. So calculated core levels can split by more or less. These are VASP's values in eV, with the atoms in order of atomic number.

```
 average (electrostatic) potential at core
       1-122.2091       2-121.9914       3-121.7763       4-121.9269       5-121.9992
       6-122.0618       7-122.1232       8-122.0752       9-121.8564      10-121.8830
      11-122.0066      12-121.8305      13-122.0471      14-122.1615      15-121.6503
      16-121.8109      17-120.7872      18-120.8484      19-122.1322      20-122.0558
      21-121.7674      22-121.9448      23-122.0196      24-122.0840      25-122.1513
      26-121.9975      27-121.8663      28-121.9330      29-122.0032      30-121.8591
      31-122.0789      32-122.1268      33-121.8680      34-121.6740      35-120.8066
      36-120.7957      37 -89.6550      38 -89.5538      39 -90.0373      40 -89.9352
      41 -90.0705      42 -90.0204      43 -89.6146      44 -89.5647      45 -89.9415
      46 -90.0185      47 -89.9926      48 -90.0063      49 -37.6785      50 -37.7456
      51 -37.7900      52 -37.7758      53 -82.7881      54 -82.8208      55 -82.8585
      56 -82.8368
```

| Site | Energy at the core (eV) | Below the element's mean (eV) | Madelung potential of the Bader charges (V) | Of the nominal charges (V) |
| --- | --- | --- | --- | --- |
| Si1 | -89.655 | -0.21 | -38.24 | -47.65 |
| Si2 | -89.554 | -0.31 | -37.66 | -47.37 |
| Si3 | -90.037 | +0.17 | -38.49 | -48.22 |
| Si4 | -89.935 | +0.07 | -38.03 | -47.11 |
| Si5 | -90.070 | +0.20 | -37.88 | -46.84 |
| Si6 | -90.020 | +0.15 | -37.98 | -47.15 |
| Si7 | -89.615 | -0.25 | -38.32 | -47.74 |
| Si8 | -89.565 | -0.30 | -37.63 | -47.25 |
| Si9 | -89.942 | +0.07 | -37.97 | -48.13 |
| Si10 | -90.019 | +0.15 | -38.48 | -47.34 |
| Si11 | -89.993 | +0.13 | -37.43 | -46.61 |
| Si12 | -90.006 | +0.14 | -38.02 | -47.25 |
| Sn1 | -82.788 | -0.04 | -16.53 | -22.74 |
| Sn2 | -82.821 | -0.01 | -16.01 | -22.12 |
| Sn3 | -82.859 | +0.03 | -16.41 | -22.58 |
| Sn4 | -82.837 | +0.01 | -15.88 | -22.02 |
| Ge1 | -37.678 | -0.07 | -28.63 | -43.97 |
| Ge2 | -37.746 | 0.00 | -28.64 | -43.06 |
| Ge3 | -37.790 | +0.04 | -29.19 | -44.00 |
| Ge4 | -37.776 | +0.03 | -28.52 | -42.84 |
| O1 | -122.209 | +0.37 | +17.56 | +28.86 |
| O2 | -121.991 | +0.15 | +25.64 | +31.02 |
| O3 | -121.776 | -0.06 | +25.57 | +31.15 |
| O4 | -121.927 | +0.09 | +26.28 | +31.81 |
| O5 | -121.999 | +0.16 | +25.69 | +31.48 |
| O6 | -122.062 | +0.22 | +21.57 | +30.38 |
| O7 | -122.123 | +0.28 | +25.65 | +31.10 |
| O8 | -122.075 | +0.24 | +17.47 | +29.31 |
| O9 | -121.856 | +0.02 | +21.26 | +29.96 |
| O10 | -121.883 | +0.04 | +26.02 | +31.77 |
| O11 | -122.007 | +0.17 | +25.91 | +31.55 |
| O12 | -121.831 | -0.01 | +25.86 | +31.45 |
| O13 | -122.047 | +0.21 | +21.52 | +29.98 |
| O14 | -122.162 | +0.32 | +25.59 | +31.07 |
| O15 | -121.650 | -0.19 | +18.01 | +22.71 |
| O16 | -121.811 | -0.03 | +13.79 | +21.89 |
| O17 | -120.787 | -1.05 | +18.98 | +24.32 |
| O18 | -120.848 | -0.99 | +19.30 | +24.34 |
| O19 | -122.132 | +0.29 | +21.41 | +29.79 |
| O20 | -122.056 | +0.22 | +21.74 | +30.37 |
| O21 | -121.767 | -0.07 | +25.50 | +31.07 |
| O22 | -121.945 | +0.11 | +26.25 | +31.90 |
| O23 | -122.020 | +0.18 | +25.65 | +31.45 |
| O24 | -122.084 | +0.24 | +21.54 | +30.45 |
| O25 | -122.151 | +0.31 | +21.77 | +30.13 |
| O26 | -121.998 | +0.16 | +21.63 | +30.21 |
| O27 | -121.866 | +0.03 | +21.40 | +30.05 |
| O28 | -121.933 | +0.09 | +25.90 | +31.71 |
| O29 | -122.003 | +0.16 | +26.00 | +31.49 |
| O30 | -121.859 | +0.02 | +25.71 | +31.24 |
| O31 | -122.079 | +0.24 | +25.42 | +30.82 |
| O32 | -122.127 | +0.29 | +21.83 | +30.27 |
| O33 | -121.868 | +0.03 | +14.02 | +22.03 |
| O34 | -121.674 | -0.17 | +18.08 | +22.80 |
| O35 | -120.807 | -1.03 | +19.07 | +24.45 |
| O36 | -120.796 | -1.04 | +19.26 | +24.27 |

The Madelung potentials are Ewald sums over point charges at the other nuclei. A higher one binds electrons more tightly, but it leaves out the atom's own charge and the shapes of its neighbours, so it need not follow small shifts. Their energy, E = ½ Σ qV, is -27.72 eV per atom with the Bader charges and -46.84 with the nominal ones.

### Means over the orderings

The weights are scaled to add to one: 0.740 and 0.260. The spread is the weighted standard deviation.

| Element | Bader charge (e) | Spread between orderings (e) | Volume (Å³) |
| --- | --- | --- | --- |
| Si | +3.246 | 0.001 | 2.94 |
| Sn | +1.474 | 0.000 | 29.33 |
| Ge | +2.509 | 0.007 | 8.01 |
| O | -1.525 | 0.000 | 18.21 |

| Pair | Distance (Å) | Least density (e/Å³) | Orderings that have it |
| --- | --- | --- | --- |
| Ge–O | 1.747 | 1.083 | F3-83 (P1) and F3-24 (P1) |
| Si–O | 1.620 | 1.072 | F3-83 (P1) and F3-24 (P1) |
| Sn–O | 2.163 | 0.527 | F3-83 (P1) and F3-24 (P1) |

## Thermal expansion and heat capacity of polymorph F3

The phonons here are calculated in the learned interatomic potential that was used for the structure search.

A harmonic crystal doesn't expand. A real one does because its frequencies change with strain, so that straining it can lower the phonons' free energy at the cost of some elastic energy. Two routes are taken. The first expands to first order about the static structure, which gives every direction. The second finds the least of the free energy over several volumes, which also gives the bulk modulus against temperature, but it keeps the static shape of the cell at each volume. Neither includes the change of frequency that the phonons' own amplitudes bring.

Polymorph F3 is an ensemble of orderings. The values are for ordering F3-83 (P1, 56 atoms), ordering F3-24 (P1, 56 atoms) and ordering F3-1 (P1, 28 atoms), which stand for 68%, 24% and 7% of its weight at 300 K, each for itself and for any uncalculated orderings that are assigned to it. Its values are their averages with those weights, scaled to add up to one, at every temperature, and a spread is their weighted standard deviation. Each is a periodic ordering, so disorder within a crystal isn't included.

### Ordering F3-83

The ordering (P1, 56 atoms) was taken from DFT and relaxed again in the learned potential, since phonons need a structure at rest in the forces that are used. Its volume went from 14.984 to 15.248 Å³ per atom, a change of 1.8%, and the furthest that an atom moved within the cell was 0.215 Å. The conventional cell is then a = 9.655, b = 9.843 and c = 11.285 Å, with α = 70.4°, β = 68.4° and γ = 60.8°.

The force constants come from moving each of the 56 atoms of the primitive cell by ±0.02 Å along three axes, in a supercell of 2800 atoms whose shortest repeat is 36.9 Å. On a mesh of 8×8×6 wave vectors, which avoids Γ, the frequencies reach 37.08 THz and average 14.94 THz. The lowest is 0.21 THz, so none is imaginary.

The mesh's modes are spread as follows, per atom of the crystal. Each mode is divided among the elements by their shares of its kinetic energy.

| Frequency (THz) | All | O | Si | Ge | Sn |
| --- | --- | --- | --- | --- | --- |
| 0.00 to 1.24 | 0.0391 | 0.0144 | 0.0055 | 0.0055 | 0.0136 |
| 1.24 to 2.47 | 0.2084 | 0.0852 | 0.0234 | 0.0299 | 0.0700 |
| 2.47 to 3.71 | 0.2066 | 0.1070 | 0.0246 | 0.0214 | 0.0535 |
| 3.71 to 4.94 | 0.1415 | 0.0754 | 0.0216 | 0.0144 | 0.0302 |
| 4.94 to 6.18 | 0.1576 | 0.0892 | 0.0204 | 0.0241 | 0.0238 |
| 6.18 to 7.42 | 0.1513 | 0.1074 | 0.0199 | 0.0171 | 0.0069 |
| 7.42 to 8.65 | 0.1346 | 0.1012 | 0.0162 | 0.0145 | 0.0027 |
| 8.65 to 9.89 | 0.1654 | 0.1258 | 0.0216 | 0.0157 | 0.0022 |
| 9.89 to 11.12 | 0.1405 | 0.1088 | 0.0226 | 0.0076 | 0.0014 |
| 11.12 to 12.36 | 0.1875 | 0.1495 | 0.0267 | 0.0084 | 0.0028 |
| 12.36 to 13.60 | 0.1654 | 0.1283 | 0.0293 | 0.0055 | 0.0022 |
| 13.60 to 14.83 | 0.1310 | 0.0937 | 0.0300 | 0.0047 | 0.0027 |
| 14.83 to 16.07 | 0.0622 | 0.0445 | 0.0130 | 0.0037 | 0.0010 |
| 16.07 to 17.30 | 0.0717 | 0.0465 | 0.0193 | 0.0056 | 0.0004 |
| 17.30 to 18.54 | 0.0373 | 0.0223 | 0.0116 | 0.0033 | 0.0001 |
| 18.54 to 19.78 | 0.0459 | 0.0245 | 0.0172 | 0.0042 | 0.0001 |
| 19.78 to 21.01 | 0.0969 | 0.0488 | 0.0374 | 0.0106 | 0.0001 |
| 21.01 to 22.25 | 0.0525 | 0.0211 | 0.0279 | 0.0034 | 0.0000 |
| 22.25 to 23.48 | 0.0544 | 0.0175 | 0.0352 | 0.0017 | 0.0000 |
| 23.48 to 24.72 | 0.1020 | 0.0265 | 0.0742 | 0.0013 | 0.0000 |
| 24.72 to 25.96 | 0.0411 | 0.0276 | 0.0090 | 0.0044 | 0.0001 |
| 25.96 to 27.19 | 0.0323 | 0.0271 | 0.0020 | 0.0031 | 0.0001 |
| 27.19 to 28.43 | 0.0392 | 0.0258 | 0.0128 | 0.0005 | 0.0000 |
| 28.43 to 29.66 | 0.0393 | 0.0268 | 0.0122 | 0.0003 | 0.0000 |
| 29.66 to 30.90 | 0.1184 | 0.0888 | 0.0277 | 0.0019 | 0.0000 |
| 30.90 to 32.14 | 0.0544 | 0.0409 | 0.0132 | 0.0003 | 0.0000 |
| 32.14 to 33.37 | 0.1233 | 0.0956 | 0.0274 | 0.0003 | 0.0000 |
| 33.37 to 34.61 | 0.0718 | 0.0565 | 0.0149 | 0.0004 | 0.0000 |
| 34.61 to 35.84 | 0.1008 | 0.0803 | 0.0202 | 0.0003 | 0.0000 |
| 35.84 to 37.08 | 0.0276 | 0.0216 | 0.0059 | 0.0000 | 0.0000 |

#### Heat capacity and entropy

With x = hν/kT, a mode adds k·x²eˣ/(eˣ − 1)² to the heat capacity, k[x/(eˣ − 1) − ln(1 − e⁻ˣ)] to the entropy, and hν/2 + kT ln(1 − e⁻ˣ) to the free energy. These are averaged over the mesh, and given per atom. The mean square frequency is 333.97 THz², which corresponds to a Debye temperature of (h/k)·√(5⟨ν²⟩/3) = 1132 K.

| T (K) | Free energy (meV) | Energy (meV) | Entropy (k) | Cv (k) | Cv (J/(g K)) |
| --- | --- | --- | --- | --- | --- |
| 0 | 92.68 | 92.68 | 0.0000 | 0.0000 | 0.0000 |
| 30 | 92.62 | 92.84 | 0.0853 | 0.1855 | 0.0515 |
| 40 | 92.52 | 93.04 | 0.1524 | 0.2848 | 0.0790 |
| 50 | 92.36 | 93.33 | 0.2262 | 0.3801 | 0.1054 |
| 75 | 91.66 | 94.39 | 0.4233 | 0.6048 | 0.1678 |
| 100 | 90.53 | 95.93 | 0.6265 | 0.8159 | 0.2264 |
| 125 | 88.96 | 97.90 | 0.8299 | 1.0107 | 0.2804 |
| 150 | 86.95 | 100.27 | 1.0300 | 1.1865 | 0.3292 |
| 200 | 81.68 | 106.05 | 1.4138 | 1.4857 | 0.4122 |
| 250 | 74.81 | 112.99 | 1.7724 | 1.7296 | 0.4798 |
| 300 | 66.44 | 120.89 | 2.1061 | 1.9307 | 0.5356 |
| 350 | 56.69 | 129.58 | 2.4166 | 2.0965 | 0.5816 |
| 400 | 45.65 | 138.92 | 2.7058 | 2.2326 | 0.6194 |
| 450 | 33.40 | 148.78 | 2.9754 | 2.3442 | 0.6503 |
| 500 | 20.04 | 159.09 | 3.2273 | 2.4357 | 0.6757 |
| 600 | −9.79 | 180.71 | 3.6843 | 2.5734 | 0.7139 |
| 700 | −43.31 | 203.32 | 4.0886 | 2.6689 | 0.7404 |
| 800 | −80.13 | 226.63 | 4.4497 | 2.7369 | 0.7593 |
| 900 | −119.90 | 250.44 | 4.7751 | 2.7865 | 0.7730 |
| 1000 | −162.34 | 274.62 | 5.0707 | 2.8237 | 0.7834 |

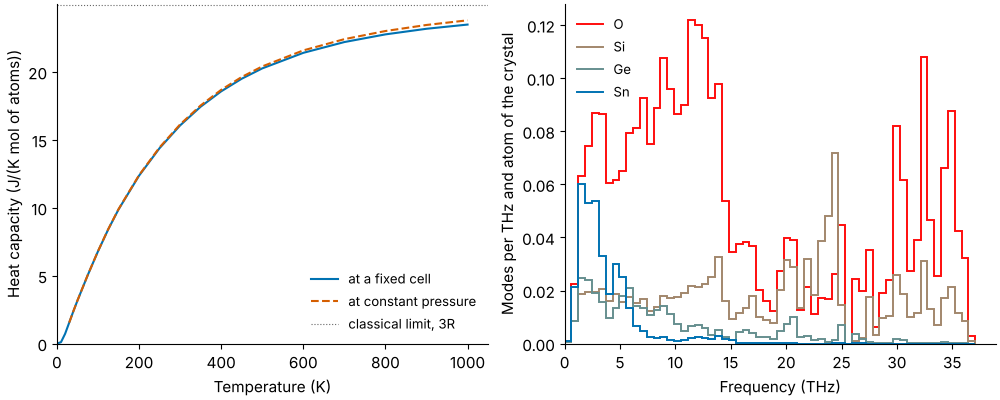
The lattice's heat capacity in ordering F3-83 (left), and the density of the phonons from which it comes, divided among the elements by their shares of each mode's kinetic energy (right).

#### Stiffness

The cell was strained by ±0.6% in each of the six Voigt directions, with shears as engineering strains, and its atoms were relaxed each time. x, y and z are the Cartesian axes in which the conventional cell's unit vectors are a = (1.000, 0.002, 0.005), b = (0.487, 0.873, 0.006), c = (0.363, 0.175, 0.915). Stresses are in GPa, and positive in tension.

| Strain | xx | yy | zz | yz | xz | xy | Energy (meV/atom) | Largest shift (Å) |
| --- | --- | --- | --- | --- | --- | --- | --- | --- |
| +xx | 0.504 | −0.045 | 0.056 | −0.075 | 0.000 | −0.015 | 0.149 | 0.023 |
| −xx | −0.503 | 0.045 | −0.059 | 0.078 | 0.003 | 0.017 | 0.149 | 0.022 |
| +yy | −0.045 | 0.382 | −0.010 | 0.016 | −0.035 | 0.008 | 0.114 | 0.041 |
| −yy | 0.045 | −0.382 | 0.009 | −0.015 | 0.038 | −0.008 | 0.114 | 0.041 |
| +zz | 0.054 | −0.013 | 0.414 | 0.030 | −0.018 | 0.033 | 0.124 | 0.046 |
| −zz | −0.061 | 0.007 | −0.427 | −0.034 | 0.011 | −0.029 | 0.126 | 0.039 |
| +yz | −0.076 | 0.014 | 0.030 | 0.097 | −0.019 | 0.009 | 0.033 | 0.034 |
| −yz | 0.077 | −0.016 | −0.036 | −0.101 | 0.017 | −0.008 | 0.034 | 0.031 |
| +xz | −0.001 | −0.037 | −0.014 | −0.018 | 0.150 | −0.039 | 0.048 | 0.026 |
| −xz | 0.002 | 0.037 | 0.013 | 0.018 | −0.151 | 0.040 | 0.048 | 0.026 |
| +xy | −0.016 | 0.008 | 0.031 | 0.009 | −0.040 | 0.187 | 0.058 | 0.015 |
| −xy | 0.016 | −0.008 | −0.031 | −0.008 | 0.039 | −0.185 | 0.058 | 0.015 |

Each column of the stiffness is the difference between two such stresses over 0.012. So C₁₁ = (0.504 − (−0.503))/0.012 = 83.9 GPa. Making the matrix symmetric and giving it the relaxed structure's symmetry changes no entry by more than 0.1 GPa.

| C (GPa) | xx | yy | zz | yz | xz | xy |
| --- | --- | --- | --- | --- | --- | --- |
| xx | 83.9 | −7.6 | 9.6 | −12.7 | −0.3 | −2.7 |
| yy | −7.6 | 63.7 | −1.6 | 2.6 | −6.1 | 1.4 |
| zz | 9.6 | −1.6 | 70.1 | 5.4 | −2.4 | 5.1 |
| yz | −12.7 | 2.6 | 5.4 | 16.5 | −3.0 | 1.4 |
| xz | −0.3 | −6.1 | −2.4 | −3.0 | 25.1 | −6.6 |
| xy | −2.7 | 1.4 | 5.1 | 1.4 | −6.6 | 30.9 |

Its least eigenvalue is 12.6 GPa, so it resists every strain. Its inverse is the compliance S, and one over the sum of S's upper left nine entries is the static bulk modulus under even pressure, 23.0 GPa.

#### Grüneisen parameters

The force constants were calculated again in each of the twelve strained cells. A mode with eigenvector e and angular frequency ω then has γᵢ = −⟨e|∂D/∂εᵢ|e⟩/(2ω²) = −∂ln ω/∂εᵢ, where D is the dynamical matrix, and its volume parameter is the mean of γ along x, y and z. The optical modes at Γ are these. Modes within 0.005 THz share their mean. No separate long-range electric term is added to the phonons, so the splitting of longitudinal from transverse optical modes is missing at Γ and rough near it.

| Mode | THz | Mostly | γ xx | γ yy | γ zz | γ volume |
| --- | --- | --- | --- | --- | --- | --- |
| 4 | 1.00 | O 44% | 1.41 | 3.50 | 2.61 | 2.51 |
| 5 | 1.05 | O 59% | 0.09 | 2.47 | 4.95 | 2.50 |
| 6 | 1.18 | O 41% | −1.93 | 1.54 | −0.46 | −0.29 |
| 7 | 1.35 | O 55% | 1.59 | 2.43 | 1.92 | 1.98 |
| 8 | 1.37 | O 50% | 2.34 | 3.58 | 1.72 | 2.55 |
| 9 | 1.64 | O 41% | 1.55 | 0.72 | 0.23 | 0.83 |
| 10 | 1.72 | O 49% | 0.62 | 0.02 | −1.05 | −0.13 |
| 11 | 1.83 | O 52% | 0.49 | 1.61 | −1.37 | 0.24 |
| 12 | 1.90 | O 44% | 1.80 | 2.27 | 2.54 | 2.21 |
| 13 | 1.99 | O 46% | 1.51 | 1.71 | 0.60 | 1.27 |
| 14 | 2.15 | Sn 49% | 1.67 | 1.05 | 1.36 | 1.36 |
| 15 | 2.38 | O 45% | 0.78 | 1.53 | 1.44 | 1.25 |
| 16 | 2.53 | O 43% | 0.65 | 1.09 | 0.78 | 0.84 |
| 17 | 2.58 | O 46% | 0.85 | 1.29 | 1.74 | 1.30 |
| 18 | 2.60 | Sn 59% | 0.46 | 1.20 | 1.09 | 0.92 |
| 19 | 2.70 | O 56% | 0.64 | 1.85 | −0.55 | 0.64 |
| 20 | 2.78 | O 51% | 0.34 | 1.59 | 0.44 | 0.79 |
| 21 | 2.96 | O 68% | −0.09 | 1.27 | 0.07 | 0.42 |
| 22 | 3.02 | O 46% | 0.45 | 1.52 | 1.00 | 0.99 |
| 23 | 3.12 | O 53% | 0.72 | 1.01 | −0.31 | 0.47 |
| 24 | 3.14 | O 45% | 0.42 | 0.65 | 0.39 | 0.49 |
| 25 | 3.25 | O 64% | −0.45 | 1.42 | −0.61 | 0.12 |
| 26 | 3.49 | O 63% | −0.16 | 1.29 | −0.45 | 0.23 |
| 27 | 3.66 | O 42% | 0.42 | 0.84 | 0.21 | 0.49 |
| 28 | 3.89 | O 51% | 1.25 | 1.60 | 1.05 | 1.30 |
| 29 | 4.24 | O 41% | 0.07 | 0.01 | −0.44 | −0.12 |
| 30 | 4.45 | O 59% | −0.13 | 0.10 | 0.20 | 0.06 |
| 31 | 4.63 | Sn 51% | 0.31 | 0.36 | 0.36 | 0.34 |
| 32 | 4.74 | Sn 51% | 0.54 | 0.30 | 0.54 | 0.46 |
| 33 | 4.86 | O 52% | 0.42 | 1.14 | 0.55 | 0.70 |
| 34 | 5.08 | O 53% | 0.35 | 0.46 | 0.27 | 0.36 |
| 35 | 5.40 | O 58% | −0.05 | 0.04 | −0.14 | −0.05 |
| 36 | 5.52 | O 59% | 0.65 | 0.44 | 0.01 | 0.37 |
| 37 | 5.59 | O 51% | 0.24 | 0.53 | 0.43 | 0.40 |
| 38 | 5.67 | O 63% | 0.25 | 0.17 | 0.29 | 0.24 |
| 39 | 5.83 | O 59% | 0.10 | 0.10 | −0.09 | 0.04 |
| 40 | 5.89 | O 53% | 0.08 | 0.17 | 0.12 | 0.12 |
| 41 | 5.98 | O 63% | 0.64 | 0.66 | 0.32 | 0.54 |
| 42 | 6.23 | O 79% | −0.23 | 0.09 | −0.59 | −0.25 |
| 43 | 6.41 | O 68% | 1.21 | 1.09 | 0.21 | 0.83 |
| 44 | 6.76 | O 69% | 0.44 | −0.12 | 0.14 | 0.15 |
| 45 | 6.90 | O 75% | −0.01 | −0.24 | 0.18 | −0.02 |
| 46 | 6.92 | O 73% | −0.13 | −0.33 | 0.03 | −0.14 |
| 47 | 7.14 | O 77% | −0.07 | −0.08 | −0.05 | −0.07 |
| 48 | 7.18 | O 68% | −0.02 | −0.27 | −0.15 | −0.15 |
| 49 | 7.34 | O 62% | −0.09 | 0.10 | 0.17 | 0.06 |
| 50 | 7.40 | O 75% | 0.00 | 0.10 | −0.02 | 0.03 |
| 51 | 7.53 | O 74% | −0.02 | −0.04 | 0.08 | 0.00 |
| 52 | 7.71 | O 65% | 0.22 | 0.08 | −0.03 | 0.09 |
| 53 | 7.86 | O 72% | 0.33 | 0.05 | −0.02 | 0.12 |
| 54 | 8.06 | O 68% | −0.14 | −0.17 | −0.03 | −0.12 |
| 55 | 8.24 | O 85% | −0.19 | −0.12 | 0.23 | −0.02 |
| 56 | 8.34 | O 77% | 0.00 | 0.27 | 0.15 | 0.14 |
| 57 | 8.38 | O 78% | 0.02 | −0.04 | 0.10 | 0.02 |
| 58 | 8.57 | O 75% | −0.04 | 0.16 | −0.02 | 0.03 |
| 59 | 8.65 | O 79% | −0.08 | 0.21 | 0.03 | 0.05 |
| 60 | 8.71 | O 78% | 0.10 | −0.09 | 0.04 | 0.02 |
| 61 | 8.97 | O 76% | 0.09 | 0.17 | −0.04 | 0.07 |
| 62 | 9.02 | O 77% | 0.18 | 0.14 | −0.21 | 0.04 |
| 63 | 9.25 | O 78% | 0.24 | −0.13 | −0.14 | −0.01 |
| 64 | 9.29 | O 62% | 0.22 | −0.03 | −0.07 | 0.04 |
| 65 | 9.42 | O 67% | −0.02 | 0.18 | 0.02 | 0.06 |
| 66 | 9.55 | O 78% | 0.16 | −0.08 | 0.17 | 0.08 |
| 67 | 9.79 | O 84% | −0.23 | −0.11 | 0.58 | 0.08 |
| 68 | 9.82 | O 72% | 0.00 | 0.21 | 0.23 | 0.14 |
| 69 | 9.87 | O 79% | 0.22 | 0.16 | 0.16 | 0.18 |
| 70 | 10.08 | O 74% | 0.22 | 0.17 | 0.05 | 0.15 |
| 71 | 10.16 | O 72% | 0.31 | 0.23 | 0.08 | 0.21 |
| 72 | 10.47 | O 81% | 0.13 | 0.13 | 0.26 | 0.17 |
| 73 | 10.56 | O 67% | 0.30 | 0.59 | 0.00 | 0.30 |
| 74 | 10.78 | O 76% | 0.15 | 0.65 | 0.48 | 0.43 |
| 75 | 10.95 | O 82% | 0.25 | 0.34 | 0.17 | 0.25 |
| 76 | 11.11 | O 83% | 0.65 | 0.57 | 0.22 | 0.48 |
| 77 | 11.20 | O 79% | 0.19 | 0.47 | 0.21 | 0.29 |
| 78 | 11.32 | O 86% | 0.36 | 0.05 | −0.14 | 0.09 |
| 79 | 11.42 | O 82% | 0.54 | 0.17 | 0.07 | 0.26 |
| 80 | 11.60 | O 83% | 0.53 | 0.41 | 0.41 | 0.45 |
| 81 | 11.64 | O 80% | 0.36 | 0.24 | 0.21 | 0.27 |
| 82 | 11.87 | O 81% | 0.23 | 0.18 | 0.50 | 0.30 |
| 83 | 11.90 | O 71% | 0.20 | 0.11 | 0.14 | 0.15 |
| 84 | 12.09 | O 81% | 0.41 | 0.25 | 0.15 | 0.27 |
| 85 | 12.20 | O 78% | 0.28 | 0.08 | 0.19 | 0.18 |
| 86 | 12.32 | O 80% | 0.40 | 0.19 | 0.23 | 0.27 |
| 87 | 12.36 | O 83% | 0.38 | 0.11 | 0.01 | 0.16 |
| 88 | 12.48 | O 78% | 0.42 | 0.25 | 0.09 | 0.25 |
| 89 | 12.65 | O 81% | 0.45 | 0.49 | 0.27 | 0.40 |
| 90 | 12.82 | O 79% | 0.49 | 0.59 | 0.16 | 0.41 |
| 91 | 12.88 | O 82% | 0.34 | 0.37 | 0.16 | 0.29 |
| 92 | 13.07 | O 71% | 0.31 | 0.23 | 0.16 | 0.23 |
| 93 | 13.21 | O 68% | 0.40 | 0.10 | −0.03 | 0.16 |
| 94 | 13.29 | O 84% | 0.46 | 0.33 | 0.19 | 0.33 |
| 95 | 13.43 | O 72% | 0.15 | 0.45 | 0.21 | 0.27 |
| 96 | 13.54 | O 73% | 0.47 | 0.54 | 0.42 | 0.48 |
| 97 | 13.85 | O 73% | 0.46 | 0.27 | 0.07 | 0.26 |
| 98 | 13.88 | O 69% | 0.20 | 0.18 | 0.06 | 0.14 |
| 99 | 14.00 | O 75% | 0.30 | 0.48 | 0.25 | 0.34 |
| 100 | 14.13 | O 67% | 0.38 | 0.32 | 0.27 | 0.32 |
| 101 | 14.25 | O 75% | 0.47 | 0.69 | 0.45 | 0.54 |
| 102 | 14.50 | O 75% | 0.22 | 0.27 | 0.11 | 0.20 |
| 103 | 14.57 | O 73% | 0.23 | 0.02 | 0.13 | 0.13 |
| 104 | 14.85 | O 76% | 0.15 | 0.06 | −0.04 | 0.06 |
| 105 | 15.34 | O 70% | 0.53 | 0.88 | 0.40 | 0.60 |
| 106 | 15.76 | O 69% | 0.68 | 0.60 | 0.17 | 0.49 |
| 107 | 16.19 | O 69% | 0.48 | 0.69 | 0.26 | 0.48 |
| 108 | 16.37 | O 61% | 0.55 | 0.59 | 0.49 | 0.54 |
| 109 | 16.93 | O 68% | 0.42 | 0.37 | 0.25 | 0.35 |
| 110 | 17.14 | O 58% | 0.58 | 0.62 | 0.32 | 0.51 |
| 111 | 17.84 | O 61% | 0.65 | 0.64 | 0.06 | 0.45 |
| 112 | 18.12 | O 57% | 0.39 | 0.70 | 0.16 | 0.41 |
| 113 | 19.10 | O 52% | 0.59 | 0.56 | 0.10 | 0.42 |
| 114 | 19.52 | O 54% | 0.48 | 0.52 | 0.06 | 0.35 |
| 115 | 19.67 | O 50% | 0.43 | 0.44 | 0.34 | 0.40 |
| 116 | 19.94 | O 49% | 0.64 | 0.54 | 0.22 | 0.47 |
| 117 | 20.16 | O 50% | 0.77 | 0.47 | 0.18 | 0.47 |
| 118 | 20.49 | O 52% | 0.62 | 0.55 | 0.07 | 0.41 |
| 119 | 20.63 | O 53% | 0.50 | 0.44 | 0.12 | 0.35 |
| 120 | 20.94 | O 49% | 0.38 | 0.34 | 0.06 | 0.26 |
| 121 | 21.41 | O 46% | 0.30 | 0.39 | 0.08 | 0.26 |
| 122 | 21.77 | Si 54% | 0.42 | 0.33 | 0.23 | 0.33 |
| 123 | 22.14 | Si 63% | 0.34 | 0.33 | 0.12 | 0.26 |
| 124 | 22.55 | Si 59% | 0.39 | 0.39 | 0.15 | 0.31 |
| 125 | 23.09 | Si 65% | 0.42 | 0.29 | 0.13 | 0.28 |
| 126 | 23.35 | Si 70% | 0.36 | 0.42 | 0.21 | 0.33 |
| 127 | 23.58 | Si 73% | 0.41 | 0.25 | 0.16 | 0.28 |
| 128 | 23.73 | Si 81% | 0.23 | 0.36 | 0.39 | 0.33 |
| 129 | 24.07 | Si 74% | 0.27 | 0.32 | 0.21 | 0.27 |
| 130 | 24.20 | Si 79% | 0.35 | 0.35 | 0.04 | 0.25 |
| 131 | 24.44 | Si 74% | 0.37 | 0.33 | 0.13 | 0.28 |
| 132 | 24.63 | Si 70% | 0.46 | 0.28 | 0.24 | 0.33 |
| 133 | 24.75 | O 74% | 0.28 | −0.25 | 0.38 | 0.14 |
| 134 | 25.12 | O 78% | 0.25 | −0.21 | 0.39 | 0.15 |
| 135 | 25.98 | O 84% | 0.08 | −0.28 | 0.33 | 0.04 |
| 136 | 27.16 | O 86% | 0.03 | −0.34 | 0.27 | −0.01 |
| 137 | 27.51 | O 66% | 0.41 | 0.09 | 0.81 | 0.44 |
| 138 | 27.65 | O 61% | 0.40 | 0.14 | 0.85 | 0.47 |
| 139 | 28.60 | O 66% | 0.39 | 0.07 | 0.87 | 0.44 |
| 140 | 29.10 | O 69% | 0.25 | 0.01 | 0.76 | 0.34 |
| 141 | 29.64 | O 77% | −0.20 | −0.06 | 0.05 | −0.07 |
| 142 | 29.74 | O 73% | 0.06 | −0.02 | 0.10 | 0.05 |
| 143 | 29.94 | O 74% | 0.07 | −0.13 | 0.14 | 0.03 |
| 144 | 30.12 | O 75% | −0.09 | −0.11 | 0.07 | −0.04 |
| 145 | 30.27 | O 74% | −0.04 | −0.11 | 0.02 | −0.04 |
| 146 | 30.65 | O 77% | 0.09 | −0.15 | 0.23 | 0.06 |
| 147 | 30.76 | O 77% | −0.18 | −0.09 | −0.02 | −0.10 |
| 148 | 30.98 | O 71% | 0.26 | −0.15 | 0.29 | 0.13 |
| 149 | 31.48 | O 76% | 0.17 | −0.07 | −0.09 | 0.00 |
| 150 | 31.79 | O 80% | −0.10 | −0.20 | 0.03 | −0.09 |
| 151 | 32.33 | O 77% | 0.04 | −0.07 | −0.24 | −0.09 |
| 152 | 32.42 | O 77% | −0.03 | −0.12 | −0.02 | −0.06 |
| 153 | 32.47 | O 77% | 0.00 | −0.11 | −0.04 | −0.05 |
| 154 | 32.53 | O 76% | 0.05 | −0.13 | 0.01 | −0.03 |
| 155 | 32.58 | O 78% | −0.02 | −0.08 | −0.01 | −0.03 |
| 156 | 32.85 | O 76% | −0.09 | −0.25 | 0.00 | −0.11 |
| 157 | 33.03 | O 76% | −0.19 | −0.16 | 0.04 | −0.10 |
| 158 | 33.48 | O 79% | 0.11 | −0.16 | −0.05 | −0.03 |
| 159 | 33.86 | O 78% | −0.01 | −0.11 | −0.02 | −0.05 |
| 160 | 34.26 | O 79% | 0.04 | −0.16 | −0.16 | −0.09 |
| 161 | 34.57 | O 79% | −0.11 | −0.12 | −0.09 | −0.11 |
| 162 | 34.77 | O 81% | −0.15 | −0.14 | −0.17 | −0.15 |
| 163 | 34.81 | O 82% | −0.13 | −0.09 | −0.28 | −0.17 |
| 164 | 34.91 | O 79% | 0.00 | −0.17 | −0.17 | −0.11 |
| 165 | 35.11 | O 81% | 0.01 | −0.13 | −0.02 | −0.04 |
| 166 | 35.30 | O 80% | −0.06 | −0.15 | −0.03 | −0.08 |
| 167 | 35.66 | O 80% | 0.07 | −0.14 | 0.25 | 0.06 |
| 168 | 36.05 | O 81% | −0.01 | −0.13 | 0.14 | 0.00 |

Over the whole mesh, with the branches numbered by frequency at each wave vector:

| Branch | Range (THz) | Mean γ | Its standard deviation | Heat capacity at 300 K (k) | Mostly |
| --- | --- | --- | --- | --- | --- |
| 1 | 0.21 to 1.34 | 0.89 | 0.85 | 0.998 | O 37% |
| 2 | 0.26 to 1.42 | 0.94 | 0.57 | 0.997 | Sn 39% |
| 3 | 0.38 to 1.52 | 1.03 | 0.59 | 0.997 | Sn 39% |
| 4 | 0.95 to 1.61 | 0.82 | 0.60 | 0.996 | O 37% |
| 5 | 1.09 to 1.76 | 0.70 | 0.53 | 0.995 | O 38% |
| 6 | 1.20 to 1.85 | 0.68 | 0.41 | 0.995 | Sn 37% |
| 7 | 1.39 to 1.99 | 0.71 | 0.43 | 0.994 | Sn 37% |
| 8 | 1.42 to 2.09 | 0.74 | 0.47 | 0.993 | O 40% |
| 9 | 1.48 to 2.14 | 0.72 | 0.36 | 0.992 | O 40% |
| 10 | 1.61 to 2.27 | 0.65 | 0.31 | 0.991 | O 41% |
| 11 | 1.71 to 2.41 | 0.71 | 0.30 | 0.990 | O 44% |
| 12 | 1.90 to 2.49 | 0.65 | 0.34 | 0.989 | O 46% |
| 13 | 2.02 to 2.60 | 0.68 | 0.32 | 0.988 | O 47% |
| 14 | 2.13 to 2.65 | 0.70 | 0.30 | 0.987 | O 47% |
| 15 | 2.24 to 2.78 | 0.57 | 0.25 | 0.986 | O 47% |
| 16 | 2.39 to 2.89 | 0.58 | 0.27 | 0.985 | O 48% |
| 17 | 2.44 to 3.03 | 0.56 | 0.27 | 0.984 | O 49% |
| 18 | 2.60 to 3.11 | 0.53 | 0.24 | 0.983 | O 47% |
| 19 | 2.71 to 3.21 | 0.51 | 0.23 | 0.982 | O 48% |
| 20 | 2.77 to 3.31 | 0.48 | 0.25 | 0.980 | O 53% |
| 21 | 2.85 to 3.48 | 0.48 | 0.23 | 0.979 | O 55% |
| 22 | 2.91 to 3.54 | 0.44 | 0.21 | 0.978 | O 55% |
| 23 | 3.01 to 3.64 | 0.37 | 0.21 | 0.976 | O 57% |
| 24 | 3.11 to 3.76 | 0.34 | 0.17 | 0.975 | O 56% |
| 25 | 3.27 to 3.82 | 0.27 | 0.15 | 0.973 | O 57% |
| 26 | 3.40 to 3.94 | 0.28 | 0.15 | 0.971 | O 58% |
| 27 | 3.59 to 4.09 | 0.28 | 0.14 | 0.969 | O 58% |
| 28 | 3.88 to 4.22 | 0.38 | 0.34 | 0.966 | O 56% |
| 29 | 4.00 to 4.40 | 0.13 | 0.16 | 0.963 | O 55% |
| 30 | 4.27 to 4.58 | 0.15 | 0.18 | 0.960 | O 51% |
| 31 | 4.35 to 4.75 | 0.19 | 0.21 | 0.957 | O 49% |
| 32 | 4.47 to 4.94 | 0.23 | 0.25 | 0.954 | O 49% |
| 33 | 4.60 to 5.09 | 0.24 | 0.22 | 0.951 | O 48% |
| 34 | 4.75 to 5.16 | 0.20 | 0.17 | 0.949 | O 47% |
| 35 | 4.84 to 5.45 | 0.17 | 0.16 | 0.946 | O 53% |
| 36 | 4.94 to 5.54 | 0.15 | 0.14 | 0.943 | O 53% |
| 37 | 5.09 to 5.64 | 0.18 | 0.20 | 0.941 | O 55% |
| 38 | 5.19 to 5.73 | 0.20 | 0.14 | 0.938 | O 56% |
| 39 | 5.48 to 5.84 | 0.19 | 0.13 | 0.934 | O 57% |
| 40 | 5.59 to 5.98 | 0.23 | 0.15 | 0.931 | O 59% |
| 41 | 5.67 to 6.12 | 0.19 | 0.14 | 0.928 | O 61% |
| 42 | 5.85 to 6.35 | 0.17 | 0.15 | 0.924 | O 66% |
| 43 | 6.00 to 6.65 | 0.13 | 0.16 | 0.921 | O 68% |
| 44 | 6.10 to 6.76 | 0.15 | 0.12 | 0.918 | O 70% |
| 45 | 6.31 to 6.88 | 0.15 | 0.14 | 0.914 | O 69% |
| 46 | 6.53 to 6.96 | 0.16 | 0.13 | 0.910 | O 68% |
| 47 | 6.66 to 7.10 | 0.14 | 0.15 | 0.906 | O 71% |
| 48 | 6.77 to 7.17 | 0.18 | 0.14 | 0.903 | O 71% |
| 49 | 6.80 to 7.36 | 0.24 | 0.11 | 0.899 | O 74% |
| 50 | 7.05 to 7.44 | 0.20 | 0.09 | 0.895 | O 73% |
| 51 | 7.18 to 7.63 | 0.22 | 0.12 | 0.891 | O 74% |
| 52 | 7.34 to 7.74 | 0.20 | 0.15 | 0.887 | O 74% |
| 53 | 7.55 to 7.88 | 0.16 | 0.13 | 0.881 | O 75% |
| 54 | 7.72 to 8.12 | 0.10 | 0.12 | 0.876 | O 75% |
| 55 | 7.95 to 8.25 | 0.07 | 0.08 | 0.871 | O 76% |
| 56 | 8.09 to 8.40 | 0.12 | 0.06 | 0.867 | O 76% |
| 57 | 8.26 to 8.60 | 0.12 | 0.05 | 0.861 | O 76% |
| 58 | 8.40 to 8.72 | 0.12 | 0.07 | 0.857 | O 76% |
| 59 | 8.53 to 8.80 | 0.13 | 0.07 | 0.854 | O 76% |
| 60 | 8.66 to 8.93 | 0.07 | 0.08 | 0.850 | O 76% |
| 61 | 8.79 to 9.07 | 0.03 | 0.06 | 0.846 | O 75% |
| 62 | 8.95 to 9.21 | −0.02 | 0.06 | 0.841 | O 76% |
| 63 | 9.04 to 9.30 | −0.01 | 0.07 | 0.838 | O 76% |
| 64 | 9.17 to 9.56 | 0.07 | 0.08 | 0.833 | O 75% |
| 65 | 9.34 to 9.73 | 0.13 | 0.09 | 0.828 | O 76% |
| 66 | 9.49 to 9.82 | 0.11 | 0.06 | 0.823 | O 77% |
| 67 | 9.63 to 9.90 | 0.16 | 0.08 | 0.819 | O 77% |
| 68 | 9.72 to 10.04 | 0.13 | 0.07 | 0.815 | O 77% |
| 69 | 9.90 to 10.24 | 0.07 | 0.06 | 0.809 | O 76% |
| 70 | 10.04 to 10.37 | 0.11 | 0.04 | 0.804 | O 77% |
| 71 | 10.11 to 10.51 | 0.12 | 0.07 | 0.800 | O 77% |
| 72 | 10.38 to 10.67 | 0.17 | 0.10 | 0.794 | O 78% |
| 73 | 10.56 to 10.77 | 0.30 | 0.08 | 0.788 | O 78% |
| 74 | 10.75 to 10.98 | 0.22 | 0.11 | 0.783 | O 78% |
| 75 | 10.87 to 11.11 | 0.23 | 0.07 | 0.778 | O 78% |
| 76 | 11.06 to 11.32 | 0.25 | 0.09 | 0.772 | O 79% |
| 77 | 11.17 to 11.39 | 0.29 | 0.12 | 0.768 | O 80% |
| 78 | 11.29 to 11.49 | 0.23 | 0.12 | 0.764 | O 80% |
| 79 | 11.43 to 11.68 | 0.24 | 0.10 | 0.759 | O 81% |
| 80 | 11.52 to 11.79 | 0.27 | 0.07 | 0.755 | O 80% |
| 81 | 11.61 to 11.90 | 0.28 | 0.08 | 0.752 | O 81% |
| 82 | 11.68 to 11.95 | 0.26 | 0.07 | 0.748 | O 80% |
| 83 | 11.83 to 12.09 | 0.25 | 0.06 | 0.744 | O 79% |
| 84 | 11.91 to 12.25 | 0.22 | 0.07 | 0.739 | O 79% |
| 85 | 12.09 to 12.33 | 0.23 | 0.05 | 0.734 | O 80% |
| 86 | 12.21 to 12.42 | 0.23 | 0.06 | 0.731 | O 79% |
| 87 | 12.35 to 12.56 | 0.27 | 0.06 | 0.726 | O 79% |
| 88 | 12.48 to 12.67 | 0.25 | 0.06 | 0.722 | O 79% |
| 89 | 12.57 to 12.76 | 0.34 | 0.09 | 0.718 | O 80% |
| 90 | 12.73 to 12.88 | 0.37 | 0.07 | 0.713 | O 80% |
| 91 | 12.85 to 13.03 | 0.36 | 0.06 | 0.708 | O 79% |
| 92 | 12.97 to 13.18 | 0.35 | 0.05 | 0.703 | O 77% |
| 93 | 13.13 to 13.31 | 0.41 | 0.09 | 0.698 | O 77% |
| 94 | 13.25 to 13.50 | 0.33 | 0.08 | 0.693 | O 76% |
| 95 | 13.42 to 13.65 | 0.26 | 0.08 | 0.687 | O 73% |
| 96 | 13.54 to 13.79 | 0.27 | 0.08 | 0.682 | O 73% |
| 97 | 13.62 to 13.94 | 0.26 | 0.06 | 0.677 | O 73% |
| 98 | 13.80 to 14.04 | 0.26 | 0.07 | 0.672 | O 70% |
| 99 | 13.96 to 14.15 | 0.27 | 0.05 | 0.667 | O 70% |
| 100 | 14.09 to 14.31 | 0.28 | 0.05 | 0.663 | O 68% |
| 101 | 14.25 to 14.55 | 0.24 | 0.09 | 0.655 | O 72% |
| 102 | 14.37 to 14.78 | 0.26 | 0.08 | 0.649 | O 73% |
| 103 | 14.58 to 15.01 | 0.14 | 0.04 | 0.638 | O 75% |
| 104 | 14.83 to 15.36 | 0.14 | 0.08 | 0.630 | O 74% |
| 105 | 15.37 to 15.97 | 0.50 | 0.05 | 0.605 | O 69% |
| 106 | 15.66 to 16.15 | 0.47 | 0.05 | 0.596 | O 69% |
| 107 | 16.05 to 16.40 | 0.52 | 0.05 | 0.587 | O 70% |
| 108 | 16.40 to 16.77 | 0.52 | 0.03 | 0.573 | O 64% |
| 109 | 16.69 to 16.95 | 0.41 | 0.03 | 0.565 | O 64% |
| 110 | 16.96 to 17.39 | 0.47 | 0.05 | 0.553 | O 61% |
| 111 | 17.32 to 17.92 | 0.49 | 0.04 | 0.534 | O 61% |
| 112 | 17.89 to 18.46 | 0.46 | 0.03 | 0.517 | O 58% |
| 113 | 18.76 to 19.28 | 0.35 | 0.03 | 0.486 | O 55% |
| 114 | 19.39 to 19.59 | 0.40 | 0.04 | 0.471 | O 53% |
| 115 | 19.63 to 19.86 | 0.42 | 0.03 | 0.462 | O 51% |
| 116 | 19.86 to 20.11 | 0.44 | 0.01 | 0.455 | O 49% |
| 117 | 19.99 to 20.32 | 0.40 | 0.04 | 0.448 | O 52% |
| 118 | 20.28 to 20.58 | 0.39 | 0.04 | 0.439 | O 50% |
| 119 | 20.45 to 20.72 | 0.39 | 0.04 | 0.434 | O 51% |
| 120 | 20.67 to 20.94 | 0.33 | 0.04 | 0.427 | O 50% |
| 121 | 21.19 to 21.42 | 0.28 | 0.01 | 0.411 | Si 46% |
| 122 | 21.77 to 21.94 | 0.28 | 0.03 | 0.394 | Si 54% |
| 123 | 22.10 to 22.27 | 0.29 | 0.01 | 0.383 | Si 60% |
| 124 | 22.37 to 22.58 | 0.30 | 0.01 | 0.375 | Si 60% |
| 125 | 22.98 to 23.27 | 0.28 | 0.01 | 0.356 | Si 66% |
| 126 | 23.18 to 23.55 | 0.31 | 0.01 | 0.350 | Si 69% |
| 127 | 23.46 to 23.78 | 0.31 | 0.02 | 0.341 | Si 71% |
| 128 | 23.73 to 24.00 | 0.33 | 0.02 | 0.334 | Si 75% |
| 129 | 23.97 to 24.23 | 0.27 | 0.02 | 0.328 | Si 77% |
| 130 | 24.16 to 24.38 | 0.27 | 0.02 | 0.324 | Si 77% |
| 131 | 24.34 to 24.50 | 0.29 | 0.02 | 0.319 | Si 74% |
| 132 | 24.61 to 24.81 | 0.27 | 0.04 | 0.312 | Si 58% |
| 133 | 24.74 to 24.94 | 0.19 | 0.04 | 0.308 | O 65% |
| 134 | 25.00 to 25.26 | 0.13 | 0.01 | 0.301 | O 79% |
| 135 | 25.99 to 26.30 | 0.05 | 0.01 | 0.276 | O 84% |
| 136 | 27.11 to 27.23 | −0.02 | 0.04 | 0.251 | O 85% |
| 137 | 27.41 to 27.65 | 0.47 | 0.02 | 0.243 | O 62% |
| 138 | 27.61 to 28.35 | 0.40 | 0.03 | 0.237 | O 65% |
| 139 | 28.52 to 28.73 | 0.43 | 0.01 | 0.220 | O 66% |
| 140 | 29.06 to 29.12 | 0.35 | 0.01 | 0.210 | O 68% |
| 141 | 29.63 to 29.78 | −0.01 | 0.04 | 0.198 | O 75% |
| 142 | 29.75 to 29.88 | 0.03 | 0.01 | 0.196 | O 74% |
| 143 | 29.95 to 30.11 | −0.01 | 0.03 | 0.192 | O 75% |
| 144 | 30.10 to 30.20 | −0.04 | 0.02 | 0.190 | O 75% |
| 145 | 30.31 to 30.60 | 0.00 | 0.02 | 0.183 | O 76% |
| 146 | 30.62 to 30.87 | 0.00 | 0.04 | 0.180 | O 75% |
| 147 | 30.74 to 30.96 | −0.03 | 0.05 | 0.178 | O 75% |
| 148 | 30.99 to 31.18 | 0.11 | 0.02 | 0.173 | O 72% |
| 149 | 31.48 to 31.84 | −0.04 | 0.03 | 0.164 | O 77% |
| 150 | 31.79 to 32.28 | −0.05 | 0.02 | 0.159 | O 77% |
| 151 | 32.28 to 32.39 | −0.09 | 0.02 | 0.153 | O 78% |
| 152 | 32.39 to 32.45 | −0.06 | 0.02 | 0.152 | O 78% |
| 153 | 32.44 to 32.54 | −0.05 | 0.03 | 0.151 | O 77% |
| 154 | 32.53 to 32.59 | 0.02 | 0.03 | 0.150 | O 77% |
| 155 | 32.58 to 32.83 | −0.10 | 0.02 | 0.148 | O 77% |
| 156 | 32.85 to 33.03 | −0.10 | 0.01 | 0.144 | O 77% |
| 157 | 32.99 to 33.47 | −0.07 | 0.02 | 0.140 | O 78% |
| 158 | 33.48 to 34.09 | −0.06 | 0.04 | 0.132 | O 77% |
| 159 | 33.87 to 34.27 | −0.10 | 0.02 | 0.128 | O 78% |
| 160 | 34.21 to 34.59 | −0.09 | 0.02 | 0.125 | O 79% |
| 161 | 34.46 to 34.69 | −0.11 | 0.01 | 0.122 | O 81% |
| 162 | 34.61 to 34.84 | −0.11 | 0.02 | 0.121 | O 80% |
| 163 | 34.81 to 34.99 | −0.15 | 0.03 | 0.118 | O 80% |
| 164 | 34.92 to 35.13 | −0.12 | 0.02 | 0.117 | O 80% |
| 165 | 35.04 to 35.38 | −0.09 | 0.03 | 0.114 | O 79% |
| 166 | 35.30 to 35.64 | −0.06 | 0.02 | 0.112 | O 78% |
| 167 | 35.68 to 36.03 | 0.02 | 0.04 | 0.107 | O 79% |
| 168 | 36.06 to 37.08 | 0.05 | 0.03 | 0.103 | O 78% |

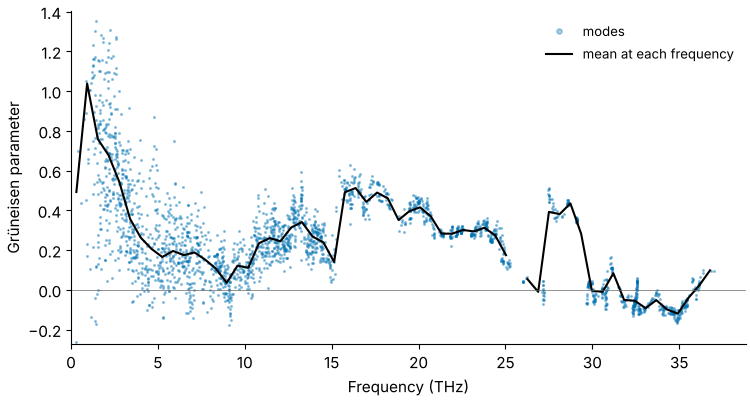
The volume Grüneisen parameters of 2,500 modes of ordering F3-83 picked at random from the mesh, of which 21 lie outside the plot. A positive one softens as the crystal swells. Modes with a negative one hold 8.5% of the heat capacity at 300 K.

#### Expansion to first order

Warming at a fixed cell builds up a thermal pressure, positive in compression, whose slope with temperature is Σ c·γᵢ/V over the modes, where c is a mode's heat capacity. Letting the cell yield turns that into α = S·Σ c·γ/V. At 300 K, Cv = 1.9307 k per atom and V = 15.248 Å³ per atom, so Cv/V = 1.7482 MPa/K.

| Direction | γ, weighted by heat capacity | Thermal pressure's slope (MPa/K) | α (10⁻⁶/K) |
| --- | --- | --- | --- |
| xx | 0.260 | 0.455 | 10.32 |
| yy | 0.443 | 0.774 | 13.80 |
| zz | 0.225 | 0.394 | 2.91 |
| yz | 0.171 | 0.298 | 25.49 |
| xz | 0.107 | 0.187 | 14.81 |
| xy | 0.002 | 0.004 | 1.98 |

The first three add up to a volume coefficient of 27.0×10⁻⁶/K, and the shears are engineering strains. The tensor's principal values are −7.4, 10.3, 24.1×10⁻⁶/K. Zero-point motion alone swells the static cell by 0.68% in volume. The heat capacity at constant pressure adds T·V·α·C·α, which is 0.0089 k per atom at 300 K.

| T (K) | γ = αBV/Cv | α along a (10⁻⁶/K) | along b | along c | α volume | Volume over the static one (%) | Cp (J/(K mol of atoms)) |
| --- | --- | --- | --- | --- | --- | --- | --- |
| 30 | 0.854 | 1.86 | 2.92 | 3.60 | 6.25 | 0.682 | 1.543 |
| 40 | 0.771 | 2.75 | 4.29 | 4.90 | 8.65 | 0.690 | 2.370 |
| 50 | 0.701 | 3.48 | 5.37 | 5.90 | 10.50 | 0.699 | 3.162 |
| 75 | 0.575 | 4.81 | 7.26 | 7.62 | 13.70 | 0.730 | 5.034 |
| 100 | 0.498 | 5.81 | 8.57 | 8.81 | 16.01 | 0.767 | 6.795 |
| 125 | 0.452 | 6.66 | 9.64 | 9.77 | 17.99 | 0.810 | 8.420 |
| 150 | 0.423 | 7.43 | 10.58 | 10.57 | 19.79 | 0.857 | 9.888 |
| 200 | 0.391 | 8.72 | 12.10 | 11.83 | 22.87 | 0.964 | 12.391 |
| 250 | 0.371 | 9.69 | 13.21 | 12.73 | 25.26 | 1.085 | 14.437 |
| 300 | 0.355 | 10.40 | 14.00 | 13.37 | 27.03 | 1.216 | 16.127 |
| 350 | 0.343 | 10.91 | 14.56 | 13.82 | 28.34 | 1.354 | 17.524 |
| 400 | 0.333 | 11.28 | 14.95 | 14.14 | 29.31 | 1.498 | 18.673 |
| 450 | 0.325 | 11.55 | 15.24 | 14.37 | 30.03 | 1.647 | 19.619 |
| 500 | 0.319 | 11.76 | 15.45 | 14.54 | 30.58 | 1.798 | 20.397 |
| 600 | 0.309 | 12.04 | 15.72 | 14.77 | 31.33 | 2.108 | 21.577 |
| 700 | 0.302 | 12.22 | 15.89 | 14.91 | 31.81 | 2.424 | 22.404 |
| 800 | 0.298 | 12.33 | 16.00 | 15.00 | 32.13 | 2.744 | 23.002 |
| 900 | 0.295 | 12.41 | 16.07 | 15.06 | 32.35 | 3.066 | 23.448 |
| 1000 | 0.292 | 12.47 | 16.13 | 15.10 | 32.51 | 3.391 | 23.790 |

Under 30 K the mesh is too coarse for the few modes that count.

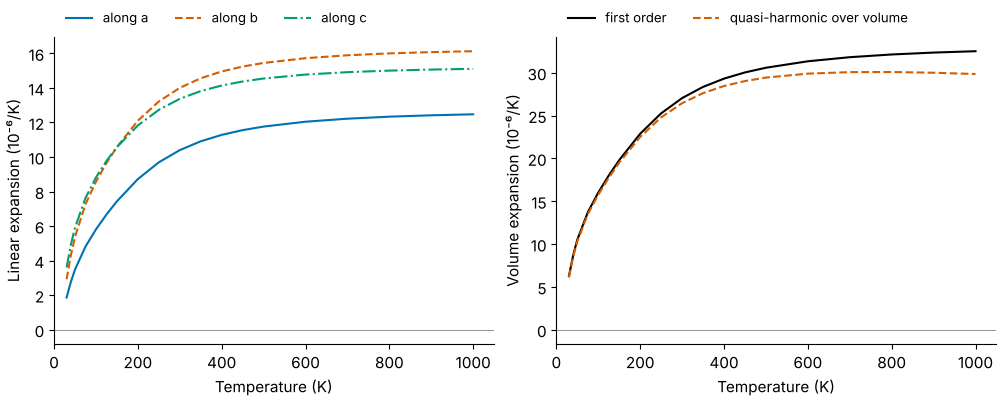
The coefficients of thermal expansion of ordering F3-83, along the conventional cell's axes to first order (left) and of its volume (right). The quasi-harmonic curve ends where its least free energy leaves the volumes in the fit, or at 1,000 K.

#### The quasi-harmonic approximation over volume

At each of these volumes the cell's shape and the atoms were relaxed in the static potential, and the phonons were calculated again. Energies are in meV per atom, the static one being measured from the static minimum.

| Change (%) | Volume (Å³/atom) | Static energy | Static pressure (GPa) | Lowest mode (THz) | Mean (THz) | Phonons' free energy at 0 K | 300 K | 600 K | 900 K | In the fit |
| --- | --- | --- | --- | --- | --- | --- | --- | --- | --- | --- |
| −3.5 | 14.714 | 1.42 | 0.880 | 0.21 | 15.026 | 93.22 | 67.43 | −8.06 | −117.38 | yes |
| −2.0 | 14.943 | 0.45 | 0.485 | 0.21 | 14.989 | 92.98 | 67.00 | −8.83 | −118.50 | yes |
| −1.0 | 15.096 | 0.11 | 0.236 | 0.20 | 14.965 | 92.83 | 66.71 | −9.32 | −119.22 | yes |
| 0.0 | 15.248 | 0.00 | 0.000 | 0.20 | 14.940 | 92.68 | 66.44 | −9.79 | −119.90 | yes |
| 1.0 | 15.400 | 0.11 | −0.225 | 0.20 | 14.917 | 92.54 | 66.18 | −10.25 | −120.57 | yes |
| 2.0 | 15.553 | 0.42 | −0.437 | 0.19 | 14.894 | 92.39 | 65.93 | −10.68 | −121.20 | yes |
| 3.5 | 15.782 | 1.26 | −0.736 | 0.19 | 14.860 | 92.19 | 65.56 | −11.31 | −122.11 | yes |
| 5.0 | 16.010 | 2.52 | −1.016 | 0.19 | 14.827 | 91.98 | 65.22 | −11.89 | −122.95 | yes |
| 7.0 | 16.315 | 4.79 | −1.375 | 0.18 | 14.780 | 91.69 | 64.77 | −12.65 | −124.05 | yes |
| 9.5 | 16.697 | 8.59 | −1.817 | 0.16 | 14.716 | 91.29 | 64.17 | −13.65 | −125.49 | yes |

The static energy is fitted by a third-order Birch–Murnaghan curve, which gives the calculated pressures within 0.04 GPa, and the phonons' free energy by a parabola, which misses it at 300 K by at most 0.030 meV per atom. Their sum F is least at the equilibrium volume. There B = V·∂²F/∂V², α = (∂s/∂V)/B with s the entropy, and Cp = Cv + T·V·B·α².

| T (K) | Volume (Å³/atom) | B (GPa) | α volume (10⁻⁶/K) | The same to first order | Cp (J/(K mol of atoms)) |
| --- | --- | --- | --- | --- | --- |
| 0 | 15.3556 | 22.3 | 0.0 | 0.0 | 0.000 |
| 50 | 15.3590 | 22.3 | 10.3 | 10.5 | 3.173 |
| 75 | 15.3635 | 22.4 | 13.5 | 13.7 | 5.042 |
| 100 | 15.3695 | 22.4 | 15.8 | 16.0 | 6.802 |
| 125 | 15.3759 | 22.4 | 17.7 | 18.0 | 8.427 |
| 150 | 15.3828 | 22.5 | 19.5 | 19.8 | 9.895 |
| 200 | 15.3992 | 22.5 | 22.5 | 22.9 | 12.395 |
| 250 | 15.4175 | 22.5 | 24.8 | 25.3 | 14.436 |
| 300 | 15.4373 | 22.5 | 26.4 | 27.0 | 16.120 |
| 350 | 15.4582 | 22.6 | 27.6 | 28.3 | 17.509 |
| 400 | 15.4800 | 22.6 | 28.4 | 29.3 | 18.651 |
| 450 | 15.5018 | 22.6 | 29.0 | 30.0 | 19.589 |
| 500 | 15.5246 | 22.6 | 29.4 | 30.6 | 20.361 |
| 600 | 15.5707 | 22.6 | 29.9 | 31.3 | 21.525 |
| 700 | 15.6177 | 22.6 | 30.1 | 31.8 | 22.338 |
| 800 | 15.6648 | 22.6 | 30.1 | 32.1 | 22.922 |
| 900 | 15.7119 | 22.6 | 30.0 | 32.3 | 23.352 |
| 1000 | 15.7590 | 22.7 | 29.8 | 32.5 | 23.679 |

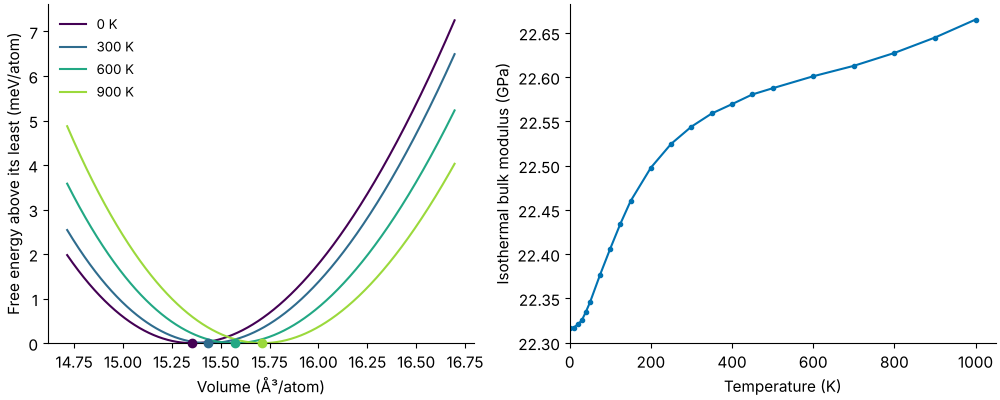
The fitted quasi-harmonic free energy of ordering F3-83 against volume, each curve measured from its own lowest value, with a dot on each minimum that lies inside the range (left). The bulk modulus is the curvature at the minimum (right).

#### Error bars

The first-order calculation was repeated with a supercell of 1176 atoms, a mesh of 6×6×4 and strains of ±1.0%. Its lowest mode is 0.47i THz. At 300 K the two runs give the following.

| Run | α along a (10⁻⁶/K) | along b | along c | α volume | γ = αBV/Cv | Static B (GPa) | Cp (J/(K mol of atoms)) | Entropy (J/(K mol of atoms)) |
| --- | --- | --- | --- | --- | --- | --- | --- | --- |
| Main | 10.40 | 14.00 | 13.37 | 27.03 | 0.36 | 22.98 | 16.13 | 17.51 |
| Repeated | 10.28 | 14.01 | 12.96 | 26.72 | 0.35 | 22.94 | 16.12 | 17.51 |

The fit over volume was repeated without an outer volume.

| Fit | B (GPa) | α volume (10⁻⁶/K) |
| --- | --- | --- |
| All volumes | 22.54 | 26.44 |
| Without the smallest | 22.22 | 26.52 |
| Without the largest | 22.80 | 26.09 |

| Value | Source | Arithmetic | Change |
| --- | --- | --- | --- |
| Volume expansion, first order (10⁻⁶/K) | supercell, mesh and strain | 26.72 − 27.03 | −0.31 |
| Volume expansion, first order (10⁻⁶/K) | the two theories | 26.44 − 27.03 | −0.59 |
| Volume expansion, quasi-harmonic over volume (10⁻⁶/K) | the two theories | 27.03 − 26.44 | 0.59 |
| Volume expansion, quasi-harmonic over volume (10⁻⁶/K) | the fit's range | 26.09 − 26.44 | −0.35 |
| Grüneisen parameter, αBV/Cv | supercell, mesh and strain | 0.35 − 0.36 | −0.01 |
| Grüneisen parameter, αBV/Cv | the two theories | −0.59 × 0.0131, which is BV/Cv in 10⁶ K | −0.01 |
| Cp (J/(K mol of atoms)) | supercell, mesh and strain | 16.12 − 16.13 | −0.01 |
| Cp (J/(K mol of atoms)) | the expansion's bar | 2 × 0.67/41.80 × 0.07, which is Cp − Cv; 41.80 is the sum of the principal expansions without their signs | 0.00 |
| Vibrational entropy (J/(K mol of atoms)) | supercell, mesh and strain | 17.51 − 17.51 | 0.00 |
| Static bulk modulus (GPa) | supercell, mesh and strain | 22.94 − 22.98 | −0.04 |
| Bulk modulus, quasi-harmonic over volume (GPa) | the fit's range | 22.22 − 22.54 | −0.32 |

A value's bar is the root of the sum of the squares of its changes, and at least one in the last place that is printed.

### Ordering F3-24

The ordering (P1, 56 atoms) was taken from DFT and relaxed again in the learned potential, since phonons need a structure at rest in the forces that are used. Its volume went from 15.060 to 15.398 Å³ per atom, a change of 2.2%, and the furthest that an atom moved within the cell was 0.230 Å. The conventional cell is then a = 9.692, b = 9.921 and c = 11.267 Å, with α = 70.2°, β = 69.0° and γ = 60.4°.

The force constants come from moving each of the 56 atoms of the primitive cell by ±0.02 Å along three axes, in a supercell of 2800 atoms whose shortest repeat is 36.6 Å. On a mesh of 8×6×6 wave vectors, which avoids Γ, the frequencies reach 36.29 THz and average 14.95 THz. As interpolated, the lowest is imaginary, at 0.08i THz, and the 0.00% of the modes that are imaginary or under 0.1 THz are left out of every sum.

The softest interpolated modes were calculated again in supercells that hold their wave vectors, which are given in the conventional cell's reciprocal axes.

| q | Atoms in the supercell | Lowest mode as interpolated (THz) | Calculated directly (THz) |
| --- | --- | --- | --- |
| (1/17, 2/17, 4/17) | 952 | 0.21i | 0.50 |
| (−1/8, −1/8, −1/8) | 448 | 0.22i | 0.46 |

The mesh's modes are spread as follows, per atom of the crystal. Each mode is divided among the elements by their shares of its kinetic energy.

| Frequency (THz) | All | O | Si | Ge | Sn |
| --- | --- | --- | --- | --- | --- |
| 0.00 to 1.21 | 0.0398 | 0.0163 | 0.0061 | 0.0050 | 0.0124 |
| 1.21 to 2.42 | 0.2063 | 0.0873 | 0.0259 | 0.0208 | 0.0724 |
| 2.42 to 3.63 | 0.1964 | 0.0988 | 0.0244 | 0.0239 | 0.0493 |
| 3.63 to 4.84 | 0.1456 | 0.0754 | 0.0183 | 0.0225 | 0.0294 |
| 4.84 to 6.05 | 0.1455 | 0.0880 | 0.0177 | 0.0163 | 0.0234 |
| 6.05 to 7.26 | 0.1515 | 0.1033 | 0.0207 | 0.0180 | 0.0095 |
| 7.26 to 8.47 | 0.1364 | 0.0989 | 0.0183 | 0.0157 | 0.0035 |
| 8.47 to 9.68 | 0.1558 | 0.1159 | 0.0180 | 0.0190 | 0.0029 |
| 9.68 to 10.89 | 0.1549 | 0.1187 | 0.0231 | 0.0109 | 0.0023 |
| 10.89 to 12.10 | 0.1540 | 0.1216 | 0.0246 | 0.0061 | 0.0017 |
| 12.10 to 13.31 | 0.1870 | 0.1500 | 0.0291 | 0.0057 | 0.0022 |
| 13.31 to 14.52 | 0.1234 | 0.0907 | 0.0283 | 0.0025 | 0.0019 |
| 14.52 to 15.73 | 0.0656 | 0.0463 | 0.0149 | 0.0030 | 0.0015 |
| 15.73 to 16.94 | 0.0811 | 0.0515 | 0.0221 | 0.0068 | 0.0008 |
| 16.94 to 18.15 | 0.0565 | 0.0347 | 0.0145 | 0.0069 | 0.0004 |
| 18.15 to 19.36 | 0.0234 | 0.0130 | 0.0081 | 0.0022 | 0.0001 |
| 19.36 to 20.57 | 0.0758 | 0.0382 | 0.0305 | 0.0068 | 0.0002 |
| 20.57 to 21.78 | 0.0618 | 0.0286 | 0.0265 | 0.0066 | 0.0001 |
| 21.78 to 22.99 | 0.0561 | 0.0207 | 0.0328 | 0.0025 | 0.0000 |
| 22.99 to 24.20 | 0.1217 | 0.0516 | 0.0644 | 0.0056 | 0.0001 |
| 24.20 to 25.41 | 0.0542 | 0.0129 | 0.0409 | 0.0004 | 0.0000 |
| 26.62 to 27.83 | 0.0269 | 0.0226 | 0.0023 | 0.0020 | 0.0000 |
| 27.83 to 29.04 | 0.0445 | 0.0324 | 0.0108 | 0.0013 | 0.0000 |
| 29.04 to 30.25 | 0.0780 | 0.0579 | 0.0186 | 0.0015 | 0.0000 |
| 30.25 to 31.46 | 0.0934 | 0.0689 | 0.0232 | 0.0013 | 0.0000 |
| 31.46 to 32.67 | 0.1143 | 0.0871 | 0.0268 | 0.0003 | 0.0000 |
| 32.67 to 33.88 | 0.0624 | 0.0487 | 0.0133 | 0.0003 | 0.0000 |
| 33.88 to 35.09 | 0.1168 | 0.0930 | 0.0233 | 0.0005 | 0.0000 |
| 35.09 to 36.30 | 0.0708 | 0.0552 | 0.0154 | 0.0001 | 0.0000 |

#### Heat capacity and entropy

With x = hν/kT, a mode adds k·x²eˣ/(eˣ − 1)² to the heat capacity, k[x/(eˣ − 1) − ln(1 − e⁻ˣ)] to the entropy, and hν/2 + kT ln(1 − e⁻ˣ) to the free energy. These are averaged over the mesh, and given per atom. The mean square frequency is 334.65 THz², which corresponds to a Debye temperature of (h/k)·√(5⟨ν²⟩/3) = 1133 K.

| T (K) | Free energy (meV) | Energy (meV) | Entropy (k) | Cv (k) | Cv (J/(g K)) |
| --- | --- | --- | --- | --- | --- |
| 0 | 92.73 | 92.73 | 0.0000 | 0.0000 | 0.0000 |
| 30 | 92.67 | 92.89 | 0.0882 | 0.1888 | 0.0524 |
| 40 | 92.56 | 93.10 | 0.1563 | 0.2881 | 0.0799 |
| 50 | 92.40 | 93.39 | 0.2308 | 0.3830 | 0.1062 |
| 75 | 91.69 | 94.46 | 0.4289 | 0.6068 | 0.1683 |
| 100 | 90.54 | 96.00 | 0.6327 | 0.8175 | 0.2268 |
| 125 | 88.96 | 97.97 | 0.8363 | 1.0117 | 0.2807 |
| 150 | 86.94 | 100.34 | 1.0365 | 1.1871 | 0.3293 |
| 200 | 81.64 | 106.12 | 1.4204 | 1.4855 | 0.4121 |
| 250 | 74.74 | 113.06 | 1.7789 | 1.7290 | 0.4797 |
| 300 | 66.35 | 120.96 | 2.1125 | 1.9298 | 0.5354 |
| 350 | 56.57 | 129.64 | 2.4229 | 2.0955 | 0.5813 |
| 400 | 45.50 | 138.97 | 2.7118 | 2.2316 | 0.6191 |
| 450 | 33.23 | 148.84 | 2.9814 | 2.3432 | 0.6500 |
| 500 | 19.83 | 159.14 | 3.2331 | 2.4348 | 0.6755 |
| 600 | −10.04 | 180.75 | 3.6900 | 2.5726 | 0.7137 |
| 700 | −43.61 | 203.36 | 4.0942 | 2.6682 | 0.7402 |
| 800 | −80.48 | 226.66 | 4.4552 | 2.7363 | 0.7591 |
| 900 | −120.29 | 250.46 | 4.7805 | 2.7860 | 0.7729 |
| 1000 | −162.78 | 274.64 | 5.0760 | 2.8232 | 0.7832 |

#### Stiffness

The cell was strained by ±0.6% in each of the six Voigt directions, with shears as engineering strains, and its atoms were relaxed each time. x, y and z are the Cartesian axes in which the conventional cell's unit vectors are a = (−1.000, 0.002, −0.004), b = (−0.491, 0.871, −0.003), c = (−0.355, 0.185, −0.917). Stresses are in GPa, and positive in tension.

| Strain | xx | yy | zz | yz | xz | xy | Energy (meV/atom) | Largest shift (Å) |
| --- | --- | --- | --- | --- | --- | --- | --- | --- |
| +xx | 0.467 | −0.067 | 0.055 | 0.071 | 0.004 | 0.013 | 0.135 | 0.059 |
| −xx | −0.475 | 0.063 | −0.066 | −0.071 | −0.001 | −0.010 | 0.142 | 0.046 |
| +yy | −0.063 | 0.336 | 0.020 | −0.019 | −0.036 | 0.018 | 0.102 | 0.057 |
| −yy | 0.066 | −0.343 | −0.019 | 0.020 | 0.038 | −0.014 | 0.104 | 0.050 |
| +zz | 0.056 | 0.019 | 0.409 | −0.043 | 0.010 | 0.009 | 0.119 | 0.056 |
| −zz | −0.066 | −0.021 | −0.415 | 0.040 | −0.014 | −0.009 | 0.124 | 0.047 |
| +yz | 0.071 | −0.021 | −0.041 | 0.109 | 0.008 | −0.006 | 0.036 | 0.020 |
| −yz | −0.071 | 0.017 | 0.041 | −0.106 | −0.009 | 0.007 | 0.036 | 0.023 |
| +xz | 0.003 | −0.039 | 0.012 | 0.009 | 0.149 | 0.033 | 0.048 | 0.029 |
| −xz | −0.002 | 0.035 | −0.012 | −0.008 | −0.150 | −0.032 | 0.048 | 0.029 |
| +xy | 0.011 | 0.013 | 0.009 | −0.006 | 0.032 | 0.189 | 0.059 | 0.017 |
| −xy | −0.012 | −0.018 | −0.009 | 0.007 | −0.032 | −0.188 | 0.059 | 0.017 |

Each column of the stiffness is the difference between two such stresses over 0.012. So C₁₁ = (0.467 − (−0.475))/0.012 = 78.5 GPa. Making the matrix symmetric and giving it the relaxed structure's symmetry changes no entry by more than 0.1 GPa.

| C (GPa) | xx | yy | zz | yz | xz | xy |
| --- | --- | --- | --- | --- | --- | --- |
| xx | 78.5 | −10.8 | 10.1 | 11.8 | 0.4 | 1.9 |
| yy | −10.8 | 56.6 | 3.3 | −3.2 | −6.2 | 2.6 |
| zz | 10.1 | 3.3 | 68.7 | −6.9 | 2.0 | 1.5 |
| yz | 11.8 | −3.2 | −6.9 | 17.9 | 1.4 | −1.1 |
| xz | 0.4 | −6.2 | 2.0 | 1.4 | 24.9 | 5.3 |
| xy | 1.9 | 2.6 | 1.5 | −1.1 | 5.3 | 31.4 |

Its least eigenvalue is 13.7 GPa, so it resists every strain. Its inverse is the compliance S, and one over the sum of S's upper left nine entries is the static bulk modulus under even pressure, 21.7 GPa.

#### Grüneisen parameters

The force constants were calculated again in each of the twelve strained cells. A mode with eigenvector e and angular frequency ω then has γᵢ = −⟨e|∂D/∂εᵢ|e⟩/(2ω²) = −∂ln ω/∂εᵢ, where D is the dynamical matrix, and its volume parameter is the mean of γ along x, y and z. The optical modes at Γ are these. Modes within 0.005 THz share their mean. No separate long-range electric term is added to the phonons, so the splitting of longitudinal from transverse optical modes is missing at Γ and rough near it.

| Mode | THz | Mostly | γ xx | γ yy | γ zz | γ volume |
| --- | --- | --- | --- | --- | --- | --- |
| 4 | 0.85 | O 57% | 10.26 | 2.57 | 11.46 | 8.10 |
| 5 | 0.92 | O 64% | 3.00 | 7.94 | 7.43 | 6.12 |
| 6 | 1.13 | O 53% | 4.96 | 4.87 | 4.53 | 4.79 |
| 7 | 1.14 | O 58% | −0.69 | 4.51 | −1.69 | 0.71 |
| 8 | 1.41 | O 61% | −0.08 | 5.50 | 1.87 | 2.43 |
| 9 | 1.59 | O 43% | 2.23 | 2.18 | 0.89 | 1.77 |
| 10 | 1.66 | O 51% | 1.90 | 1.34 | 1.25 | 1.50 |
| 11 | 1.75 | O 42% | 3.65 | 2.39 | 3.01 | 3.02 |
| 12 | 1.89 | O 46% | 0.22 | 0.02 | 0.20 | 0.15 |
| 13 | 2.03 | O 48% | 0.62 | 1.33 | −0.87 | 0.36 |
| 14 | 2.06 | Sn 45% | 2.48 | 1.43 | 1.45 | 1.79 |
| 15 | 2.34 | Sn 40% | 1.09 | 1.26 | 1.81 | 1.39 |
| 16 | 2.40 | Sn 47% | 1.46 | 1.76 | 1.18 | 1.47 |
| 17 | 2.51 | O 39% | 1.84 | 1.25 | 0.60 | 1.23 |
| 18 | 2.53 | O 43% | 1.24 | 3.20 | 2.54 | 2.33 |
| 19 | 2.62 | Sn 50% | 0.84 | 1.99 | 0.69 | 1.18 |
| 20 | 2.75 | O 68% | 0.55 | 2.99 | −0.80 | 0.91 |
| 21 | 2.86 | O 56% | 2.64 | 1.39 | 0.74 | 1.59 |
| 22 | 2.96 | O 43% | 0.35 | 0.86 | 0.91 | 0.71 |
| 23 | 3.06 | O 44% | 0.48 | 0.67 | 0.98 | 0.71 |
| 24 | 3.16 | O 62% | 0.73 | 0.73 | 0.22 | 0.56 |
| 25 | 3.26 | O 49% | −0.16 | 1.15 | −0.42 | 0.19 |
| 26 | 3.52 | O 55% | −0.07 | 1.03 | −0.71 | 0.08 |
| 27 | 3.62 | O 45% | 1.20 | 1.56 | 1.00 | 1.25 |
| 28 | 4.01 | O 49% | 0.07 | 1.51 | −0.34 | 0.42 |
| 29 | 4.19 | O 39% | −0.21 | −0.24 | −0.92 | −0.46 |
| 30 | 4.29 | O 60% | −0.05 | −0.37 | 0.06 | −0.12 |
| 31 | 4.48 | O 49% | 0.31 | 1.39 | 0.38 | 0.70 |
| 32 | 4.60 | Sn 40% | 0.53 | −0.21 | 0.35 | 0.22 |
| 33 | 4.69 | O 47% | 1.41 | 1.35 | 0.31 | 1.02 |
| 34 | 4.95 | O 54% | 1.81 | 0.99 | 1.19 | 1.33 |
| 35 | 5.41 | O 70% | 2.02 | 1.58 | 1.03 | 1.54 |
| 36 | 5.62 | O 58% | 0.31 | 0.31 | 0.16 | 0.26 |
| 37 | 5.63 | O 68% | 0.05 | 0.42 | −0.34 | 0.05 |
| 38 | 5.75 | O 64% | 0.48 | 0.33 | 0.16 | 0.32 |
| 39 | 5.85 | O 63% | 0.40 | 0.46 | −0.09 | 0.26 |
| 40 | 6.05 | O 59% | 0.05 | 0.45 | 0.05 | 0.18 |
| 41 | 6.19 | O 67% | −0.17 | 0.62 | −0.36 | 0.03 |
| 42 | 6.26 | O 70% | 0.51 | −0.21 | 0.31 | 0.21 |
| 43 | 6.46 | O 57% | 0.36 | −0.29 | −0.43 | −0.12 |
| 44 | 6.91 | O 72% | 0.19 | 0.19 | −0.10 | 0.10 |
| 45 | 6.94 | O 66% | 0.53 | −0.28 | 0.09 | 0.11 |
| 46 | 7.08 | O 58% | 0.27 | 0.18 | 0.27 | 0.24 |
| 47 | 7.09 | O 74% | 0.37 | 0.15 | 0.19 | 0.24 |
| 48 | 7.24 | O 68% | −0.19 | −0.42 | −0.13 | −0.25 |
| 49 | 7.38 | O 64% | −0.05 | −0.48 | −0.20 | −0.24 |
| 50 | 7.54 | O 75% | −0.32 | 0.14 | −0.01 | −0.06 |
| 51 | 7.61 | O 68% | −0.07 | 0.14 | 0.19 | 0.09 |
| 52 | 7.77 | O 68% | −0.41 | 0.30 | −0.08 | −0.07 |
| 53 | 7.89 | O 72% | 0.08 | 0.18 | −0.11 | 0.05 |
| 54 | 8.00 | O 74% | 0.17 | −0.09 | 0.20 | 0.09 |
| 55 | 8.15 | O 73% | 0.12 | −0.19 | 0.14 | 0.03 |
| 56 | 8.20 | O 78% | 0.19 | 0.11 | 0.36 | 0.22 |
| 57 | 8.26 | O 84% | 0.13 | 0.10 | 0.27 | 0.17 |
| 58 | 8.45 | O 76% | 0.14 | 0.37 | 0.15 | 0.22 |
| 59 | 8.58 | O 71% | 0.27 | 0.40 | −0.02 | 0.22 |
| 60 | 8.72 | O 73% | 0.26 | 0.08 | 0.03 | 0.12 |
| 61 | 8.80 | O 73% | 0.53 | 0.42 | 0.03 | 0.33 |
| 62 | 8.93 | O 71% | 0.09 | 0.12 | 0.06 | 0.09 |
| 63 | 9.08 | O 76% | −0.13 | −0.21 | 0.05 | −0.10 |
| 64 | 9.16 | O 76% | 0.06 | 0.02 | 0.05 | 0.04 |
| 65 | 9.34 | O 76% | 0.36 | 0.37 | 0.01 | 0.25 |
| 66 | 9.58 | O 75% | 0.14 | 0.46 | 0.26 | 0.28 |
| 67 | 9.75 | O 72% | 0.35 | 0.54 | 0.13 | 0.34 |
| 68 | 9.89 | O 72% | 0.08 | 0.03 | 0.28 | 0.13 |
| 69 | 10.01 | O 78% | −0.23 | −0.70 | 0.05 | −0.29 |
| 70 | 10.18 | O 75% | 0.00 | −0.50 | −0.09 | −0.20 |
| 71 | 10.25 | O 73% | 0.38 | 0.44 | 0.68 | 0.50 |
| 72 | 10.42 | O 72% | 0.06 | 0.20 | 0.26 | 0.18 |
| 73 | 10.57 | O 75% | 0.20 | 0.15 | 0.22 | 0.19 |
| 74 | 10.65 | O 71% | 0.42 | 0.12 | 0.28 | 0.27 |
| 75 | 10.82 | O 76% | 0.33 | 0.36 | −0.07 | 0.20 |
| 76 | 10.93 | O 82% | 1.00 | 0.77 | 0.66 | 0.81 |
| 77 | 11.03 | O 81% | 0.37 | 0.09 | 0.20 | 0.22 |
| 78 | 11.31 | O 83% | −0.35 | 0.37 | −0.17 | −0.05 |
| 79 | 11.37 | O 75% | 0.58 | 0.64 | 0.56 | 0.59 |
| 80 | 11.39 | O 79% | 0.32 | 0.52 | 0.35 | 0.40 |
| 81 | 11.48 | O 84% | 0.34 | 0.13 | 0.06 | 0.18 |
| 82 | 11.85 | O 83% | 0.07 | 0.25 | 0.23 | 0.19 |
| 83 | 12.00 | O 78% | 0.24 | −0.01 | −0.03 | 0.07 |
| 84 | 12.03 | O 77% | 0.25 | 0.50 | 0.38 | 0.38 |
| 85 | 12.24 | O 85% | 0.43 | 0.13 | 0.57 | 0.37 |
| 86 | 12.44 | O 77% | 0.65 | 0.11 | 0.38 | 0.38 |
| 87 | 12.48 | O 82% | 0.17 | 0.02 | 0.03 | 0.07 |
| 88 | 12.65 | O 76% | 0.39 | 0.00 | 0.13 | 0.17 |
| 89 | 12.74 | O 84% | 0.26 | 0.49 | 0.29 | 0.35 |
| 90 | 12.82 | O 81% | 0.25 | 0.05 | 0.24 | 0.18 |
| 91 | 13.05 | O 82% | 0.44 | 0.69 | 0.21 | 0.45 |
| 92 | 13.07 | O 77% | 0.23 | 0.49 | 0.15 | 0.29 |
| 93 | 13.18 | O 81% | 0.19 | 0.33 | 0.19 | 0.24 |
| 94 | 13.29 | O 82% | 0.41 | 0.50 | 0.18 | 0.36 |
| 95 | 13.36 | O 76% | 0.34 | 0.31 | 0.32 | 0.32 |
| 96 | 13.51 | O 73% | 0.30 | 0.57 | 0.25 | 0.37 |
| 97 | 13.65 | O 71% | 0.30 | 0.56 | 0.43 | 0.43 |
| 98 | 13.87 | O 72% | 0.30 | 0.26 | 0.23 | 0.27 |
| 99 | 14.06 | O 69% | 0.40 | 0.30 | 0.39 | 0.36 |
| 100 | 14.13 | O 81% | 0.03 | 0.15 | 0.27 | 0.15 |
| 101 | 14.23 | O 72% | 0.52 | 0.44 | 0.35 | 0.44 |
| 102 | 14.53 | O 77% | −0.10 | 0.02 | 0.26 | 0.06 |
| 103 | 14.74 | O 68% | 0.44 | 0.78 | 0.47 | 0.57 |
| 104 | 15.04 | O 68% | 0.31 | 0.64 | 0.30 | 0.42 |
| 105 | 15.51 | O 67% | 0.48 | 0.71 | 0.46 | 0.55 |
| 106 | 16.25 | O 61% | 0.39 | 0.72 | 0.32 | 0.47 |
| 107 | 16.43 | O 67% | 0.19 | 0.45 | 0.44 | 0.36 |
| 108 | 16.86 | O 62% | 0.21 | 0.31 | 0.23 | 0.25 |
| 109 | 16.88 | O 63% | 0.11 | 0.49 | 0.36 | 0.32 |
| 110 | 17.38 | O 63% | 0.27 | 0.70 | 0.38 | 0.45 |
| 111 | 17.54 | O 62% | 0.47 | 0.55 | 0.33 | 0.45 |
| 112 | 17.84 | O 57% | 0.48 | 0.43 | 0.22 | 0.38 |
| 113 | 18.98 | O 50% | 0.49 | 0.54 | 0.18 | 0.40 |
| 114 | 19.30 | O 61% | 0.42 | 0.22 | 0.15 | 0.26 |
| 115 | 19.52 | O 50% | 0.36 | 0.28 | 0.34 | 0.33 |
| 116 | 19.90 | O 51% | 0.42 | 0.33 | 0.06 | 0.27 |
| 117 | 20.28 | O 46% | 0.32 | 0.36 | 0.14 | 0.27 |
| 118 | 20.64 | O 49% | 0.36 | 0.38 | 0.13 | 0.29 |
| 119 | 20.82 | Si 47% | 0.34 | 0.38 | 0.19 | 0.30 |
| 120 | 20.96 | O 48% | 0.39 | 0.31 | 0.17 | 0.29 |
| 121 | 21.15 | Si 45% | 0.34 | 0.37 | 0.19 | 0.30 |
| 122 | 22.13 | Si 61% | 0.32 | 0.32 | 0.12 | 0.25 |
| 123 | 22.47 | Si 55% | 0.53 | 0.46 | 0.19 | 0.40 |
| 124 | 22.69 | Si 57% | 0.70 | 0.54 | 0.14 | 0.46 |
| 125 | 23.14 | Si 64% | 0.49 | 0.50 | 0.11 | 0.37 |
| 126 | 23.20 | Si 60% | 0.50 | 0.47 | 0.24 | 0.40 |
| 127 | 23.58 | O 65% | 0.27 | 0.11 | 0.72 | 0.36 |
| 128 | 23.64 | Si 71% | 0.40 | 0.18 | 0.18 | 0.25 |
| 129 | 23.84 | O 72% | 0.38 | 0.20 | 0.87 | 0.48 |
| 130 | 23.87 | Si 64% | 0.45 | 0.26 | 0.27 | 0.33 |
| 131 | 23.96 | Si 72% | 0.27 | 0.22 | 0.08 | 0.19 |
| 132 | 24.22 | Si 73% | 0.45 | 0.21 | 0.09 | 0.25 |
| 133 | 24.36 | Si 76% | 0.30 | 0.43 | 0.09 | 0.28 |
| 134 | 24.63 | Si 81% | 0.23 | 0.29 | 0.19 | 0.24 |
| 135 | 26.89 | O 89% | −0.16 | −0.05 | −0.01 | −0.08 |
| 136 | 27.76 | O 77% | 0.15 | 0.04 | 0.44 | 0.21 |
| 137 | 27.93 | O 77% | 0.13 | 0.04 | 0.47 | 0.21 |
| 138 | 28.01 | O 65% | 0.32 | 0.14 | 0.79 | 0.42 |
| 139 | 29.08 | O 77% | 0.01 | 0.02 | −0.03 | 0.00 |
| 140 | 29.36 | O 79% | 0.04 | 0.03 | −0.05 | 0.00 |
| 141 | 29.97 | O 75% | 0.05 | −0.07 | 0.19 | 0.06 |
| 142 | 30.07 | O 69% | 0.15 | −0.30 | 0.30 | 0.05 |
| 143 | 30.20 | O 70% | 0.11 | −0.27 | 0.25 | 0.03 |
| 144 | 30.28 | O 75% | 0.11 | −0.10 | −0.05 | −0.01 |
| 145 | 30.43 | O 77% | 0.18 | −0.11 | 0.18 | 0.08 |
| 146 | 30.52 | O 77% | 0.22 | −0.10 | 0.06 | 0.06 |
| 147 | 31.17 | O 71% | 0.26 | −0.17 | 0.32 | 0.14 |
| 148 | 31.41 | O 69% | 0.24 | −0.17 | 0.34 | 0.14 |
| 149 | 31.59 | O 78% | 0.13 | −0.20 | 0.18 | 0.04 |
| 150 | 31.85 | O 76% | 0.02 | −0.07 | −0.20 | −0.08 |
| 151 | 31.96 | O 76% | 0.00 | −0.18 | −0.10 | −0.09 |
| 152 | 32.06 | O 77% | −0.20 | −0.18 | −0.16 | −0.18 |
| 153 | 32.25 | O 80% | 0.06 | −0.16 | 0.16 | 0.02 |
| 154 | 32.46 | O 76% | 0.11 | −0.11 | 0.13 | 0.04 |
| 155 | 32.67 | O 77% | 0.09 | −0.26 | 0.04 | −0.05 |
| 156 | 32.69 | O 79% | 0.08 | −0.25 | 0.05 | −0.04 |
| 157 | 33.19 | O 77% | 0.17 | −0.19 | 0.15 | 0.04 |
| 158 | 33.38 | O 75% | 0.06 | −0.17 | 0.04 | −0.02 |
| 159 | 33.78 | O 79% | −0.19 | −0.17 | −0.11 | −0.16 |
| 160 | 34.22 | O 79% | −0.17 | −0.25 | −0.18 | −0.20 |
| 161 | 34.62 | O 81% | 0.06 | −0.24 | −0.12 | −0.10 |
| 162 | 34.76 | O 80% | −0.33 | −0.12 | −0.11 | −0.19 |
| 163 | 34.82 | O 79% | −0.01 | −0.22 | 0.04 | −0.06 |
| 164 | 34.88 | O 81% | −0.11 | −0.14 | 0.03 | −0.07 |
| 165 | 35.14 | O 79% | −0.26 | −0.14 | −0.04 | −0.15 |
| 166 | 35.21 | O 79% | −0.22 | −0.09 | −0.07 | −0.13 |
| 167 | 35.31 | O 80% | −0.24 | −0.27 | 0.03 | −0.16 |
| 168 | 35.99 | O 81% | −0.28 | −0.46 | −0.11 | −0.28 |

Over the whole mesh, with the branches numbered by frequency at each wave vector:

| Branch | Range (THz) | Mean γ | Its standard deviation | Heat capacity at 300 K (k) | Mostly |
| --- | --- | --- | --- | --- | --- |
| 1 | 0.08i to 1.33 | 2.29 | 2.36 | 0.991 | O 41% |
| 2 | 0.33 to 1.41 | 1.96 | 0.96 | 0.997 | O 38% |
| 3 | 0.49 to 1.56 | 1.76 | 0.97 | 0.997 | O 39% |
| 4 | 0.88 to 1.61 | 1.50 | 1.05 | 0.996 | O 40% |
| 5 | 0.98 to 1.83 | 1.28 | 0.86 | 0.995 | O 40% |
| 6 | 1.16 to 1.88 | 1.13 | 0.76 | 0.994 | O 42% |
| 7 | 1.27 to 2.00 | 1.05 | 0.83 | 0.994 | O 42% |
| 8 | 1.38 to 2.11 | 0.95 | 0.84 | 0.993 | O 42% |
| 9 | 1.44 to 2.20 | 0.86 | 0.60 | 0.992 | O 41% |
| 10 | 1.63 to 2.25 | 0.79 | 0.50 | 0.991 | O 42% |
| 11 | 1.72 to 2.41 | 0.95 | 0.53 | 0.991 | O 45% |
| 12 | 1.87 to 2.47 | 0.94 | 0.63 | 0.990 | O 47% |
| 13 | 2.04 to 2.54 | 0.93 | 0.50 | 0.989 | O 47% |
| 14 | 2.08 to 2.60 | 0.86 | 0.48 | 0.988 | O 47% |
| 15 | 2.19 to 2.73 | 0.87 | 0.38 | 0.987 | O 47% |
| 16 | 2.25 to 2.85 | 0.89 | 0.45 | 0.986 | O 47% |
| 17 | 2.37 to 2.96 | 0.92 | 0.55 | 0.985 | O 49% |
| 18 | 2.44 to 3.04 | 0.89 | 0.51 | 0.984 | O 48% |
| 19 | 2.58 to 3.14 | 0.79 | 0.39 | 0.983 | O 49% |
| 20 | 2.68 to 3.26 | 0.69 | 0.34 | 0.981 | O 51% |
| 21 | 2.79 to 3.40 | 0.54 | 0.33 | 0.980 | O 51% |
| 22 | 2.88 to 3.47 | 0.47 | 0.37 | 0.979 | O 52% |
| 23 | 2.95 to 3.62 | 0.38 | 0.29 | 0.977 | O 52% |
| 24 | 3.08 to 3.80 | 0.34 | 0.33 | 0.975 | O 53% |
| 25 | 3.16 to 3.90 | 0.28 | 0.24 | 0.973 | O 55% |
| 26 | 3.47 to 3.95 | 0.27 | 0.26 | 0.971 | O 56% |
| 27 | 3.61 to 4.15 | 0.11 | 0.19 | 0.969 | O 54% |
| 28 | 3.88 to 4.21 | 0.09 | 0.18 | 0.966 | O 53% |
| 29 | 4.02 to 4.32 | 0.13 | 0.22 | 0.964 | O 53% |
| 30 | 4.12 to 4.49 | 0.23 | 0.27 | 0.961 | O 51% |
| 31 | 4.32 to 4.61 | 0.18 | 0.26 | 0.959 | O 47% |
| 32 | 4.47 to 4.75 | 0.39 | 0.46 | 0.956 | O 49% |
| 33 | 4.61 to 4.99 | 0.31 | 0.38 | 0.953 | O 49% |
| 34 | 4.74 to 5.15 | 0.35 | 0.48 | 0.950 | O 50% |
| 35 | 4.90 to 5.45 | 0.28 | 0.33 | 0.945 | O 59% |
| 36 | 5.07 to 5.59 | 0.42 | 0.40 | 0.942 | O 61% |
| 37 | 5.23 to 5.71 | 0.48 | 0.35 | 0.939 | O 61% |
| 38 | 5.37 to 5.77 | 0.35 | 0.24 | 0.936 | O 61% |
| 39 | 5.50 to 5.94 | 0.37 | 0.28 | 0.933 | O 63% |
| 40 | 5.64 to 6.06 | 0.32 | 0.23 | 0.930 | O 64% |
| 41 | 5.75 to 6.31 | 0.26 | 0.21 | 0.927 | O 66% |
| 42 | 5.86 to 6.38 | 0.30 | 0.21 | 0.924 | O 68% |
| 43 | 5.96 to 6.51 | 0.26 | 0.21 | 0.921 | O 65% |
| 44 | 6.15 to 6.89 | 0.23 | 0.22 | 0.917 | O 66% |
| 45 | 6.32 to 7.02 | 0.29 | 0.23 | 0.913 | O 69% |
| 46 | 6.44 to 7.10 | 0.15 | 0.21 | 0.910 | O 67% |
| 47 | 6.53 to 7.19 | 0.25 | 0.24 | 0.907 | O 70% |
| 48 | 6.63 to 7.27 | 0.24 | 0.19 | 0.904 | O 69% |
| 49 | 6.70 to 7.44 | 0.18 | 0.20 | 0.900 | O 71% |
| 50 | 7.03 to 7.59 | 0.18 | 0.17 | 0.895 | O 70% |
| 51 | 7.19 to 7.67 | 0.22 | 0.16 | 0.891 | O 71% |
| 52 | 7.35 to 7.84 | 0.16 | 0.14 | 0.887 | O 72% |
| 53 | 7.52 to 7.91 | 0.17 | 0.16 | 0.882 | O 72% |
| 54 | 7.65 to 8.06 | 0.31 | 0.18 | 0.877 | O 72% |
| 55 | 7.77 to 8.27 | 0.27 | 0.20 | 0.872 | O 74% |
| 56 | 8.09 to 8.40 | 0.26 | 0.17 | 0.867 | O 73% |
| 57 | 8.27 to 8.56 | 0.20 | 0.11 | 0.863 | O 74% |
| 58 | 8.37 to 8.64 | 0.21 | 0.11 | 0.859 | O 73% |
| 59 | 8.46 to 8.89 | 0.25 | 0.13 | 0.855 | O 72% |
| 60 | 8.60 to 8.96 | 0.21 | 0.13 | 0.851 | O 75% |
| 61 | 8.74 to 9.07 | 0.24 | 0.17 | 0.847 | O 74% |
| 62 | 8.92 to 9.20 | 0.20 | 0.19 | 0.842 | O 74% |
| 63 | 9.02 to 9.40 | 0.09 | 0.14 | 0.837 | O 75% |
| 64 | 9.17 to 9.50 | 0.10 | 0.14 | 0.833 | O 76% |
| 65 | 9.28 to 9.63 | 0.15 | 0.13 | 0.829 | O 76% |
| 66 | 9.50 to 9.78 | 0.15 | 0.14 | 0.825 | O 76% |
| 67 | 9.61 to 9.90 | 0.12 | 0.12 | 0.820 | O 76% |
| 68 | 9.72 to 10.08 | 0.00 | 0.12 | 0.815 | O 77% |
| 69 | 9.86 to 10.15 | −0.04 | 0.10 | 0.811 | O 78% |
| 70 | 10.05 to 10.34 | 0.10 | 0.12 | 0.805 | O 77% |
| 71 | 10.24 to 10.44 | 0.16 | 0.13 | 0.800 | O 75% |
| 72 | 10.40 to 10.58 | 0.15 | 0.11 | 0.795 | O 77% |
| 73 | 10.51 to 10.71 | 0.14 | 0.13 | 0.791 | O 77% |
| 74 | 10.65 to 10.85 | 0.14 | 0.10 | 0.785 | O 76% |
| 75 | 10.79 to 10.96 | 0.20 | 0.09 | 0.782 | O 76% |
| 76 | 10.91 to 11.08 | 0.16 | 0.13 | 0.777 | O 80% |
| 77 | 11.04 to 11.28 | 0.25 | 0.14 | 0.771 | O 79% |
| 78 | 11.24 to 11.51 | 0.20 | 0.18 | 0.765 | O 79% |
| 79 | 11.33 to 11.62 | 0.19 | 0.17 | 0.761 | O 80% |
| 80 | 11.39 to 11.76 | 0.27 | 0.11 | 0.757 | O 78% |
| 81 | 11.49 to 11.88 | 0.31 | 0.07 | 0.753 | O 79% |
| 82 | 11.79 to 12.02 | 0.28 | 0.08 | 0.746 | O 79% |
| 83 | 11.94 to 12.13 | 0.31 | 0.09 | 0.741 | O 79% |
| 84 | 12.02 to 12.21 | 0.24 | 0.09 | 0.738 | O 78% |
| 85 | 12.15 to 12.36 | 0.29 | 0.09 | 0.733 | O 80% |
| 86 | 12.28 to 12.46 | 0.27 | 0.08 | 0.729 | O 79% |
| 87 | 12.40 to 12.56 | 0.33 | 0.11 | 0.725 | O 79% |
| 88 | 12.53 to 12.68 | 0.32 | 0.10 | 0.721 | O 80% |
| 89 | 12.64 to 12.84 | 0.28 | 0.11 | 0.715 | O 81% |
| 90 | 12.78 to 12.94 | 0.30 | 0.10 | 0.711 | O 81% |
| 91 | 12.87 to 13.05 | 0.37 | 0.10 | 0.707 | O 82% |
| 92 | 13.01 to 13.18 | 0.39 | 0.11 | 0.703 | O 81% |
| 93 | 13.12 to 13.27 | 0.36 | 0.11 | 0.699 | O 80% |
| 94 | 13.20 to 13.39 | 0.35 | 0.11 | 0.695 | O 80% |
| 95 | 13.34 to 13.48 | 0.35 | 0.07 | 0.691 | O 78% |
| 96 | 13.49 to 13.68 | 0.24 | 0.07 | 0.685 | O 75% |
| 97 | 13.59 to 13.84 | 0.30 | 0.08 | 0.680 | O 74% |
| 98 | 13.67 to 14.09 | 0.27 | 0.07 | 0.674 | O 72% |
| 99 | 13.84 to 14.24 | 0.31 | 0.09 | 0.667 | O 72% |
| 100 | 14.12 to 14.49 | 0.31 | 0.11 | 0.658 | O 71% |
| 101 | 14.26 to 14.74 | 0.22 | 0.08 | 0.651 | O 70% |
| 102 | 14.53 to 15.09 | 0.32 | 0.10 | 0.640 | O 71% |
| 103 | 14.79 to 15.38 | 0.38 | 0.06 | 0.627 | O 70% |
| 104 | 15.05 to 15.59 | 0.38 | 0.10 | 0.619 | O 71% |
| 105 | 15.53 to 15.89 | 0.47 | 0.10 | 0.604 | O 68% |
| 106 | 16.17 to 16.39 | 0.40 | 0.04 | 0.585 | O 64% |
| 107 | 16.24 to 16.62 | 0.39 | 0.04 | 0.578 | O 63% |
| 108 | 16.63 to 16.91 | 0.31 | 0.06 | 0.567 | O 62% |
| 109 | 16.79 to 17.05 | 0.32 | 0.06 | 0.562 | O 61% |
| 110 | 17.05 to 17.49 | 0.43 | 0.05 | 0.550 | O 63% |
| 111 | 17.48 to 17.73 | 0.48 | 0.03 | 0.537 | O 62% |
| 112 | 17.72 to 18.02 | 0.42 | 0.04 | 0.526 | O 59% |
| 113 | 18.49 to 19.02 | 0.36 | 0.03 | 0.495 | O 55% |
| 114 | 19.26 to 19.58 | 0.29 | 0.02 | 0.474 | O 56% |
| 115 | 19.53 to 19.77 | 0.28 | 0.03 | 0.465 | O 53% |
| 116 | 19.84 to 20.12 | 0.29 | 0.03 | 0.454 | O 50% |
| 117 | 20.08 to 20.34 | 0.31 | 0.02 | 0.446 | O 47% |
| 118 | 20.38 to 20.68 | 0.30 | 0.02 | 0.435 | O 48% |
| 119 | 20.55 to 20.84 | 0.29 | 0.04 | 0.431 | O 48% |
| 120 | 20.77 to 21.03 | 0.31 | 0.02 | 0.426 | O 48% |
| 121 | 21.11 to 21.23 | 0.33 | 0.02 | 0.415 | Si 45% |
| 122 | 21.77 to 22.13 | 0.30 | 0.04 | 0.391 | Si 59% |
| 123 | 22.38 to 22.59 | 0.35 | 0.03 | 0.375 | Si 57% |
| 124 | 22.66 to 22.88 | 0.36 | 0.05 | 0.367 | Si 59% |
| 125 | 22.91 to 23.24 | 0.35 | 0.04 | 0.357 | Si 62% |
| 126 | 23.21 to 23.43 | 0.36 | 0.02 | 0.350 | Si 63% |
| 127 | 23.48 to 23.69 | 0.34 | 0.03 | 0.343 | Si 52% |
| 128 | 23.63 to 23.77 | 0.40 | 0.05 | 0.339 | O 60% |
| 129 | 23.73 to 23.93 | 0.38 | 0.06 | 0.336 | Si 49% |
| 130 | 23.89 to 24.10 | 0.34 | 0.06 | 0.331 | Si 52% |
| 131 | 23.97 to 24.20 | 0.29 | 0.05 | 0.328 | Si 63% |
| 132 | 24.21 to 24.45 | 0.27 | 0.03 | 0.322 | Si 72% |
| 133 | 24.36 to 24.58 | 0.27 | 0.02 | 0.318 | Si 77% |
| 134 | 24.58 to 24.64 | 0.25 | 0.01 | 0.315 | Si 79% |
| 135 | 26.89 to 27.12 | −0.06 | 0.01 | 0.255 | O 88% |
| 136 | 27.76 to 27.87 | 0.31 | 0.08 | 0.237 | O 72% |
| 137 | 27.88 to 28.02 | 0.12 | 0.07 | 0.234 | O 80% |
| 138 | 28.02 to 28.22 | 0.39 | 0.04 | 0.231 | O 67% |
| 139 | 29.06 to 29.19 | 0.00 | 0.00 | 0.210 | O 77% |
| 140 | 29.35 to 29.72 | 0.01 | 0.01 | 0.203 | O 78% |
| 141 | 29.95 to 30.02 | 0.05 | 0.01 | 0.193 | O 75% |
| 142 | 30.07 to 30.14 | 0.06 | 0.01 | 0.191 | O 68% |
| 143 | 30.20 to 30.31 | 0.02 | 0.03 | 0.188 | O 72% |
| 144 | 30.29 to 30.43 | 0.02 | 0.02 | 0.187 | O 74% |
| 145 | 30.44 to 30.56 | 0.03 | 0.03 | 0.184 | O 77% |
| 146 | 30.55 to 31.00 | 0.05 | 0.02 | 0.179 | O 77% |
| 147 | 31.11 to 31.29 | 0.12 | 0.03 | 0.172 | O 71% |
| 148 | 31.33 to 31.57 | 0.10 | 0.03 | 0.168 | O 72% |
| 149 | 31.55 to 31.72 | 0.07 | 0.03 | 0.165 | O 74% |
| 150 | 31.85 to 31.91 | −0.11 | 0.02 | 0.161 | O 76% |
| 151 | 31.96 to 32.07 | −0.14 | 0.04 | 0.159 | O 77% |
| 152 | 32.11 to 32.33 | 0.00 | 0.04 | 0.155 | O 80% |
| 153 | 32.25 to 32.48 | 0.01 | 0.02 | 0.152 | O 76% |
| 154 | 32.46 to 32.57 | 0.03 | 0.02 | 0.151 | O 76% |
| 155 | 32.68 to 32.89 | −0.03 | 0.02 | 0.147 | O 79% |
| 156 | 32.77 to 33.14 | −0.01 | 0.02 | 0.144 | O 78% |
| 157 | 33.03 to 33.38 | −0.03 | 0.03 | 0.141 | O 78% |
| 158 | 33.38 to 33.98 | −0.14 | 0.06 | 0.132 | O 78% |
| 159 | 33.79 to 34.21 | −0.16 | 0.03 | 0.129 | O 79% |
| 160 | 34.22 to 34.61 | −0.13 | 0.04 | 0.124 | O 81% |
| 161 | 34.48 to 34.73 | −0.13 | 0.03 | 0.122 | O 80% |
| 162 | 34.65 to 34.79 | −0.17 | 0.03 | 0.120 | O 80% |
| 163 | 34.77 to 34.90 | −0.13 | 0.07 | 0.119 | O 79% |
| 164 | 34.88 to 35.09 | −0.10 | 0.04 | 0.117 | O 79% |
| 165 | 35.03 to 35.26 | −0.18 | 0.06 | 0.115 | O 78% |
| 166 | 35.20 to 35.46 | −0.10 | 0.08 | 0.113 | O 78% |
| 167 | 35.33 to 35.92 | −0.12 | 0.08 | 0.109 | O 77% |
| 168 | 35.97 to 36.29 | −0.22 | 0.09 | 0.104 | O 79% |

#### Expansion to first order

Warming at a fixed cell builds up a thermal pressure, positive in compression, whose slope with temperature is Σ c·γᵢ/V over the modes, where c is a mode's heat capacity. Letting the cell yield turns that into α = S·Σ c·γ/V. At 300 K, Cv = 1.9298 k per atom and V = 15.398 Å³ per atom, so Cv/V = 1.7303 MPa/K.

| Direction | γ, weighted by heat capacity | Thermal pressure's slope (MPa/K) | α (10⁻⁶/K) |
| --- | --- | --- | --- |
| xx | 0.378 | 0.653 | 14.61 |
| yy | 0.522 | 0.904 | 19.18 |
| zz | 0.332 | 0.574 | 2.54 |
| yz | −0.190 | −0.329 | −25.37 |
| xz | 0.093 | 0.161 | 14.32 |
| xy | −0.068 | −0.117 | −9.66 |

The first three add up to a volume coefficient of 36.3×10⁻⁶/K, and the shears are engineering strains. The tensor's principal values are −5.2, 11.6, 30.0×10⁻⁶/K. Zero-point motion alone swells the static cell by 0.73% in volume. The heat capacity at constant pressure adds T·V·α·C·α, which is 0.0134 k per atom at 300 K.

| T (K) | γ = αBV/Cv | α along a (10⁻⁶/K) | along b | along c | α volume | Volume over the static one (%) | Cp (J/(K mol of atoms)) |
| --- | --- | --- | --- | --- | --- | --- | --- |
| 30 | 1.307 | 3.68 | 6.24 | 4.56 | 10.19 | 0.738 | 1.571 |
| 40 | 1.139 | 5.01 | 8.52 | 5.87 | 13.56 | 0.750 | 2.398 |
| 50 | 1.018 | 6.07 | 10.29 | 6.85 | 16.11 | 0.765 | 3.188 |
| 75 | 0.818 | 8.01 | 13.30 | 8.51 | 20.49 | 0.811 | 5.055 |
| 100 | 0.698 | 9.40 | 15.31 | 9.67 | 23.56 | 0.866 | 6.814 |
| 125 | 0.624 | 10.50 | 16.84 | 10.61 | 26.07 | 0.928 | 8.438 |
| 150 | 0.576 | 11.43 | 18.09 | 11.41 | 28.23 | 0.996 | 9.906 |
| 200 | 0.518 | 12.88 | 20.03 | 12.66 | 31.77 | 1.147 | 12.411 |
| 250 | 0.482 | 13.93 | 21.38 | 13.56 | 34.41 | 1.312 | 14.461 |
| 300 | 0.456 | 14.68 | 22.30 | 14.20 | 36.33 | 1.490 | 16.157 |
| 350 | 0.436 | 15.22 | 22.93 | 14.66 | 37.72 | 1.675 | 17.561 |
| 400 | 0.420 | 15.60 | 23.36 | 14.99 | 38.73 | 1.866 | 18.719 |
| 450 | 0.408 | 15.88 | 23.66 | 15.24 | 39.48 | 2.062 | 19.672 |
| 500 | 0.398 | 16.09 | 23.87 | 15.42 | 40.04 | 2.261 | 20.459 |
| 600 | 0.384 | 16.37 | 24.14 | 15.67 | 40.80 | 2.665 | 21.656 |
| 700 | 0.375 | 16.54 | 24.28 | 15.82 | 41.27 | 3.076 | 22.499 |
| 800 | 0.368 | 16.66 | 24.37 | 15.92 | 41.58 | 3.490 | 23.114 |
| 900 | 0.363 | 16.73 | 24.43 | 15.99 | 41.80 | 3.907 | 23.575 |
| 1000 | 0.360 | 16.79 | 24.47 | 16.04 | 41.95 | 4.326 | 23.933 |

Under 30 K the mesh is too coarse for the few modes that count.

#### The quasi-harmonic approximation over volume

At each of these volumes the cell's shape and the atoms were relaxed in the static potential, and the phonons were calculated again. Energies are in meV per atom, the static one being measured from the static minimum.

| Change (%) | Volume (Å³/atom) | Static energy | Static pressure (GPa) | Lowest mode (THz) | Mean (THz) | Phonons' free energy at 0 K | 300 K | 600 K | 900 K | In the fit |
| --- | --- | --- | --- | --- | --- | --- | --- | --- | --- | --- |
| −3.5 | 14.859 | 1.34 | 0.817 | 0.05 | 15.034 | 93.27 | 67.44 | −8.08 | −117.42 | no |
| −2.0 | 15.090 | 0.43 | 0.453 | 0.05i | 14.997 | 93.04 | 66.97 | −8.92 | −118.65 | yes |
| −1.0 | 15.244 | 0.11 | 0.223 | 0.07i | 14.973 | 92.88 | 66.66 | −9.48 | −119.47 | yes |
| 0.0 | 15.398 | 0.00 | 0.000 | 0.11i | 14.948 | 92.73 | 66.35 | −10.04 | −120.29 | yes |
| 1.0 | 15.552 | 0.10 | −0.212 | 0.13i | 14.923 | 92.58 | 66.01 | −10.64 | −121.17 | yes |
| 2.0 | 15.706 | 0.40 | −0.408 | 0.15i | 14.898 | 92.42 | 65.65 | −11.31 | −122.16 | yes |
| 3.5 | 15.937 | 1.15 | −0.670 | 0.09i | 14.866 | 92.22 | 65.20 | −12.11 | −123.34 | yes |
| 5.0 | 16.168 | 2.41 | −1.077 | 0.10 | 14.820 | 91.94 | 64.90 | −12.56 | −123.96 | yes |
| 7.0 | 16.476 | 4.98 | −1.594 | 0.15 | 14.759 | 91.55 | 64.46 | −13.22 | −124.88 | yes |
| 9.5 | 16.861 | 9.54 | −2.193 | 0.13 | 14.679 | 91.06 | 63.86 | −14.12 | −126.15 | yes |

Modes that are imaginary or under 0.1 THz are left out of the sums, and take their entropy with them. So the fit uses the longest run of volumes round the static one in which a real lowest mode keeps a third of its frequency, the share that is left out changes by under 0.05%, the cell relaxed, and the results lie on smooth curves.

The static energy is fitted by a third-order Birch–Murnaghan curve, which gives the calculated pressures within 0.09 GPa, and the phonons' free energy by a parabola, which misses it at 300 K by at most 0.062 meV per atom. Their sum F is least at the equilibrium volume. There B = V·∂²F/∂V², α = (∂s/∂V)/B with s the entropy, and Cp = Cv + T·V·B·α².

| T (K) | Volume (Å³/atom) | B (GPa) | α volume (10⁻⁶/K) | The same to first order | Cp (J/(K mol of atoms)) |
| --- | --- | --- | --- | --- | --- |
| 0 | 15.5420 | 19.6 | 0.0 | 0.0 | 0.000 |
| 50 | 15.5486 | 19.9 | 17.3 | 16.1 | 3.215 |
| 75 | 15.5562 | 20.2 | 21.6 | 20.5 | 5.078 |
| 100 | 15.5650 | 20.4 | 24.3 | 23.6 | 6.835 |
| 125 | 15.5752 | 20.8 | 26.3 | 26.1 | 8.457 |
| 150 | 15.5858 | 21.1 | 27.9 | 28.2 | 9.923 |
| 200 | 15.6084 | 21.7 | 30.0 | 31.8 | 12.420 |
| 250 | 15.6323 | 22.4 | 31.1 | 34.4 | 14.459 |
| 300 | 15.6566 | 23.0 | 31.5 | 36.3 | 16.141 |
| 350 | 15.6814 | 23.6 | 31.4 | 37.7 | 17.529 |
| 400 | 15.7058 | 24.3 | 31.1 | 38.7 | 18.669 |
| 450 | 15.7301 | 24.9 | 30.5 | 39.5 | 19.605 |
| 500 | 15.7540 | 25.5 | 29.9 | 40.0 | 20.373 |
| 600 | 15.8001 | 26.7 | 28.4 | 40.8 | 21.531 |
| 700 | 15.8435 | 27.8 | 27.0 | 41.3 | 22.335 |
| 800 | 15.8855 | 28.9 | 25.5 | 41.6 | 22.909 |
| 900 | 15.9249 | 30.0 | 24.2 | 41.8 | 23.328 |
| 1000 | 15.9626 | 31.0 | 23.0 | 41.9 | 23.642 |

#### Error bars

The first-order calculation was repeated with a supercell of 1176 atoms, a mesh of 6×6×4 and strains of ±1.0%. Its lowest mode is 0.38i THz. At 300 K the two runs give the following.

| Run | α along a (10⁻⁶/K) | along b | along c | α volume | γ = αBV/Cv | Static B (GPa) | Cp (J/(K mol of atoms)) | Entropy (J/(K mol of atoms)) |
| --- | --- | --- | --- | --- | --- | --- | --- | --- |
| Main | 14.68 | 22.30 | 14.20 | 36.33 | 0.46 | 21.71 | 16.16 | 17.56 |
| Repeated | 12.58 | 20.52 | 13.21 | 31.86 | 0.40 | 21.61 | 16.14 | 17.57 |

The fit over volume was repeated without an outer volume.

| Fit | B (GPa) | α volume (10⁻⁶/K) |
| --- | --- | --- |
| All volumes | 23.01 | 31.51 |
| Without the smallest | 22.30 | 33.59 |

| Value | Source | Arithmetic | Change |
| --- | --- | --- | --- |
| Volume expansion, first order (10⁻⁶/K) | supercell, mesh and strain | 31.86 − 36.33 | −4.47 |
| Volume expansion, first order (10⁻⁶/K) | the two theories | 31.51 − 36.33 | −4.82 |
| Volume expansion, quasi-harmonic over volume (10⁻⁶/K) | the two theories | 36.33 − 31.51 | 4.82 |
| Volume expansion, quasi-harmonic over volume (10⁻⁶/K) | the fit's range | 33.59 − 31.51 | 2.08 |
| Grüneisen parameter, αBV/Cv | supercell, mesh and strain | 0.40 − 0.46 | −0.06 |
| Grüneisen parameter, αBV/Cv | the two theories | −4.82 × 0.0125, which is BV/Cv in 10⁶ K | −0.06 |
| Cp (J/(K mol of atoms)) | supercell, mesh and strain | 16.14 − 16.16 | −0.02 |
| Cp (J/(K mol of atoms)) | the expansion's bar | 2 × 6.57/46.73 × 0.11, which is Cp − Cv; 46.73 is the sum of the principal expansions without their signs | 0.03 |
| Vibrational entropy (J/(K mol of atoms)) | supercell, mesh and strain | 17.57 − 17.56 | 0.01 |
| Static bulk modulus (GPa) | supercell, mesh and strain | 21.61 − 21.71 | −0.10 |
| Bulk modulus, quasi-harmonic over volume (GPa) | the fit's range | 22.30 − 23.01 | −0.71 |

A value's bar is the root of the sum of the squares of its changes, and at least one in the last place that is printed.

### Ordering F3-1

The ordering (P1, 28 atoms) was taken from DFT and relaxed again in the learned potential, since phonons need a structure at rest in the forces that are used. Its volume went from 15.126 to 15.429 Å³ per atom, a change of 2.0%, and the furthest that an atom moved within the cell was 0.207 Å. The conventional cell is then a = 4.937, b = 8.480 and c = 11.047 Å, with α = 69.2°, β = 88.2° and γ = 88.5°.

The force constants come from moving each of the 28 atoms of the primitive cell by ±0.02 Å along three axes, in a supercell of 2856 atoms whose shortest repeat is 36.8 Å. On a mesh of 12×8×6 wave vectors, which avoids Γ, the frequencies reach 36.46 THz and average 14.95 THz. The lowest is 0.17 THz, so none is imaginary.

The mesh's modes are spread as follows, per atom of the crystal. Each mode is divided among the elements by their shares of its kinetic energy.

| Frequency (THz) | All | O | Si | Ge | Sn |
| --- | --- | --- | --- | --- | --- |
| 0.00 to 1.22 | 0.0406 | 0.0157 | 0.0064 | 0.0046 | 0.0139 |
| 1.22 to 2.43 | 0.2106 | 0.0899 | 0.0265 | 0.0226 | 0.0716 |
| 2.43 to 3.65 | 0.1943 | 0.0987 | 0.0239 | 0.0235 | 0.0482 |
| 3.65 to 4.86 | 0.1474 | 0.0762 | 0.0187 | 0.0213 | 0.0313 |
| 4.86 to 6.08 | 0.1473 | 0.0914 | 0.0181 | 0.0149 | 0.0230 |
| 6.08 to 7.29 | 0.1426 | 0.0980 | 0.0186 | 0.0183 | 0.0077 |
| 7.29 to 8.51 | 0.1468 | 0.1044 | 0.0206 | 0.0177 | 0.0041 |
| 8.51 to 9.72 | 0.1570 | 0.1142 | 0.0182 | 0.0218 | 0.0029 |
| 9.72 to 10.94 | 0.1533 | 0.1177 | 0.0221 | 0.0112 | 0.0023 |
| 10.94 to 12.16 | 0.1539 | 0.1242 | 0.0238 | 0.0041 | 0.0018 |
| 12.16 to 13.37 | 0.1875 | 0.1513 | 0.0304 | 0.0036 | 0.0022 |
| 13.37 to 14.59 | 0.1131 | 0.0806 | 0.0292 | 0.0015 | 0.0018 |
| 14.59 to 15.80 | 0.0764 | 0.0538 | 0.0165 | 0.0045 | 0.0016 |
| 15.80 to 17.02 | 0.0619 | 0.0405 | 0.0156 | 0.0052 | 0.0006 |
| 17.02 to 18.23 | 0.0852 | 0.0528 | 0.0195 | 0.0123 | 0.0006 |
| 18.23 to 19.45 | 0.0179 | 0.0094 | 0.0069 | 0.0015 | 0.0001 |
| 19.45 to 20.66 | 0.0714 | 0.0365 | 0.0285 | 0.0061 | 0.0003 |
| 20.66 to 21.88 | 0.0542 | 0.0229 | 0.0275 | 0.0038 | 0.0001 |
| 21.88 to 23.10 | 0.0415 | 0.0157 | 0.0242 | 0.0015 | 0.0000 |
| 23.10 to 24.31 | 0.1305 | 0.0520 | 0.0733 | 0.0052 | 0.0001 |
| 24.31 to 25.53 | 0.0595 | 0.0129 | 0.0464 | 0.0002 | 0.0000 |
| 25.53 to 26.74 | 0.0175 | 0.0156 | 0.0001 | 0.0018 | 0.0000 |
| 26.74 to 27.96 | 0.0511 | 0.0450 | 0.0019 | 0.0042 | 0.0000 |
| 27.96 to 29.17 | 0.0386 | 0.0258 | 0.0123 | 0.0005 | 0.0000 |
| 29.17 to 30.39 | 0.0697 | 0.0505 | 0.0180 | 0.0011 | 0.0000 |
| 30.39 to 31.60 | 0.0548 | 0.0399 | 0.0146 | 0.0003 | 0.0000 |
| 31.60 to 32.82 | 0.1617 | 0.1237 | 0.0374 | 0.0006 | 0.0000 |
| 32.82 to 34.03 | 0.0118 | 0.0090 | 0.0027 | 0.0001 | 0.0000 |
| 34.03 to 35.25 | 0.1301 | 0.1042 | 0.0255 | 0.0003 | 0.0000 |
| 35.25 to 36.47 | 0.0719 | 0.0561 | 0.0157 | 0.0001 | 0.0000 |

#### Heat capacity and entropy

With x = hν/kT, a mode adds k·x²eˣ/(eˣ − 1)² to the heat capacity, k[x/(eˣ − 1) − ln(1 − e⁻ˣ)] to the entropy, and hν/2 + kT ln(1 − e⁻ˣ) to the free energy. These are averaged over the mesh, and given per atom. The mean square frequency is 334.97 THz², which corresponds to a Debye temperature of (h/k)·√(5⟨ν²⟩/3) = 1134 K.

| T (K) | Free energy (meV) | Energy (meV) | Entropy (k) | Cv (k) | Cv (J/(g K)) |
| --- | --- | --- | --- | --- | --- |
| 0 | 92.73 | 92.73 | 0.0000 | 0.0000 | 0.0000 |
| 30 | 92.67 | 92.90 | 0.0880 | 0.1893 | 0.0525 |
| 40 | 92.56 | 93.10 | 0.1562 | 0.2889 | 0.0801 |
| 50 | 92.40 | 93.39 | 0.2309 | 0.3838 | 0.1065 |
| 75 | 91.69 | 94.46 | 0.4293 | 0.6076 | 0.1686 |
| 100 | 90.54 | 96.00 | 0.6333 | 0.8182 | 0.2270 |
| 125 | 88.96 | 97.98 | 0.8371 | 1.0124 | 0.2809 |
| 150 | 86.94 | 100.35 | 1.0374 | 1.1877 | 0.3295 |
| 200 | 81.63 | 106.13 | 1.4215 | 1.4862 | 0.4123 |
| 250 | 74.73 | 113.08 | 1.7802 | 1.7296 | 0.4798 |
| 300 | 66.33 | 120.98 | 2.1138 | 1.9304 | 0.5355 |
| 350 | 56.55 | 129.66 | 2.4243 | 2.0959 | 0.5815 |
| 400 | 45.47 | 139.00 | 2.7133 | 2.2319 | 0.6192 |
| 450 | 33.19 | 148.86 | 2.9828 | 2.3434 | 0.6501 |
| 500 | 19.79 | 159.16 | 3.2346 | 2.4349 | 0.6755 |
| 600 | −10.09 | 180.77 | 3.6915 | 2.5727 | 0.7137 |
| 700 | −43.68 | 203.38 | 4.0957 | 2.6682 | 0.7402 |
| 800 | −80.56 | 226.68 | 4.4567 | 2.7363 | 0.7591 |
| 900 | −120.39 | 250.49 | 4.7820 | 2.7860 | 0.7729 |
| 1000 | −162.89 | 274.66 | 5.0776 | 2.8233 | 0.7832 |

#### Stiffness

The cell was strained by ±0.6% in each of the six Voigt directions, with shears as engineering strains, and its atoms were relaxed each time. x, y and z are the Cartesian axes in which the conventional cell's unit vectors are a = (1.000, 0.000, 0.000), b = (0.027, 1.000, 0.000), c = (0.031, 0.354, 0.935). Stresses are in GPa, and positive in tension.

| Strain | xx | yy | zz | yz | xz | xy | Energy (meV/atom) | Largest shift (Å) |
| --- | --- | --- | --- | --- | --- | --- | --- | --- |
| +xx | 0.360 | −0.017 | 0.021 | −0.001 | −0.007 | −0.006 | 0.105 | 0.045 |
| −xx | −0.366 | 0.021 | −0.026 | −0.002 | 0.005 | 0.009 | 0.105 | 0.045 |
| +yy | −0.019 | 0.389 | 0.045 | 0.051 | 0.032 | −0.060 | 0.114 | 0.043 |
| −yy | 0.019 | −0.400 | −0.053 | −0.056 | −0.028 | 0.057 | 0.115 | 0.037 |
| +zz | 0.022 | 0.048 | 0.418 | −0.024 | −0.035 | −0.023 | 0.121 | 0.043 |
| −zz | −0.026 | −0.052 | −0.421 | 0.026 | 0.032 | 0.025 | 0.122 | 0.042 |
| +yz | 0.000 | 0.055 | −0.026 | 0.131 | −0.023 | 0.008 | 0.043 | 0.025 |
| −yz | 0.000 | −0.052 | 0.023 | −0.127 | 0.025 | −0.009 | 0.042 | 0.028 |
| +xz | −0.006 | 0.029 | −0.035 | −0.024 | 0.124 | −0.045 | 0.041 | 0.018 |
| −xz | 0.005 | −0.031 | 0.033 | 0.024 | −0.124 | 0.045 | 0.041 | 0.018 |
| +xy | −0.007 | −0.059 | −0.023 | 0.009 | −0.045 | 0.225 | 0.070 | 0.017 |
| −xy | 0.008 | 0.059 | 0.024 | −0.008 | 0.046 | −0.227 | 0.066 | 0.016 |

Each column of the stiffness is the difference between two such stresses over 0.012. So C₁₁ = (0.360 − (−0.366))/0.012 = 60.5 GPa. Making the matrix symmetric and giving it the relaxed structure's symmetry changes no entry by more than 0.1 GPa.

| C (GPa) | xx | yy | zz | yz | xz | xy |
| --- | --- | --- | --- | --- | --- | --- |
| xx | 60.5 | −3.2 | 3.9 | 0.0 | −1.0 | −1.3 |
| yy | −3.2 | 65.7 | 8.2 | 8.9 | 5.0 | −9.8 |
| zz | 3.9 | 8.2 | 69.9 | −4.1 | −5.6 | −3.9 |
| yz | 0.0 | 8.9 | −4.1 | 21.5 | −4.0 | 1.4 |
| xz | −1.0 | 5.0 | −5.6 | −4.0 | 20.7 | −7.5 |
| xy | −1.3 | −9.8 | −3.9 | 1.4 | −7.5 | 37.7 |

Its least eigenvalue is 13.5 GPa, so it resists every strain. Its inverse is the compliance S, and one over the sum of S's upper left nine entries is the static bulk modulus under even pressure, 22.5 GPa.

#### Grüneisen parameters

The force constants were calculated again in each of the twelve strained cells. A mode with eigenvector e and angular frequency ω then has γᵢ = −⟨e|∂D/∂εᵢ|e⟩/(2ω²) = −∂ln ω/∂εᵢ, where D is the dynamical matrix, and its volume parameter is the mean of γ along x, y and z. The optical modes at Γ are these. Modes within 0.005 THz share their mean. No separate long-range electric term is added to the phonons, so the splitting of longitudinal from transverse optical modes is missing at Γ and rough near it.

| Mode | THz | Mostly | γ xx | γ yy | γ zz | γ volume |
| --- | --- | --- | --- | --- | --- | --- |
| 4 | 1.01 | O 45% | 2.95 | 6.42 | 0.19 | 3.19 |
| 5 | 1.17 | O 71% | 4.51 | −0.89 | 8.40 | 4.01 |
| 6 | 1.21 | O 61% | 4.45 | 6.44 | 6.76 | 5.88 |
| 7 | 1.76 | O 55% | 2.44 | 4.60 | 1.33 | 2.79 |
| 8 | 2.01 | O 54% | 1.13 | 0.96 | −1.19 | 0.30 |
| 9 | 2.46 | O 46% | 2.40 | 1.72 | 2.48 | 2.20 |
| 10 | 2.52 | O 45% | 1.96 | 3.82 | 2.69 | 2.82 |
| 11 | 2.87 | O 57% | 1.66 | 3.18 | 0.80 | 1.88 |
| 12 | 2.97 | Sn 46% | 0.93 | 0.25 | 0.80 | 0.66 |
| 13 | 3.23 | O 46% | 0.74 | −0.11 | −0.16 | 0.16 |
| 14 | 3.68 | O 43% | 0.88 | 1.69 | 1.42 | 1.33 |
| 15 | 3.99 | O 52% | 1.91 | 0.24 | 0.51 | 0.89 |
| 16 | 4.36 | O 48% | 0.97 | 0.43 | 0.69 | 0.70 |
| 17 | 4.63 | O 39% | 0.70 | 0.75 | 0.07 | 0.51 |
| 18 | 4.92 | O 60% | 2.59 | 2.54 | 0.54 | 1.89 |
| 19 | 5.46 | O 82% | 1.70 | 2.22 | 0.85 | 1.59 |
| 20 | 5.55 | O 71% | 0.23 | 0.56 | −0.29 | 0.16 |
| 21 | 5.89 | O 69% | 0.33 | 0.22 | 0.09 | 0.21 |
| 22 | 6.01 | O 51% | 0.63 | 0.22 | 0.19 | 0.35 |
| 23 | 6.79 | O 63% | 0.40 | 0.26 | −0.11 | 0.18 |
| 24 | 6.92 | Ge 43% | 0.18 | −0.18 | 0.03 | 0.01 |
| 25 | 7.17 | O 81% | 0.09 | 0.47 | 0.15 | 0.23 |
| 26 | 7.51 | O 78% | −0.49 | −0.21 | −0.35 | −0.35 |
| 27 | 8.00 | O 75% | 0.49 | 0.41 | 0.21 | 0.37 |
| 28 | 8.17 | O 76% | 0.19 | 0.06 | 0.29 | 0.18 |
| 29 | 8.31 | O 82% | 0.07 | 0.03 | 0.20 | 0.10 |
| 30 | 8.59 | O 88% | −0.38 | −0.22 | −0.14 | −0.25 |
| 31 | 8.99 | O 79% | −0.01 | 0.51 | 0.20 | 0.23 |
| 32 | 9.25 | O 66% | 0.21 | 0.39 | 0.00 | 0.20 |
| 33 | 9.26 | O 75% | 0.21 | 0.39 | 0.00 | 0.20 |
| 34 | 9.66 | O 67% | 0.11 | 0.13 | 0.23 | 0.16 |
| 35 | 10.14 | O 73% | −0.50 | 0.03 | −0.11 | −0.19 |
| 36 | 10.21 | O 77% | −0.29 | −0.17 | −0.11 | −0.19 |
| 37 | 10.41 | O 71% | 0.30 | 0.19 | 0.09 | 0.20 |
| 38 | 10.84 | O 71% | 0.44 | 0.17 | 0.19 | 0.27 |
| 39 | 11.00 | O 80% | −0.09 | 0.24 | 0.22 | 0.12 |
| 40 | 11.52 | O 91% | −0.07 | 0.16 | 0.01 | 0.03 |
| 41 | 11.89 | O 84% | 0.08 | −0.05 | 0.13 | 0.06 |
| 42 | 12.21 | O 80% | 0.38 | 0.55 | 0.33 | 0.42 |
| 43 | 12.65 | O 78% | 0.38 | 0.34 | 0.29 | 0.34 |
| 44 | 12.88 | O 77% | 0.28 | 0.27 | 0.19 | 0.25 |
| 45 | 12.91 | O 81% | 0.54 | 0.64 | 0.34 | 0.51 |
| 46 | 12.98 | O 74% | 0.56 | 0.39 | 0.15 | 0.37 |
| 47 | 13.48 | O 86% | 0.81 | 0.47 | 0.33 | 0.54 |
| 48 | 13.58 | O 69% | 0.46 | 0.17 | 0.40 | 0.34 |
| 49 | 14.01 | O 69% | 0.76 | 0.45 | 0.42 | 0.54 |
| 50 | 14.21 | O 72% | 0.53 | 0.67 | 0.30 | 0.50 |
| 51 | 14.59 | O 80% | 0.11 | 0.00 | 0.25 | 0.12 |
| 52 | 14.80 | O 73% | 0.99 | 0.46 | 0.55 | 0.67 |
| 53 | 15.28 | O 68% | 0.81 | 0.33 | 0.57 | 0.57 |
| 54 | 16.79 | O 59% | 0.46 | 0.34 | 0.37 | 0.39 |
| 55 | 16.98 | O 60% | 0.46 | 0.13 | 0.31 | 0.30 |
| 56 | 17.80 | O 54% | 0.47 | 0.29 | 0.16 | 0.31 |
| 57 | 17.82 | O 69% | 0.88 | 0.32 | 0.44 | 0.54 |
| 58 | 19.59 | O 51% | 0.33 | 0.49 | −0.08 | 0.25 |
| 59 | 20.33 | Si 48% | 0.34 | 0.36 | 0.12 | 0.27 |
| 60 | 20.99 | O 45% | 0.22 | 0.34 | 0.24 | 0.27 |
| 61 | 21.97 | Si 54% | 0.02 | 0.60 | 0.02 | 0.21 |
| 62 | 23.50 | Si 78% | 0.16 | 0.21 | 0.08 | 0.15 |
| 63 | 23.52 | Si 80% | 0.41 | 0.24 | 0.16 | 0.27 |
| 64 | 23.65 | O 64% | 0.13 | 0.45 | 0.82 | 0.47 |
| 65 | 23.90 | Si 69% | 0.30 | 0.39 | 0.20 | 0.30 |
| 66 | 24.12 | Si 72% | 0.27 | 0.37 | 0.16 | 0.27 |
| 67 | 24.30 | Si 73% | 0.29 | 0.24 | 0.08 | 0.21 |
| 68 | 26.11 | O 90% | −0.29 | 0.03 | 0.01 | −0.08 |
| 69 | 27.75 | O 88% | −0.02 | −0.02 | −0.01 | −0.02 |
| 70 | 28.01 | O 67% | 0.09 | 0.29 | 0.79 | 0.39 |
| 71 | 29.47 | O 82% | −0.01 | 0.02 | 0.03 | 0.01 |
| 72 | 30.10 | O 70% | −0.09 | 0.00 | 0.37 | 0.10 |
| 73 | 31.25 | O 74% | −0.02 | 0.11 | 0.33 | 0.14 |
| 74 | 31.76 | O 78% | −0.07 | 0.04 | 0.15 | 0.04 |
| 75 | 31.89 | O 76% | −0.10 | 0.01 | −0.06 | −0.05 |
| 76 | 32.15 | O 77% | −0.16 | −0.14 | −0.10 | −0.13 |
| 77 | 32.38 | O 77% | −0.29 | 0.16 | −0.23 | −0.12 |
| 78 | 32.54 | O 77% | 0.01 | 0.09 | 0.21 | 0.10 |
| 79 | 32.60 | O 76% | −0.15 | −0.05 | 0.03 | −0.06 |
| 80 | 34.05 | O 78% | −0.08 | −0.18 | −0.06 | −0.11 |
| 81 | 34.66 | O 83% | −0.12 | −0.20 | −0.04 | −0.12 |
| 82 | 34.88 | O 78% | −0.11 | −0.28 | −0.12 | −0.17 |
| 83 | 35.28 | O 82% | −0.04 | −0.14 | 0.20 | 0.01 |
| 84 | 35.69 | O 79% | −0.18 | −0.03 | −0.14 | −0.12 |

Over the whole mesh, with the branches numbered by frequency at each wave vector:

| Branch | Range (THz) | Mean γ | Its standard deviation | Heat capacity at 300 K (k) | Mostly |
| --- | --- | --- | --- | --- | --- |
| 1 | 0.17 to 1.50 | 1.74 | 1.15 | 0.997 | O 39% |
| 2 | 0.36 to 1.70 | 1.35 | 0.92 | 0.996 | Sn 39% |
| 3 | 0.49 to 2.07 | 1.01 | 0.71 | 0.995 | O 39% |
| 4 | 1.06 to 2.23 | 0.78 | 0.78 | 0.993 | O 41% |
| 5 | 1.23 to 2.41 | 0.81 | 0.83 | 0.992 | O 41% |
| 6 | 1.32 to 2.49 | 0.94 | 0.83 | 0.990 | O 48% |
| 7 | 1.83 to 2.81 | 0.83 | 0.62 | 0.988 | O 47% |
| 8 | 2.03 to 3.00 | 0.75 | 0.47 | 0.986 | O 49% |
| 9 | 2.30 to 3.17 | 0.88 | 0.53 | 0.984 | O 47% |
| 10 | 2.44 to 3.44 | 0.72 | 0.64 | 0.982 | O 51% |
| 11 | 2.60 to 3.75 | 0.62 | 0.64 | 0.979 | O 53% |
| 12 | 2.84 to 3.93 | 0.39 | 0.33 | 0.976 | O 53% |
| 13 | 3.04 to 4.13 | 0.31 | 0.35 | 0.972 | O 53% |
| 14 | 3.37 to 4.37 | 0.14 | 0.35 | 0.968 | O 57% |
| 15 | 3.93 to 4.66 | 0.23 | 0.34 | 0.962 | O 50% |
| 16 | 4.05 to 5.03 | 0.20 | 0.28 | 0.957 | O 50% |
| 17 | 4.35 to 5.44 | 0.25 | 0.36 | 0.951 | O 50% |
| 18 | 4.67 to 5.80 | 0.41 | 0.53 | 0.944 | O 58% |
| 19 | 4.94 to 6.02 | 0.47 | 0.47 | 0.938 | O 64% |
| 20 | 5.29 to 6.40 | 0.45 | 0.42 | 0.932 | O 65% |
| 21 | 5.59 to 6.51 | 0.41 | 0.26 | 0.926 | O 68% |
| 22 | 5.76 to 6.89 | 0.28 | 0.23 | 0.920 | O 66% |
| 23 | 6.11 to 7.12 | 0.22 | 0.24 | 0.913 | O 66% |
| 24 | 6.40 to 7.52 | 0.23 | 0.32 | 0.905 | O 70% |
| 25 | 6.56 to 7.64 | 0.19 | 0.29 | 0.897 | O 70% |
| 26 | 7.19 to 7.93 | 0.19 | 0.21 | 0.887 | O 72% |
| 27 | 7.51 to 8.19 | 0.05 | 0.15 | 0.878 | O 74% |
| 28 | 7.81 to 8.44 | 0.27 | 0.26 | 0.870 | O 69% |
| 29 | 8.12 to 8.77 | 0.14 | 0.14 | 0.862 | O 71% |
| 30 | 8.45 to 8.99 | 0.15 | 0.15 | 0.852 | O 74% |
| 31 | 8.86 to 9.36 | 0.19 | 0.16 | 0.842 | O 75% |
| 32 | 9.06 to 9.51 | 0.23 | 0.17 | 0.834 | O 71% |
| 33 | 9.29 to 9.72 | 0.06 | 0.14 | 0.828 | O 72% |
| 34 | 9.59 to 10.02 | 0.04 | 0.15 | 0.817 | O 73% |
| 35 | 9.81 to 10.24 | 0.02 | 0.22 | 0.809 | O 78% |
| 36 | 10.16 to 10.52 | 0.15 | 0.18 | 0.801 | O 76% |
| 37 | 10.40 to 10.80 | 0.16 | 0.16 | 0.792 | O 79% |
| 38 | 10.81 to 11.12 | 0.24 | 0.15 | 0.780 | O 80% |
| 39 | 11.00 to 11.33 | 0.19 | 0.16 | 0.773 | O 80% |
| 40 | 11.11 to 11.78 | 0.21 | 0.17 | 0.761 | O 83% |
| 41 | 11.43 to 12.02 | 0.21 | 0.17 | 0.750 | O 80% |
| 42 | 11.61 to 12.29 | 0.38 | 0.11 | 0.741 | O 80% |
| 43 | 11.94 to 12.70 | 0.33 | 0.14 | 0.730 | O 81% |
| 44 | 12.16 to 12.89 | 0.34 | 0.12 | 0.723 | O 82% |
| 45 | 12.43 to 13.15 | 0.35 | 0.18 | 0.713 | O 81% |
| 46 | 12.73 to 13.30 | 0.38 | 0.15 | 0.705 | O 81% |
| 47 | 13.05 to 13.61 | 0.33 | 0.13 | 0.696 | O 78% |
| 48 | 13.20 to 13.79 | 0.22 | 0.10 | 0.688 | O 76% |
| 49 | 13.57 to 14.23 | 0.28 | 0.14 | 0.672 | O 69% |
| 50 | 13.94 to 14.57 | 0.28 | 0.15 | 0.659 | O 69% |
| 51 | 14.41 to 15.18 | 0.26 | 0.13 | 0.642 | O 71% |
| 52 | 14.85 to 15.56 | 0.40 | 0.15 | 0.623 | O 70% |
| 53 | 15.30 to 16.43 | 0.42 | 0.12 | 0.598 | O 71% |
| 54 | 16.38 to 17.00 | 0.37 | 0.04 | 0.569 | O 63% |
| 55 | 16.91 to 17.46 | 0.35 | 0.04 | 0.553 | O 62% |
| 56 | 17.46 to 17.96 | 0.47 | 0.06 | 0.531 | O 62% |
| 57 | 17.85 to 19.11 | 0.43 | 0.06 | 0.509 | O 57% |
| 58 | 19.60 to 19.77 | 0.22 | 0.02 | 0.464 | O 56% |
| 59 | 19.91 to 20.52 | 0.30 | 0.02 | 0.446 | Si 47% |
| 60 | 20.87 to 21.14 | 0.29 | 0.02 | 0.422 | Si 48% |
| 61 | 21.41 to 22.27 | 0.35 | 0.11 | 0.394 | Si 58% |
| 62 | 22.60 to 23.50 | 0.33 | 0.08 | 0.357 | Si 64% |
| 63 | 22.91 to 23.71 | 0.37 | 0.07 | 0.348 | Si 60% |
| 64 | 23.58 to 23.93 | 0.47 | 0.10 | 0.339 | O 65% |
| 65 | 23.90 to 24.41 | 0.31 | 0.05 | 0.328 | Si 72% |
| 66 | 24.03 to 24.56 | 0.27 | 0.03 | 0.322 | Si 77% |
| 67 | 24.28 to 24.68 | 0.27 | 0.03 | 0.318 | Si 76% |
| 68 | 26.12 to 27.20 | −0.07 | 0.01 | 0.262 | O 89% |
| 69 | 27.48 to 28.02 | −0.01 | 0.09 | 0.239 | O 87% |
| 70 | 28.02 to 28.33 | 0.39 | 0.10 | 0.230 | O 66% |
| 71 | 29.36 to 29.76 | 0.02 | 0.01 | 0.203 | O 79% |
| 72 | 30.09 to 30.47 | 0.08 | 0.01 | 0.189 | O 66% |
| 73 | 31.11 to 31.71 | 0.10 | 0.02 | 0.171 | O 74% |
| 74 | 31.39 to 31.88 | 0.11 | 0.03 | 0.165 | O 73% |
| 75 | 31.82 to 32.13 | −0.09 | 0.03 | 0.160 | O 76% |
| 76 | 32.00 to 32.42 | −0.01 | 0.06 | 0.156 | O 77% |
| 77 | 32.31 to 32.50 | 0.05 | 0.02 | 0.152 | O 78% |
| 78 | 32.48 to 32.71 | 0.02 | 0.05 | 0.149 | O 76% |
| 79 | 32.76 to 34.59 | −0.11 | 0.05 | 0.128 | O 79% |
| 80 | 34.08 to 34.68 | −0.13 | 0.04 | 0.123 | O 81% |
| 81 | 34.46 to 35.00 | −0.15 | 0.04 | 0.120 | O 80% |
| 82 | 34.83 to 35.26 | −0.19 | 0.05 | 0.116 | O 79% |
| 83 | 35.28 to 35.73 | −0.20 | 0.12 | 0.110 | O 79% |
| 84 | 35.68 to 36.46 | −0.03 | 0.07 | 0.107 | O 77% |

#### Expansion to first order

Warming at a fixed cell builds up a thermal pressure, positive in compression, whose slope with temperature is Σ c·γᵢ/V over the modes, where c is a mode's heat capacity. Letting the cell yield turns that into α = S·Σ c·γ/V. At 300 K, Cv = 1.9304 k per atom and V = 15.429 Å³ per atom, so Cv/V = 1.7274 MPa/K.

| Direction | γ, weighted by heat capacity | Thermal pressure's slope (MPa/K) | α (10⁻⁶/K) |
| --- | --- | --- | --- |
| xx | 0.433 | 0.748 | 12.95 |
| yy | 0.412 | 0.711 | 16.41 |
| zz | 0.329 | 0.569 | 3.44 |
| yz | −0.172 | −0.298 | −23.14 |
| xz | −0.119 | −0.206 | −14.02 |
| xy | 0.106 | 0.183 | 7.99 |

The first three add up to a volume coefficient of 32.8×10⁻⁶/K, and the shears are engineering strains. The tensor's principal values are −4.4, 10.3, 26.8×10⁻⁶/K. Zero-point motion alone swells the static cell by 0.71% in volume. The heat capacity at constant pressure adds T·V·α·C·α, which is 0.0116 k per atom at 300 K.

| T (K) | γ = αBV/Cv | α along a (10⁻⁶/K) | along b | along c | α volume | Volume over the static one (%) | Cp (J/(K mol of atoms)) |
| --- | --- | --- | --- | --- | --- | --- | --- |
| 30 | 1.125 | 3.19 | 3.76 | −0.41 | 8.47 | 0.716 | 1.574 |
| 40 | 1.000 | 4.42 | 5.35 | −0.88 | 11.50 | 0.726 | 2.404 |
| 50 | 0.905 | 5.36 | 6.65 | −1.31 | 13.82 | 0.739 | 3.194 |
| 75 | 0.739 | 6.97 | 9.00 | −2.09 | 17.86 | 0.779 | 5.060 |
| 100 | 0.636 | 8.09 | 10.64 | −2.57 | 20.71 | 0.827 | 6.817 |
| 125 | 0.572 | 9.02 | 11.93 | −2.86 | 23.04 | 0.882 | 8.440 |
| 150 | 0.530 | 9.83 | 12.99 | −3.03 | 25.07 | 0.942 | 9.906 |
| 200 | 0.481 | 11.20 | 14.64 | −3.13 | 28.42 | 1.077 | 12.407 |
| 250 | 0.450 | 12.22 | 15.80 | −3.06 | 30.94 | 1.225 | 14.454 |
| 300 | 0.427 | 12.95 | 16.62 | −2.90 | 32.79 | 1.385 | 16.146 |
| 350 | 0.409 | 13.46 | 17.19 | −2.72 | 34.14 | 1.552 | 17.546 |
| 400 | 0.395 | 13.83 | 17.59 | −2.54 | 35.13 | 1.726 | 18.700 |
| 450 | 0.385 | 14.10 | 17.88 | −2.38 | 35.86 | 1.903 | 19.650 |
| 500 | 0.376 | 14.29 | 18.09 | −2.24 | 36.42 | 2.084 | 20.433 |
| 600 | 0.363 | 14.54 | 18.37 | −2.02 | 37.17 | 2.452 | 21.623 |
| 700 | 0.355 | 14.69 | 18.54 | −1.85 | 37.65 | 2.827 | 22.460 |
| 800 | 0.349 | 14.79 | 18.65 | −1.73 | 37.96 | 3.205 | 23.069 |
| 900 | 0.344 | 14.85 | 18.72 | −1.64 | 38.18 | 3.585 | 23.525 |
| 1000 | 0.341 | 14.90 | 18.77 | −1.58 | 38.33 | 3.968 | 23.877 |

Under 30 K the mesh is too coarse for the few modes that count.

#### The quasi-harmonic approximation over volume

At each of these volumes the cell's shape and the atoms were relaxed in the static potential, and the phonons were calculated again. Energies are in meV per atom, the static one being measured from the static minimum.

| Change (%) | Volume (Å³/atom) | Static energy | Static pressure (GPa) | Lowest mode (THz) | Mean (THz) | Phonons' free energy at 0 K | 300 K | 600 K | 900 K | In the fit |
| --- | --- | --- | --- | --- | --- | --- | --- | --- | --- | --- |
| −3.5 | 14.889 | 1.39 | 0.843 | 0.21 | 15.037 | 93.28 | 67.40 | −8.20 | −117.61 | yes |
| −2.0 | 15.120 | 0.44 | 0.469 | 0.21 | 14.999 | 93.05 | 66.94 | −9.00 | −118.79 | yes |
| −1.0 | 15.275 | 0.11 | 0.229 | 0.18 | 14.974 | 92.89 | 66.64 | −9.54 | −119.59 | yes |
| 0.0 | 15.429 | 0.00 | 0.000 | 0.17 | 14.949 | 92.73 | 66.33 | −10.09 | −120.39 | yes |
| 1.0 | 15.583 | 0.11 | −0.221 | 0.19 | 14.924 | 92.58 | 66.03 | −10.63 | −121.17 | yes |
| 2.0 | 15.738 | 0.43 | −0.438 | 0.15 | 14.899 | 92.42 | 65.73 | −11.16 | −121.94 | yes |
| 3.5 | 15.969 | 1.29 | −0.758 | 0.16 | 14.859 | 92.18 | 65.26 | −11.99 | −123.15 | yes |
| 5.0 | 16.201 | 2.62 | −1.096 | 0.15 | 14.817 | 91.92 | 64.84 | −12.68 | −124.15 | yes |
| 7.0 | 16.509 | 5.19 | −1.564 | 0.15 | 14.759 | 91.56 | 64.38 | −13.39 | −125.16 | yes |
| 9.5 | 16.895 | 9.70 | −2.205 | 0.16 | 14.680 | 91.07 | 63.93 | −13.98 | −125.93 | yes |

The static energy is fitted by a third-order Birch–Murnaghan curve, which gives the calculated pressures within 0.08 GPa, and the phonons' free energy by a parabola, which misses it at 300 K by at most 0.057 meV per atom. Their sum F is least at the equilibrium volume. There B = V·∂²F/∂V², α = (∂s/∂V)/B with s the entropy, and Cp = Cv + T·V·B·α².

| T (K) | Volume (Å³/atom) | B (GPa) | α volume (10⁻⁶/K) | The same to first order | Cp (J/(K mol of atoms)) |
| --- | --- | --- | --- | --- | --- |
| 0 | 15.5575 | 22.3 | 0.0 | 0.0 | 0.000 |
| 50 | 15.5620 | 22.4 | 12.7 | 13.8 | 3.215 |
| 75 | 15.5675 | 22.6 | 16.3 | 17.9 | 5.077 |
| 100 | 15.5745 | 22.8 | 18.8 | 20.7 | 6.833 |
| 125 | 15.5820 | 22.9 | 20.9 | 23.0 | 8.454 |
| 150 | 15.5906 | 23.1 | 22.5 | 25.1 | 9.918 |
| 200 | 15.6096 | 23.5 | 25.1 | 28.4 | 12.414 |
| 250 | 15.6297 | 23.9 | 26.9 | 30.9 | 14.451 |
| 300 | 15.6512 | 24.2 | 27.9 | 32.8 | 16.132 |
| 350 | 15.6733 | 24.6 | 28.4 | 34.1 | 17.518 |
| 400 | 15.6959 | 25.0 | 28.6 | 35.1 | 18.659 |
| 450 | 15.7179 | 25.3 | 28.6 | 35.9 | 19.594 |
| 500 | 15.7405 | 25.7 | 28.4 | 36.4 | 20.363 |
| 600 | 15.7846 | 26.4 | 27.7 | 37.2 | 21.524 |
| 700 | 15.8283 | 27.1 | 26.9 | 37.6 | 22.331 |
| 800 | 15.8699 | 27.7 | 26.0 | 38.0 | 22.907 |
| 900 | 15.9105 | 28.4 | 25.1 | 38.2 | 23.330 |
| 1000 | 15.9496 | 29.1 | 24.2 | 38.3 | 23.648 |

#### Error bars

The first-order calculation was repeated with a supercell of 1260 atoms, a mesh of 10×6×4 and strains of ±1.0%. Its lowest mode is 0.34i THz. At 300 K the two runs give the following.

| Run | α along a (10⁻⁶/K) | along b | along c | α volume | γ = αBV/Cv | Static B (GPa) | Cp (J/(K mol of atoms)) | Entropy (J/(K mol of atoms)) |
| --- | --- | --- | --- | --- | --- | --- | --- | --- |
| Main | 12.95 | 16.62 | −2.90 | 32.79 | 0.43 | 22.48 | 16.15 | 17.58 |
| Repeated | 12.82 | 14.83 | −1.63 | 31.52 | 0.41 | 22.46 | 16.13 | 17.58 |

The fit over volume was repeated without an outer volume.

| Fit | B (GPa) | α volume (10⁻⁶/K) |
| --- | --- | --- |
| All volumes | 24.23 | 27.89 |
| Without the smallest | 23.87 | 29.98 |
| Without the largest | 23.55 | 29.23 |

| Value | Source | Arithmetic | Change |
| --- | --- | --- | --- |
| Volume expansion, first order (10⁻⁶/K) | supercell, mesh and strain | 31.52 − 32.79 | −1.27 |
| Volume expansion, first order (10⁻⁶/K) | the two theories | 27.89 − 32.79 | −4.90 |
| Volume expansion, quasi-harmonic over volume (10⁻⁶/K) | the two theories | 32.79 − 27.89 | 4.90 |
| Volume expansion, quasi-harmonic over volume (10⁻⁶/K) | the fit's range | 29.98 − 27.89 | 2.09 |
| Grüneisen parameter, αBV/Cv | supercell, mesh and strain | 0.41 − 0.43 | −0.02 |
| Grüneisen parameter, αBV/Cv | the two theories | −4.90 × 0.0130, which is BV/Cv in 10⁶ K | −0.06 |
| Cp (J/(K mol of atoms)) | supercell, mesh and strain | 16.13 − 16.15 | −0.02 |
| Cp (J/(K mol of atoms)) | the expansion's bar | 2 × 5.06/41.56 × 0.10, which is Cp − Cv; 41.56 is the sum of the principal expansions without their signs | 0.02 |
| Vibrational entropy (J/(K mol of atoms)) | supercell, mesh and strain | 17.58 − 17.58 | 0.00 |
| Static bulk modulus (GPa) | supercell, mesh and strain | 22.46 − 22.48 | −0.02 |
| Bulk modulus, quasi-harmonic over volume (GPa) | the fit's range | 23.55 − 24.23 | −0.68 |

A value's bar is the root of the sum of the squares of its changes, and at least one in the last place that is printed.

### The polymorph's values

| At 300 K | Value | Error bar | The bar covers | Spread among orderings |
| --- | --- | --- | --- | --- |
| Volume expansion, first order (10⁻⁶/K) | 29.7 | ±2.4 | supercell, mesh and strain; the two theories | 4.0 |
| Volume expansion, quasi-harmonic over volume (10⁻⁶/K) | 27.8 | ±2.1 | the two theories; the fit's range | 2.1 |
| Grüneisen parameter, αBV/Cv | 0.38 | ±0.03 | supercell, mesh and strain; the two theories | 0.04 |
| Cp (J/(K mol of atoms)) | 16.14 | ±0.02 | supercell, mesh and strain; the expansion's bar | 0.01 |
| Vibrational entropy (J/(K mol of atoms)) | 17.53 | ±0.01 | supercell, mesh and strain | 0.03 |
| Static bulk modulus (GPa) | 22.6 | ±0.1 | supercell, mesh and strain | 0.5 |
| Bulk modulus, quasi-harmonic over volume (GPa) | 22.8 | ±0.4 | the fit's range | 0.5 |
| Cp (J/(g K)) | 0.538 | ±0.001 | supercell, mesh and strain; the expansion's bar | 0.000 |
| Debye temperature of the hot limit, from the mean square frequency (K) | 1133 | not calculated | nothing | 1 |

The linear expansion of ordering F3-83 at 300 K, to first order and in 10⁻⁶/K, is:

| Run | Along a | Along b | Along c | Least principal value | Middle | Greatest |
| --- | --- | --- | --- | --- | --- | --- |
| Main | 10.4 | 14.0 | 13.4 | −7.4 | 10.3 | 24.1 |
| Repeated with other settings | 10.3 | 14.0 | 13.0 | −7.3 | 10.3 | 23.7 |

Each error bar is the weighted mean of the orderings' own. No bar covers anharmonicity beyond the quasi-harmonic level or the functional's error. With the force constants interpolated between the supercell's own wave vectors, ordering F3-24 has imaginary modes down to 0.22i THz, which are left out of any sum that meets them. At q = (−1/8, −1/8, −1/8) in the conventional cell's reciprocal axes, interpolation gives 0.22i THz, and a supercell that holds that wave vector gives 0.46 THz. So that mode is an artefact of the interpolation. No separate long-range electric term is added to the phonons, so the splitting of longitudinal from transverse optical modes is missing at Γ and rough near it. Values above room temperature assume that the phase survives.

The quasi-harmonic bulk modulus rises on warming here, which is suspect. The scan over volume keeps the shape of least static energy at each volume, and not that of least free energy. In another structure, where that was tested by freeing all six strains, it had left the expansion above 300 K too low. So the quasi-harmonic values are rough, most of all when hot.

## Thermal conductivity of the lattice of polymorph F3

The phonons here are calculated in the learned interatomic potential that was used for the structure search.

Phonons carry heat in two ways. Each mode travels as a particle until it is scattered, which gives κ = Σ c·v·v·τ/V from its heat capacity c, group velocity v and lifetime τ. Where branches lie closer together than their widths, heat also passes between them like a wave. That second part, the coherence, comes from the terms of the Green–Kubo formula that join two different branches at one wave vector, each weighted by a Lorentzian of their difference in frequency with the sum of their widths. It is negligible in simple crystals, but its share grows with temperature, and it can dominate in large or soft cells. Both need the modes' widths, and so the cubic part of the energy.

Polymorph F3 is an ensemble of orderings. The values are for ordering F3-83 (P1, 56 atoms), ordering F3-24 (P1, 56 atoms) and ordering F3-1 (P1, 28 atoms), which stand for 68%, 24% and 7% of its weight at 300 K, each for itself and for any uncalculated orderings that are assigned to it. Its values are their averages with those weights, scaled to add up to one, at every temperature, and a spread is their weighted standard deviation. Each is a periodic ordering, so disorder within a crystal isn't included.

### Ordering F3-83

The structure (56 atoms in the primitive cell) is at rest in the potential, and its harmonic constants come from a supercell of 2800 atoms.

#### How anharmonic it is

Six supercells were drawn at each temperature from the harmonic phonons' own distribution of displacements, with zero-point motion and without modes under 0.3 THz. The measure is the rms of the force that the harmonic constants miss, over the rms of the whole force. The test's supercell is smaller than the phonons', and has harmonic constants of its own. Perturbation theory is taken here to be rough where that passes 0.4.

| T (K) | All atoms | O | Si | Ge | Sn |
| --- | --- | --- | --- | --- | --- |
| 100 | 0.173 | 0.168 | 0.178 | 0.179 | 0.214 |
| 300 | 0.233 | 0.242 | 0.219 | 0.219 | 0.277 |
| 600 | 0.307 | 0.331 | 0.271 | 0.291 | 0.344 |

#### Third-order force constants

Each atom of the primitive cell was moved by ±0.03 Å along each axis, together with each atom within 5.46 Å of it, in a supercell of 168 atoms. That took 93,816 supercells. From the force F on a third atom, Φ = −[F(+,+) − F(+,−) − F(−,+) + F(−,−)]/(4h²), where h is the step. The constants were kept for the 59,924 ordered sets of three atoms, the first in the primitive cell, that all lie within that range of one another. They should not depend on the order of the three, and averaging over the orders changed them by 0.23%. They should also sum to zero over any one atom, since moving the whole crystal costs nothing. The cut-off breaks that rule slightly, and restoring it changed them by 0.39%.

#### Widths

A mode decays into two others, or merges with one, at a rate given by the golden rule, and its width is that rate over 2π. The sum runs over a mesh of 80 wave vectors, of which 42 are distinct, with tetrahedra for the conservation of energy. Natural isotopes add a width that doesn't depend on temperature. Widths here are full widths in THz, and a lifetime is τ = 1/(2π × width). These are the optical modes at Γ. The rule fails for a mode that is wider than its frequency, and overstates the isotopes' width in a flat branch. No separate long-range electric term is added to the phonons, so the splitting of longitudinal from transverse optical modes is missing at Γ and rough near it.

| Mode | THz | Width at 100 K | 300 K | 600 K | From isotopes | Lifetime at 300 K (ps) |
| --- | --- | --- | --- | --- | --- | --- |
| 4 | 1.00 | 0.0110 | 0.0399 | 0.0822 | 0.0000 | 3.99 |
| 5 | 1.05 | 0.0221 | 0.0804 | 0.1659 | 0.0000 | 1.98 |
| 6 | 1.18 | 0.0114 | 0.0422 | 0.0874 | 0.0001 | 3.76 |
| 7 | 1.35 | 0.0122 | 0.0456 | 0.0949 | 0.0001 | 3.48 |
| 8 | 1.37 | 0.0091 | 0.0346 | 0.0721 | 0.0001 | 4.58 |
| 9 | 1.64 | 0.0126 | 0.0465 | 0.0963 | 0.0003 | 3.40 |
| 10 | 1.72 | 0.0113 | 0.0426 | 0.0886 | 0.0003 | 3.71 |
| 11 | 1.83 | 0.0155 | 0.0588 | 0.1222 | 0.0002 | 2.70 |
| 12 | 1.90 | 0.0111 | 0.0418 | 0.0869 | 0.0002 | 3.79 |
| 13 | 1.99 | 0.0120 | 0.0444 | 0.0925 | 0.0002 | 3.57 |
| 14 | 2.15 | 0.0112 | 0.0417 | 0.0868 | 0.0003 | 3.80 |
| 15 | 2.38 | 0.0144 | 0.0529 | 0.1104 | 0.0003 | 2.99 |
| 16 | 2.53 | 0.0284 | 0.0958 | 0.1961 | 0.0005 | 1.65 |
| 17 | 2.58 | 0.0234 | 0.0824 | 0.1700 | 0.0003 | 1.93 |
| 18 | 2.60 | 0.0188 | 0.0677 | 0.1404 | 0.0008 | 2.32 |
| 19 | 2.70 | 0.0235 | 0.0840 | 0.1740 | 0.0003 | 1.89 |
| 20 | 2.78 | 0.0273 | 0.0991 | 0.2053 | 0.0006 | 1.60 |
| 21 | 2.96 | 0.0244 | 0.0903 | 0.1877 | 0.0003 | 1.76 |
| 22 | 3.02 | 0.0260 | 0.0961 | 0.1993 | 0.0006 | 1.65 |
| 23 | 3.12 | 0.0227 | 0.0848 | 0.1768 | 0.0006 | 1.86 |
| 24 | 3.14 | 0.0224 | 0.0840 | 0.1749 | 0.0007 | 1.88 |
| 25 | 3.25 | 0.0321 | 0.1124 | 0.2319 | 0.0003 | 1.41 |
| 26 | 3.49 | 0.0303 | 0.1086 | 0.2247 | 0.0003 | 1.46 |
| 27 | 3.66 | 0.0330 | 0.1141 | 0.2350 | 0.0006 | 1.39 |
| 28 | 3.89 | 0.0436 | 0.1516 | 0.3130 | 0.0001 | 1.05 |
| 29 | 4.24 | 0.0360 | 0.1207 | 0.2478 | 0.0004 | 1.31 |
| 30 | 4.45 | 0.0516 | 0.1707 | 0.3491 | 0.0004 | 0.930 |
| 31 | 4.63 | 0.0301 | 0.1028 | 0.2116 | 0.0018 | 1.52 |
| 32 | 4.74 | 0.0281 | 0.0968 | 0.1995 | 0.0025 | 1.60 |
| 33 | 4.86 | 0.0395 | 0.1407 | 0.2918 | 0.0009 | 1.12 |
| 34 | 5.08 | 0.0372 | 0.1290 | 0.2663 | 0.0008 | 1.23 |
| 35 | 5.40 | 0.0295 | 0.1038 | 0.2160 | 0.0009 | 1.52 |
| 36 | 5.52 | 0.0476 | 0.1662 | 0.3438 | 0.0008 | 0.953 |
| 37 | 5.59 | 0.0448 | 0.1526 | 0.3154 | 0.0013 | 1.03 |
| 38 | 5.67 | 0.0515 | 0.1676 | 0.3434 | 0.0010 | 0.944 |
| 39 | 5.83 | 0.0383 | 0.1303 | 0.2693 | 0.0008 | 1.21 |
| 40 | 5.89 | 0.0457 | 0.1587 | 0.3288 | 0.0021 | 0.990 |
| 41 | 5.98 | 0.0555 | 0.1865 | 0.3845 | 0.0009 | 0.849 |
| 42 | 6.23 | 0.0378 | 0.1406 | 0.2953 | 0.0004 | 1.13 |
| 43 | 6.41 | 0.0643 | 0.2120 | 0.4362 | 0.0006 | 0.748 |
| 44 | 6.76 | 0.0349 | 0.1215 | 0.2527 | 0.0011 | 1.30 |
| 45 | 6.90 | 0.0475 | 0.1584 | 0.3275 | 0.0008 | 1.000 |
| 46 | 6.92 | 0.0453 | 0.1565 | 0.3246 | 0.0014 | 1.01 |
| 47 | 7.14 | 0.0349 | 0.1335 | 0.2828 | 0.0006 | 1.19 |
| 48 | 7.18 | 0.0540 | 0.1757 | 0.3618 | 0.0007 | 0.902 |
| 49 | 7.34 | 0.0348 | 0.1231 | 0.2590 | 0.0022 | 1.27 |
| 50 | 7.40 | 0.0455 | 0.1601 | 0.3353 | 0.0007 | 0.990 |
| 51 | 7.53 | 0.0469 | 0.1597 | 0.3327 | 0.0009 | 0.991 |
| 52 | 7.71 | 0.0481 | 0.1599 | 0.3306 | 0.0013 | 0.988 |
| 53 | 7.86 | 0.0565 | 0.1916 | 0.3999 | 0.0006 | 0.828 |
| 54 | 8.06 | 0.0458 | 0.1509 | 0.3140 | 0.0012 | 1.05 |
| 55 | 8.24 | 0.0487 | 0.1673 | 0.3487 | 0.0005 | 0.948 |
| 56 | 8.34 | 0.0541 | 0.1825 | 0.3805 | 0.0008 | 0.868 |
| 57 | 8.38 | 0.0566 | 0.1927 | 0.4015 | 0.0004 | 0.824 |
| 58 | 8.57 | 0.0605 | 0.2050 | 0.4277 | 0.0008 | 0.773 |
| 59 | 8.65 | 0.0519 | 0.1713 | 0.3564 | 0.0018 | 0.919 |
| 60 | 8.71 | 0.0560 | 0.1874 | 0.3900 | 0.0007 | 0.846 |
| 61 | 8.97 | 0.0528 | 0.1914 | 0.4043 | 0.0011 | 0.827 |
| 62 | 9.02 | 0.0548 | 0.1829 | 0.3803 | 0.0013 | 0.864 |
| 63 | 9.25 | 0.0607 | 0.1977 | 0.4097 | 0.0006 | 0.803 |
| 64 | 9.29 | 0.0557 | 0.1792 | 0.3739 | 0.0010 | 0.884 |
| 65 | 9.42 | 0.0519 | 0.1753 | 0.3677 | 0.0030 | 0.893 |
| 66 | 9.55 | 0.0607 | 0.1960 | 0.4083 | 0.0009 | 0.808 |
| 67 | 9.79 | 0.0830 | 0.2604 | 0.5384 | 0.0008 | 0.609 |
| 68 | 9.82 | 0.0650 | 0.2024 | 0.4173 | 0.0015 | 0.781 |
| 69 | 9.87 | 0.0544 | 0.1759 | 0.3668 | 0.0011 | 0.899 |
| 70 | 10.08 | 0.0639 | 0.2023 | 0.4248 | 0.0009 | 0.783 |
| 71 | 10.16 | 0.0646 | 0.2039 | 0.4263 | 0.0009 | 0.777 |
| 72 | 10.47 | 0.0799 | 0.2450 | 0.5065 | 0.0005 | 0.648 |
| 73 | 10.56 | 0.0819 | 0.2396 | 0.4911 | 0.0009 | 0.662 |
| 74 | 10.78 | 0.0943 | 0.2817 | 0.5853 | 0.0000 | 0.565 |
| 75 | 10.95 | 0.0765 | 0.2300 | 0.4736 | 0.0015 | 0.687 |
| 76 | 11.11 | 0.1038 | 0.3300 | 0.7053 | 0.0009 | 0.481 |
| 77 | 11.20 | 0.1037 | 0.3029 | 0.6228 | 0.0008 | 0.524 |
| 78 | 11.32 | 0.0793 | 0.2427 | 0.5093 | 0.0006 | 0.654 |
| 79 | 11.42 | 0.0885 | 0.2618 | 0.5389 | 0.0004 | 0.607 |
| 80 | 11.60 | 0.0756 | 0.2169 | 0.4471 | 0.0013 | 0.729 |
| 81 | 11.64 | 0.0984 | 0.2782 | 0.5691 | 0.0026 | 0.567 |
| 82 | 11.87 | 0.0845 | 0.2418 | 0.4972 | 0.0017 | 0.653 |
| 83 | 11.90 | 0.0988 | 0.2699 | 0.5509 | 0.0021 | 0.585 |
| 84 | 12.09 | 0.0971 | 0.2595 | 0.5245 | 0.0023 | 0.608 |
| 85 | 12.20 | 0.0939 | 0.2570 | 0.5248 | 0.0018 | 0.615 |
| 86 | 12.32 | 0.0864 | 0.2447 | 0.5066 | 0.0017 | 0.646 |
| 87 | 12.36 | 0.0718 | 0.2094 | 0.4385 | 0.0009 | 0.757 |
| 88 | 12.48 | 0.1036 | 0.2767 | 0.5653 | 0.0011 | 0.573 |
| 89 | 12.65 | 0.1083 | 0.2896 | 0.5909 | 0.0021 | 0.545 |
| 90 | 12.82 | 0.0918 | 0.2480 | 0.5049 | 0.0026 | 0.635 |
| 91 | 12.88 | 0.1032 | 0.2786 | 0.5701 | 0.0010 | 0.569 |
| 92 | 13.07 | 0.0940 | 0.2518 | 0.5116 | 0.0052 | 0.619 |
| 93 | 13.21 | 0.0721 | 0.1939 | 0.3982 | 0.0038 | 0.805 |
| 94 | 13.29 | 0.0960 | 0.2590 | 0.5293 | 0.0012 | 0.612 |
| 95 | 13.43 | 0.1041 | 0.2686 | 0.5445 | 0.0011 | 0.590 |
| 96 | 13.54 | 0.0932 | 0.2457 | 0.5022 | 0.0018 | 0.643 |
| 97 | 13.85 | 0.0872 | 0.2281 | 0.4660 | 0.0013 | 0.694 |
| 98 | 13.88 | 0.1018 | 0.2681 | 0.5499 | 0.0026 | 0.588 |
| 99 | 14.00 | 0.0840 | 0.2307 | 0.4777 | 0.0023 | 0.683 |
| 100 | 14.13 | 0.0974 | 0.2461 | 0.4969 | 0.0060 | 0.631 |
| 101 | 14.25 | 0.1065 | 0.2825 | 0.5936 | 0.0004 | 0.563 |
| 102 | 14.50 | 0.1290 | 0.3148 | 0.6295 | 0.0027 | 0.501 |
| 103 | 14.57 | 0.0996 | 0.2441 | 0.4895 | 0.0013 | 0.649 |
| 104 | 14.85 | 0.1185 | 0.2892 | 0.5846 | 0.0019 | 0.547 |
| 105 | 15.34 | 0.1318 | 0.3041 | 0.6013 | 0.0000 | 0.523 |
| 106 | 15.76 | 0.1388 | 0.3078 | 0.6013 | 0.0039 | 0.511 |
| 107 | 16.19 | 0.1365 | 0.3123 | 0.6161 | 0.0035 | 0.504 |
| 108 | 16.37 | 0.1254 | 0.3158 | 0.6376 | 0.0001 | 0.504 |
| 109 | 16.93 | 0.1238 | 0.3042 | 0.6115 | 0.0027 | 0.518 |
| 110 | 17.14 | 0.1129 | 0.2667 | 0.5330 | 0.0094 | 0.576 |
| 111 | 17.84 | 0.1412 | 0.3343 | 0.6644 | 0.0045 | 0.470 |
| 112 | 18.12 | 0.1353 | 0.3143 | 0.6269 | 0.0056 | 0.497 |
| 113 | 19.10 | 0.1463 | 0.3155 | 0.6150 | 0.0113 | 0.487 |
| 114 | 19.52 | 0.1465 | 0.3048 | 0.5943 | 0.0375 | 0.465 |
| 115 | 19.67 | 0.1297 | 0.2607 | 0.5045 | 0.0020 | 0.606 |
| 116 | 19.94 | 0.1167 | 0.2425 | 0.4771 | 0.0296 | 0.585 |
| 117 | 20.16 | 0.1270 | 0.2478 | 0.4843 | 0.0173 | 0.600 |
| 118 | 20.49 | 0.1414 | 0.2696 | 0.5200 | 0.0517 | 0.495 |
| 119 | 20.63 | 0.1544 | 0.3035 | 0.5870 | 0.0263 | 0.483 |
| 120 | 20.94 | 0.1303 | 0.2649 | 0.5162 | 0.0000 | 0.601 |
| 121 | 21.41 | 0.1404 | 0.2780 | 0.5383 | 0.0221 | 0.530 |
| 122 | 21.77 | 0.1290 | 0.2712 | 0.5311 | 0.0000 | 0.587 |
| 123 | 22.14 | 0.1524 | 0.2960 | 0.5693 | 0.0155 | 0.511 |
| 124 | 22.55 | 0.1283 | 0.2563 | 0.4970 | 0.0147 | 0.587 |
| 125 | 23.09 | 0.1552 | 0.2851 | 0.5371 | 0.0310 | 0.504 |
| 126 | 23.35 | 0.1123 | 0.2104 | 0.4025 | 0.0155 | 0.705 |
| 127 | 23.58 | 0.1357 | 0.2496 | 0.4742 | 0.0207 | 0.589 |
| 128 | 23.73 | 0.1362 | 0.2424 | 0.4573 | 0.0266 | 0.592 |
| 129 | 24.07 | 0.1207 | 0.2168 | 0.4103 | 0.0583 | 0.579 |
| 130 | 24.20 | 0.1125 | 0.2031 | 0.3830 | 0.0576 | 0.610 |
| 131 | 24.44 | 0.1186 | 0.2166 | 0.4102 | 0.0953 | 0.510 |
| 132 | 24.63 | 0.1079 | 0.1929 | 0.3621 | 0.0045 | 0.806 |
| 133 | 24.75 | 0.2362 | 0.3377 | 0.5793 | 0.0212 | 0.443 |
| 134 | 25.12 | 0.2019 | 0.2927 | 0.5043 | 0.0929 | 0.413 |
| 135 | 25.98 | 0.0734 | 0.1488 | 0.2827 | 0.0000 | 1.07 |
| 136 | 27.16 | 0.0816 | 0.1508 | 0.2792 | 0.1562 | 0.518 |
| 137 | 27.51 | 0.1473 | 0.2247 | 0.3933 | 0.1313 | 0.447 |
| 138 | 27.65 | 0.1780 | 0.2646 | 0.4579 | 0.0217 | 0.556 |
| 139 | 28.60 | 0.1113 | 0.1759 | 0.3096 | 0.1877 | 0.438 |
| 140 | 29.10 | 0.1248 | 0.2079 | 0.3694 | 0.4317 | 0.249 |
| 141 | 29.64 | 0.0977 | 0.1928 | 0.3631 | 0.0239 | 0.735 |
| 142 | 29.74 | 0.1222 | 0.2369 | 0.4442 | 0.1011 | 0.471 |
| 143 | 29.94 | 0.1030 | 0.2065 | 0.3903 | 0.0003 | 0.770 |
| 144 | 30.12 | 0.1216 | 0.2372 | 0.4436 | 0.0602 | 0.535 |
| 145 | 30.27 | 0.1264 | 0.2423 | 0.4510 | 0.0000 | 0.657 |
| 146 | 30.65 | 0.1205 | 0.2185 | 0.3989 | 0.0189 | 0.670 |
| 147 | 30.76 | 0.0985 | 0.1950 | 0.3650 | 0.0346 | 0.693 |
| 148 | 30.98 | 0.1222 | 0.2144 | 0.3861 | 0.0000 | 0.742 |
| 149 | 31.48 | 0.1114 | 0.2710 | 0.5336 | 0.0000 | 0.587 |
| 150 | 31.79 | 0.1443 | 0.2639 | 0.4763 | 0.0176 | 0.565 |
| 151 | 32.33 | 0.1181 | 0.2544 | 0.4844 | 0.0420 | 0.537 |
| 152 | 32.42 | 0.1286 | 0.2784 | 0.5327 | 0.1464 | 0.375 |
| 153 | 32.47 | 0.1044 | 0.2309 | 0.4432 | 0.0608 | 0.546 |
| 154 | 32.53 | 0.1297 | 0.2553 | 0.4721 | 0.0095 | 0.601 |
| 155 | 32.58 | 0.1261 | 0.2772 | 0.5310 | 0.0332 | 0.513 |
| 156 | 32.85 | 0.1983 | 0.3349 | 0.5854 | 0.0000 | 0.475 |
| 157 | 33.03 | 0.2221 | 0.3643 | 0.6307 | 0.0110 | 0.424 |
| 158 | 33.48 | 0.1673 | 0.3257 | 0.5943 | 0.0000 | 0.489 |
| 159 | 33.86 | 0.1638 | 0.3137 | 0.5694 | 0.0064 | 0.497 |
| 160 | 34.26 | 0.1441 | 0.2823 | 0.5155 | 0.0125 | 0.540 |
| 161 | 34.57 | 0.1355 | 0.2535 | 0.4564 | 0.0603 | 0.507 |
| 162 | 34.77 | 0.1094 | 0.1992 | 0.3545 | 0.0050 | 0.779 |
| 163 | 34.81 | 0.1288 | 0.2229 | 0.3907 | 0.0022 | 0.707 |
| 164 | 34.91 | 0.1615 | 0.2745 | 0.4783 | 0.0363 | 0.512 |
| 165 | 35.11 | 0.1261 | 0.2141 | 0.3718 | 0.0148 | 0.695 |
| 166 | 35.30 | 0.1256 | 0.2058 | 0.3532 | 0.0231 | 0.695 |
| 167 | 35.66 | 0.1294 | 0.2227 | 0.3881 | 0.0000 | 0.715 |
| 168 | 36.05 | 0.1469 | 0.2602 | 0.4568 | 0.0000 | 0.612 |

Over the whole mesh at 300 K, with the branches numbered by frequency and the means weighted by heat capacity:

| Branch | Mean THz | Heat capacity (kJ/(m³ K)) | Mean speed (km/s) | Mean width (THz) | Particle conductivity (mW/(m K)) |
| --- | --- | --- | --- | --- | --- |
| 1 | 0.98 | 15.9 | 1.540 | 0.0260 | 141.0 |
| 2 | 1.12 | 15.9 | 1.321 | 0.0260 | 136.6 |
| 3 | 1.29 | 15.9 | 1.116 | 0.0315 | 63.0 |
| 4 | 1.39 | 16.1 | 1.012 | 0.0327 | 34.0 |
| 5 | 1.50 | 16.1 | 1.115 | 0.0311 | 61.4 |
| 6 | 1.60 | 16.1 | 0.932 | 0.0332 | 32.2 |
| 7 | 1.70 | 16.1 | 1.048 | 0.0321 | 43.9 |
| 8 | 1.81 | 16.1 | 1.026 | 0.0350 | 38.8 |
| 9 | 1.90 | 16.0 | 0.993 | 0.0364 | 28.9 |
| 10 | 2.00 | 16.0 | 1.018 | 0.0399 | 31.1 |
| 11 | 2.13 | 16.0 | 1.063 | 0.0461 | 26.8 |
| 12 | 2.23 | 16.0 | 1.057 | 0.0468 | 26.3 |
| 13 | 2.34 | 16.0 | 1.066 | 0.0535 | 23.2 |
| 14 | 2.43 | 16.0 | 0.922 | 0.0593 | 17.3 |
| 15 | 2.54 | 15.9 | 0.876 | 0.0656 | 13.8 |
| 16 | 2.64 | 15.9 | 0.871 | 0.0704 | 11.6 |
| 17 | 2.74 | 15.9 | 0.946 | 0.0756 | 12.6 |
| 18 | 2.84 | 15.9 | 0.932 | 0.0732 | 13.2 |
| 19 | 2.94 | 15.9 | 0.931 | 0.0769 | 13.0 |
| 20 | 3.04 | 15.9 | 1.041 | 0.0841 | 14.3 |
| 21 | 3.14 | 15.8 | 1.059 | 0.0846 | 14.4 |
| 22 | 3.25 | 15.8 | 1.012 | 0.0877 | 12.2 |
| 23 | 3.35 | 15.8 | 1.104 | 0.0940 | 14.7 |
| 24 | 3.46 | 15.8 | 1.076 | 0.0963 | 13.2 |
| 25 | 3.56 | 15.7 | 0.910 | 0.0975 | 9.0 |
| 26 | 3.71 | 15.7 | 0.733 | 0.1001 | 5.8 |
| 27 | 3.85 | 15.7 | 0.730 | 0.1039 | 5.4 |
| 28 | 4.03 | 15.6 | 0.715 | 0.1101 | 6.0 |
| 29 | 4.19 | 15.6 | 0.825 | 0.1039 | 7.5 |
| 30 | 4.41 | 15.5 | 0.714 | 0.1107 | 4.9 |
| 31 | 4.55 | 15.5 | 0.981 | 0.1151 | 8.3 |
| 32 | 4.70 | 15.4 | 0.751 | 0.1265 | 5.1 |
| 33 | 4.84 | 15.4 | 0.801 | 0.1231 | 5.5 |
| 34 | 4.96 | 15.3 | 0.707 | 0.1252 | 3.9 |
| 35 | 5.13 | 15.3 | 0.883 | 0.1321 | 6.1 |
| 36 | 5.24 | 15.3 | 0.860 | 0.1361 | 5.5 |
| 37 | 5.36 | 15.2 | 0.984 | 0.1504 | 6.9 |
| 38 | 5.49 | 15.2 | 0.916 | 0.1482 | 5.7 |
| 39 | 5.66 | 15.1 | 0.725 | 0.1510 | 3.8 |
| 40 | 5.81 | 15.1 | 0.628 | 0.1529 | 2.6 |
| 41 | 5.95 | 15.0 | 0.751 | 0.1553 | 3.6 |
| 42 | 6.11 | 14.9 | 0.853 | 0.1633 | 4.7 |
| 43 | 6.22 | 14.9 | 0.871 | 0.1646 | 4.8 |
| 44 | 6.37 | 14.8 | 0.979 | 0.1622 | 6.3 |
| 45 | 6.50 | 14.8 | 0.996 | 0.1622 | 6.9 |
| 46 | 6.69 | 14.7 | 0.687 | 0.1659 | 2.9 |
| 47 | 6.84 | 14.6 | 0.814 | 0.1598 | 3.9 |
| 48 | 6.96 | 14.6 | 0.786 | 0.1674 | 4.0 |
| 49 | 7.10 | 14.5 | 0.711 | 0.1745 | 2.8 |
| 50 | 7.25 | 14.5 | 0.713 | 0.1843 | 2.6 |
| 51 | 7.38 | 14.4 | 0.857 | 0.1885 | 5.0 |
| 52 | 7.55 | 14.3 | 0.638 | 0.1917 | 2.1 |
| 53 | 7.75 | 14.2 | 0.576 | 0.1819 | 2.2 |
| 54 | 7.93 | 14.2 | 0.817 | 0.1892 | 4.4 |
| 55 | 8.09 | 14.1 | 0.588 | 0.1850 | 2.0 |
| 56 | 8.23 | 14.0 | 0.535 | 0.1873 | 1.5 |
| 57 | 8.43 | 13.9 | 0.506 | 0.1869 | 1.4 |
| 58 | 8.56 | 13.9 | 0.587 | 0.1886 | 1.6 |
| 59 | 8.68 | 13.8 | 0.510 | 0.1876 | 1.2 |
| 60 | 8.79 | 13.7 | 0.499 | 0.1989 | 1.2 |
| 61 | 8.94 | 13.7 | 0.552 | 0.1967 | 1.5 |
| 62 | 9.07 | 13.6 | 0.475 | 0.1900 | 1.1 |
| 63 | 9.18 | 13.6 | 0.482 | 0.1991 | 1.0 |
| 64 | 9.35 | 13.5 | 0.518 | 0.2014 | 1.3 |
| 65 | 9.50 | 13.4 | 0.904 | 0.1973 | 3.7 |
| 66 | 9.63 | 13.3 | 0.548 | 0.1925 | 1.4 |
| 67 | 9.77 | 13.2 | 0.557 | 0.1938 | 1.4 |
| 68 | 9.90 | 13.2 | 0.519 | 0.1962 | 1.3 |
| 69 | 10.07 | 13.1 | 0.523 | 0.2156 | 1.2 |
| 70 | 10.22 | 13.0 | 0.570 | 0.2253 | 1.2 |
| 71 | 10.33 | 12.9 | 0.680 | 0.2183 | 1.8 |
| 72 | 10.53 | 12.8 | 0.422 | 0.2291 | 0.7 |
| 73 | 10.69 | 12.7 | 0.366 | 0.2394 | 0.5 |
| 74 | 10.85 | 12.7 | 0.398 | 0.2564 | 0.5 |
| 75 | 10.98 | 12.6 | 0.422 | 0.2505 | 0.6 |
| 76 | 11.15 | 12.5 | 0.447 | 0.2584 | 0.7 |
| 77 | 11.26 | 12.4 | 0.376 | 0.2822 | 0.4 |
| 78 | 11.37 | 12.4 | 0.389 | 0.2783 | 0.4 |
| 79 | 11.53 | 12.3 | 0.503 | 0.2658 | 0.8 |
| 80 | 11.64 | 12.2 | 0.457 | 0.2643 | 0.7 |
| 81 | 11.73 | 12.2 | 0.424 | 0.2510 | 0.6 |
| 82 | 11.83 | 12.1 | 0.434 | 0.2452 | 0.7 |
| 83 | 11.94 | 12.0 | 0.497 | 0.2455 | 0.8 |
| 84 | 12.09 | 11.9 | 0.511 | 0.2507 | 0.8 |
| 85 | 12.21 | 11.9 | 0.377 | 0.2549 | 0.5 |
| 86 | 12.31 | 11.8 | 0.407 | 0.2501 | 0.6 |
| 87 | 12.44 | 11.7 | 0.423 | 0.2398 | 0.6 |
| 88 | 12.56 | 11.7 | 0.356 | 0.2593 | 0.4 |
| 89 | 12.67 | 11.6 | 0.391 | 0.2617 | 0.5 |
| 90 | 12.80 | 11.5 | 0.371 | 0.2540 | 0.4 |
| 91 | 12.93 | 11.5 | 0.397 | 0.2632 | 0.4 |
| 92 | 13.07 | 11.4 | 0.461 | 0.2543 | 0.6 |
| 93 | 13.22 | 11.3 | 0.405 | 0.2284 | 0.6 |
| 94 | 13.37 | 11.2 | 0.434 | 0.2332 | 0.6 |
| 95 | 13.52 | 11.1 | 0.384 | 0.2560 | 0.5 |
| 96 | 13.64 | 11.0 | 0.451 | 0.2400 | 0.6 |
| 97 | 13.79 | 10.9 | 0.545 | 0.2386 | 0.9 |
| 98 | 13.93 | 10.9 | 0.426 | 0.2406 | 0.5 |
| 99 | 14.06 | 10.8 | 0.351 | 0.2478 | 0.4 |
| 100 | 14.17 | 10.7 | 0.408 | 0.2476 | 0.5 |
| 101 | 14.37 | 10.6 | 0.481 | 0.2756 | 0.6 |
| 102 | 14.53 | 10.5 | 0.654 | 0.2871 | 1.0 |
| 103 | 14.84 | 10.3 | 0.584 | 0.3085 | 0.7 |
| 104 | 15.05 | 10.2 | 0.880 | 0.3168 | 1.8 |
| 105 | 15.74 | 9.8 | 0.798 | 0.3000 | 1.3 |
| 106 | 15.98 | 9.6 | 0.649 | 0.3032 | 1.1 |
| 107 | 16.21 | 9.5 | 0.586 | 0.3095 | 0.7 |
| 108 | 16.59 | 9.3 | 0.601 | 0.2993 | 0.8 |
| 109 | 16.83 | 9.1 | 0.451 | 0.3028 | 0.4 |
| 110 | 17.16 | 8.9 | 0.796 | 0.2878 | 1.3 |
| 111 | 17.68 | 8.6 | 0.971 | 0.3119 | 1.7 |
| 112 | 18.17 | 8.4 | 0.872 | 0.3123 | 1.4 |
| 113 | 19.05 | 7.9 | 0.745 | 0.3311 | 0.9 |
| 114 | 19.50 | 7.6 | 0.358 | 0.3221 | 0.2 |
| 115 | 19.76 | 7.5 | 0.516 | 0.3044 | 0.4 |
| 116 | 19.97 | 7.4 | 0.420 | 0.2681 | 0.3 |
| 117 | 20.17 | 7.2 | 0.459 | 0.2756 | 0.4 |
| 118 | 20.43 | 7.1 | 0.465 | 0.2908 | 0.3 |
| 119 | 20.59 | 7.0 | 0.489 | 0.3103 | 0.4 |
| 120 | 20.80 | 6.9 | 0.420 | 0.3020 | 0.3 |
| 121 | 21.32 | 6.6 | 0.377 | 0.3113 | 0.2 |
| 122 | 21.86 | 6.4 | 0.226 | 0.3428 | 0.1 |
| 123 | 22.20 | 6.2 | 0.229 | 0.3276 | 0.1 |
| 124 | 22.47 | 6.1 | 0.317 | 0.3086 | 0.1 |
| 125 | 23.11 | 5.8 | 0.478 | 0.2741 | 0.3 |
| 126 | 23.33 | 5.7 | 0.590 | 0.2681 | 0.5 |
| 127 | 23.63 | 5.5 | 0.490 | 0.2554 | 0.3 |
| 128 | 23.89 | 5.4 | 0.449 | 0.2843 | 0.3 |
| 129 | 24.13 | 5.3 | 0.365 | 0.3012 | 0.2 |
| 130 | 24.27 | 5.2 | 0.386 | 0.2751 | 0.2 |
| 131 | 24.43 | 5.2 | 0.245 | 0.2917 | 0.1 |
| 132 | 24.70 | 5.0 | 0.362 | 0.2815 | 0.2 |
| 133 | 24.84 | 5.0 | 0.343 | 0.3540 | 0.1 |
| 134 | 25.13 | 4.9 | 0.381 | 0.4023 | 0.1 |
| 135 | 26.12 | 4.5 | 0.450 | 0.2300 | 0.3 |
| 136 | 27.16 | 4.1 | 0.166 | 0.2833 | 0.0 |
| 137 | 27.52 | 3.9 | 0.369 | 0.3056 | 0.1 |
| 138 | 27.80 | 3.8 | 0.874 | 0.2927 | 1.0 |
| 139 | 28.61 | 3.6 | 0.262 | 0.3281 | 0.1 |
| 140 | 29.09 | 3.4 | 0.095 | 0.6220 | 0.0 |
| 141 | 29.71 | 3.2 | 0.208 | 0.2844 | 0.0 |
| 142 | 29.83 | 3.2 | 0.184 | 0.2976 | 0.0 |
| 143 | 30.02 | 3.1 | 0.276 | 0.2696 | 0.1 |
| 144 | 30.15 | 3.1 | 0.161 | 0.2722 | 0.0 |
| 145 | 30.54 | 3.0 | 0.289 | 0.3091 | 0.1 |
| 146 | 30.73 | 2.9 | 0.366 | 0.2447 | 0.1 |
| 147 | 30.84 | 2.9 | 0.358 | 0.2569 | 0.1 |
| 148 | 31.11 | 2.8 | 0.321 | 0.3349 | 0.1 |
| 149 | 31.66 | 2.7 | 0.582 | 0.2900 | 0.2 |
| 150 | 31.95 | 2.6 | 0.755 | 0.3047 | 0.4 |
| 151 | 32.34 | 2.5 | 0.213 | 0.3149 | 0.0 |
| 152 | 32.42 | 2.5 | 0.118 | 0.3706 | 0.0 |
| 153 | 32.49 | 2.4 | 0.189 | 0.3066 | 0.0 |
| 154 | 32.56 | 2.4 | 0.084 | 0.4481 | 0.0 |
| 155 | 32.72 | 2.4 | 0.473 | 0.3436 | 0.1 |
| 156 | 32.96 | 2.3 | 0.231 | 0.3718 | 0.0 |
| 157 | 33.23 | 2.3 | 0.906 | 0.3361 | 0.5 |
| 158 | 33.81 | 2.1 | 1.040 | 0.3344 | 0.5 |
| 159 | 34.10 | 2.1 | 0.583 | 0.3392 | 0.2 |
| 160 | 34.36 | 2.0 | 0.629 | 0.2895 | 0.3 |
| 161 | 34.57 | 2.0 | 0.375 | 0.2711 | 0.1 |
| 162 | 34.70 | 1.9 | 0.333 | 0.2637 | 0.1 |
| 163 | 34.90 | 1.9 | 0.315 | 0.2543 | 0.0 |
| 164 | 35.03 | 1.9 | 0.350 | 0.2670 | 0.1 |
| 165 | 35.21 | 1.8 | 0.557 | 0.2413 | 0.2 |
| 166 | 35.43 | 1.8 | 0.531 | 0.2907 | 0.2 |
| 167 | 35.86 | 1.7 | 0.727 | 0.3182 | 0.2 |
| 168 | 36.23 | 1.7 | 1.102 | 0.3688 | 0.9 |

The heat capacity comes to 1.75 MJ/(m³ K), and the last column to 1.05 W/(m K). The mean mode moves at 0.69 km/s and has a width of 0.18 THz, against a mean spacing between branches of 37.08/168 = 0.22 THz. Weighted by the particle conductivity, the median speed is 1.64 km/s, the median lifetime 4.4 ps and the median mean free path 6.4 nm.

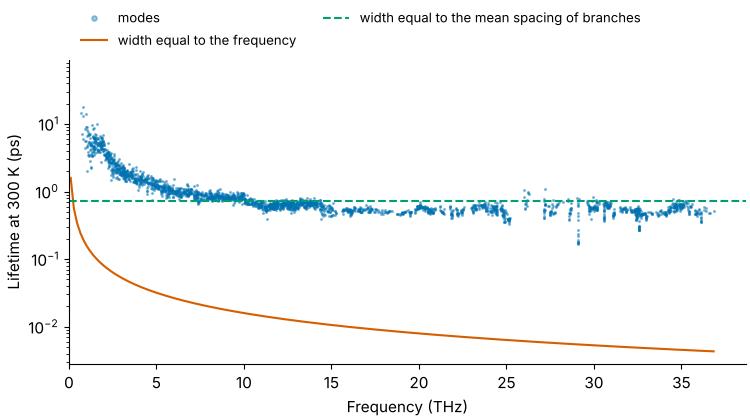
The lifetimes at 300 K of 2,500 modes of ordering F3-83, picked at random from the mesh's distinct wave vectors. Modes below the dashed line overlap their neighbours, as do some above it where branches crowd. Below the solid line a mode would hardly oscillate, and none of those drawn lies there.

#### The conductivity

Conductivities are in W/(m K). x, y and z are the Cartesian axes in which the conventional cell's unit vectors are a = (1.000, 0.002, 0.005), b = (0.487, 0.873, 0.006), c = (0.363, 0.175, 0.915).

| T (K) | xx | yy | zz | yz | xz | xy | Mean as particles | Mean between branches | Mean in total | Width ÷ frequency, capped at 100%, mean by heat capacity |
| --- | --- | --- | --- | --- | --- | --- | --- | --- | --- | --- |
| 50 | 8.719 | 6.511 | 5.158 | −0.095 | 0.337 | 0.066 | 6.753 | 0.043 | 6.796 | 0.3% |
| 100 | 4.445 | 3.395 | 2.353 | 0.003 | 0.187 | 0.168 | 3.227 | 0.171 | 3.398 | 0.7% |
| 150 | 3.164 | 2.486 | 1.628 | 0.017 | 0.134 | 0.120 | 2.117 | 0.308 | 2.426 | 1.1% |
| 200 | 2.594 | 2.082 | 1.329 | 0.021 | 0.105 | 0.085 | 1.578 | 0.423 | 2.002 | 1.5% |
| 300 | 2.098 | 1.734 | 1.094 | 0.021 | 0.077 | 0.047 | 1.053 | 0.589 | 1.642 | 2.1% |
| 400 | 1.883 | 1.586 | 1.013 | 0.019 | 0.064 | 0.029 | 0.795 | 0.699 | 1.494 | 2.7% |
| 500 | 1.765 | 1.505 | 0.980 | 0.016 | 0.056 | 0.020 | 0.640 | 0.776 | 1.417 | 3.3% |
| 600 | 1.689 | 1.453 | 0.967 | 0.013 | 0.052 | 0.016 | 0.537 | 0.833 | 1.370 | 3.9% |
| 750 | 1.615 | 1.402 | 0.963 | 0.010 | 0.048 | 0.014 | 0.432 | 0.894 | 1.327 | 4.8% |
| 900 | 1.566 | 1.368 | 0.968 | 0.007 | 0.046 | 0.014 | 0.362 | 0.939 | 1.300 | 5.7% |

At 300 K the principal values are 1.09, 1.73 and 2.11, and the terms between branches give 36% of the mean. From 300 to 600 K the mean goes as T to the power −0.26, where particles with a classical heat capacity would give −1. The value at 50 K hangs on few modes, and is the least sure.

With the heat capacity C, the mean conductivity gives the diffusivity κ/C, which sets how fast a change of temperature spreads, and the effusivity √(κC), which sets how much heat a surface takes up.

| T (K) | κ (W/(m K)) | C (MJ/(m³ K)) | Diffusivity (mm²/s) | Effusivity (W √s/(m² K)) |
| --- | --- | --- | --- | --- |
| 100 | 3.40 | 0.738 | 4.60 | 1580 |
| 300 | 1.64 | 1.75 | 0.940 | 1690 |
| 600 | 1.37 | 2.33 | 0.588 | 1790 |

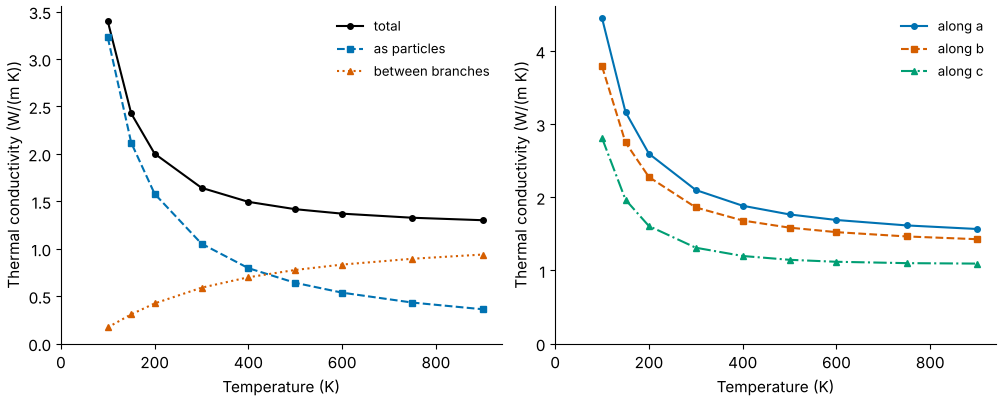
The lattice's thermal conductivity of ordering F3-83, from the first run (on a mesh, with Lorentzian lines), as the mean over directions with its two parts (left), and in total along the conventional cell's axes (right).

#### Which phonons carry it

| Frequency (THz) | Particle conductivity at 300 K (mW/(m K)) |
| --- | --- |
| 0.00 to 1.86 | 554.6 |
| 1.86 to 3.71 | 295.0 |
| 3.71 to 5.57 | 72.1 |
| 5.57 to 7.43 | 54.5 |
| 7.43 to 9.28 | 21.8 |
| 9.28 to 11.14 | 15.6 |
| 11.14 to 13.00 | 9.1 |
| 13.00 to 14.85 | 7.4 |
| 14.85 to 16.71 | 5.9 |
| 16.71 to 18.57 | 4.8 |
| 18.57 to 20.42 | 2.4 |
| 20.42 to 22.28 | 1.2 |
| 22.28 to 24.14 | 1.6 |
| 24.14 to 25.99 | 0.7 |
| 25.99 to 27.85 | 0.7 |
| 27.85 to 29.71 | 0.8 |
| 29.71 to 31.56 | 0.6 |
| 31.56 to 33.42 | 1.3 |
| 33.42 to 35.28 | 1.3 |
| 35.28 to 37.13 | 1.3 |

| Mean free path up to (nm) | Share of the particle conductivity |
| --- | --- |
| 0.24 | 0.5% |
| 0.48 | 3.0% |
| 0.96 | 8.8% |
| 1.9 | 18.9% |
| 3.9 | 35.9% |
| 7.7 | 56.3% |
| 15 | 72.9% |
| 31 | 83.7% |

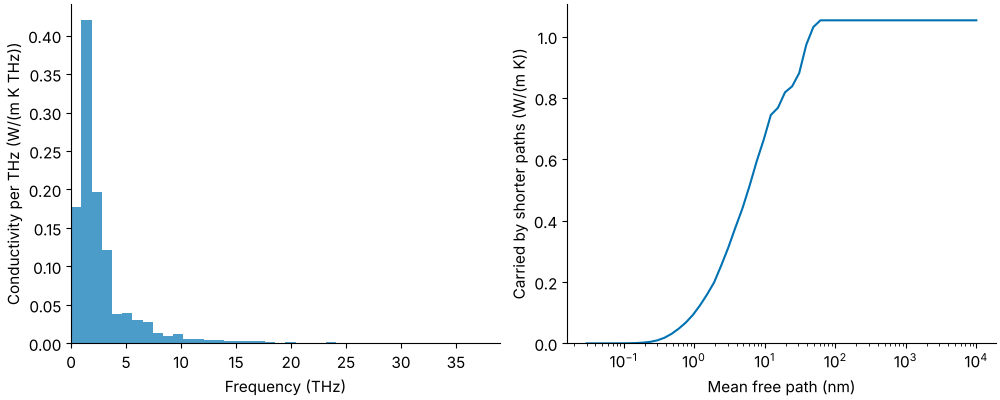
Which phonons of ordering F3-83 carry the particle part of the conductivity at 300 K, by frequency (left) and accumulated over mean free path (right). Half of it comes from under 1.8 THz, and half from paths shorter than 6.4 nm.

Walls a distance L apart add a rate of about v/L to each mode. This is the mean conductivity with them, taking the terms between branches as unchanged, beside that of an isotopically pure crystal.

| T (K) | Large crystal | L = 10 nm | L = 30 nm | L = 100 nm | L = 1,000 nm | No isotopes |
| --- | --- | --- | --- | --- | --- | --- |
| 100 | 3.40 | 1.13 | 1.79 | 2.50 | 3.25 | 3.46 |
| 300 | 1.64 | 1.20 | 1.40 | 1.54 | 1.63 | 1.65 |
| 600 | 1.37 | 1.22 | 1.30 | 1.34 | 1.37 | 1.37 |

#### Convergence

At 300 K, as means over directions in W/(m K):

| Run | Wave vectors | Range of the constants (Å) | As particles | Between branches | Total |
| --- | --- | --- | --- | --- | --- |
| Main | 80 | 5.46 | 1.053 | 0.589 | 1.642 |
| Coarser mesh | 27 | 5.46 | 0.861 | 0.577 | 1.438 |
| Coarser mesh and shorter range | 27 | 4.47 | 0.913 | 0.567 | 1.479 |

The runs' differences give an error bar on the mean at 300 K. Where the finer mesh gives more, what a mesh misses is taken to go as its spacing.

| Source | Arithmetic | Change (W/(m K)) |
| --- | --- | --- |
| Mesh, carried on to an endless one | (1.642 − 1.438)/(∛(80/27) − 1) | 0.468 |
| Range of the constants | 1.479 − 1.438 | 0.041 |

The root of the sum of their squares is 0.470 W/(m K).

A finite mesh misses the longest sound waves, and relaxation times treat collisions that keep the crystal momentum as if they resisted the flow. Both tend to make the value too low, and leaving out four-phonon scattering and defects makes it too high.

### Ordering F3-24

The structure (56 atoms in the primitive cell) is at rest in the potential, and its harmonic constants come from a supercell of 2800 atoms.

#### How anharmonic it is

Six supercells were drawn at each temperature from the harmonic phonons' own distribution of displacements, with zero-point motion and without modes under 0.3 THz. The measure is the rms of the force that the harmonic constants miss, over the rms of the whole force. The test's supercell is smaller than the phonons', and has harmonic constants of its own. Perturbation theory is taken here to be rough where that passes 0.4.

| T (K) | All atoms | O | Si | Ge | Sn |
| --- | --- | --- | --- | --- | --- |
| 100 | 0.186 | 0.179 | 0.195 | 0.186 | 0.211 |
| 300 | 0.245 | 0.255 | 0.230 | 0.227 | 0.277 |
| 600 | 0.331 | 0.360 | 0.288 | 0.297 | 0.365 |

#### Third-order force constants

Each atom of the primitive cell was moved by ±0.03 Å along each axis, together with each atom within 5.45 Å of it, in a supercell of 168 atoms. That took 93,096 supercells. From the force F on a third atom, Φ = −[F(+,+) − F(+,−) − F(−,+) + F(−,−)]/(4h²), where h is the step. The constants were kept for the 59,048 ordered sets of three atoms, the first in the primitive cell, that all lie within that range of one another. They should not depend on the order of the three, and averaging over the orders changed them by 0.31%. They should also sum to zero over any one atom, since moving the whole crystal costs nothing. The cut-off breaks that rule slightly, and restoring it changed them by 0.40%.

#### Widths

A mode decays into two others, or merges with one, at a rate given by the golden rule, and its width is that rate over 2π. The sum runs over a mesh of 80 wave vectors, of which 42 are distinct, with tetrahedra for the conservation of energy. Natural isotopes add a width that doesn't depend on temperature. Widths here are full widths in THz, and a lifetime is τ = 1/(2π × width). These are the optical modes at Γ. The rule fails for a mode that is wider than its frequency, and overstates the isotopes' width in a flat branch. No separate long-range electric term is added to the phonons, so the splitting of longitudinal from transverse optical modes is missing at Γ and rough near it.

| Mode | THz | Width at 100 K | 300 K | 600 K | From isotopes | Lifetime at 300 K (ps) |
| --- | --- | --- | --- | --- | --- | --- |
| 4 | 0.85 | 0.0274 | 0.0940 | 0.1922 | 0.0000 | 1.69 |
| 5 | 0.92 | 0.0396 | 0.1346 | 0.2745 | 0.0000 | 1.18 |
| 6 | 1.13 | 0.0217 | 0.0771 | 0.1585 | 0.0000 | 2.06 |
| 7 | 1.14 | 0.0132 | 0.0489 | 0.1012 | 0.0000 | 3.26 |
| 8 | 1.41 | 0.0280 | 0.0998 | 0.2053 | 0.0001 | 1.59 |
| 9 | 1.59 | 0.0137 | 0.0487 | 0.1003 | 0.0002 | 3.25 |
| 10 | 1.66 | 0.0213 | 0.0747 | 0.1534 | 0.0002 | 2.13 |
| 11 | 1.75 | 0.0173 | 0.0609 | 0.1255 | 0.0003 | 2.60 |
| 12 | 1.89 | 0.0270 | 0.0902 | 0.1841 | 0.0003 | 1.76 |
| 13 | 2.03 | 0.0275 | 0.0890 | 0.1809 | 0.0002 | 1.78 |
| 14 | 2.06 | 0.0168 | 0.0584 | 0.1203 | 0.0003 | 2.71 |
| 15 | 2.34 | 0.0193 | 0.0657 | 0.1350 | 0.0005 | 2.40 |
| 16 | 2.40 | 0.0311 | 0.1032 | 0.2105 | 0.0005 | 1.53 |
| 17 | 2.51 | 0.0260 | 0.0880 | 0.1803 | 0.0004 | 1.80 |
| 18 | 2.53 | 0.0302 | 0.1023 | 0.2097 | 0.0005 | 1.55 |
| 19 | 2.62 | 0.0244 | 0.0859 | 0.1770 | 0.0008 | 1.84 |
| 20 | 2.75 | 0.0375 | 0.1307 | 0.2691 | 0.0003 | 1.22 |
| 21 | 2.86 | 0.0353 | 0.1210 | 0.2486 | 0.0004 | 1.31 |
| 22 | 2.96 | 0.0257 | 0.0904 | 0.1868 | 0.0007 | 1.75 |
| 23 | 3.06 | 0.0249 | 0.0892 | 0.1851 | 0.0005 | 1.77 |
| 24 | 3.16 | 0.0203 | 0.0764 | 0.1617 | 0.0003 | 2.08 |
| 25 | 3.26 | 0.0281 | 0.1003 | 0.2076 | 0.0005 | 1.58 |
| 26 | 3.52 | 0.0394 | 0.1336 | 0.2745 | 0.0003 | 1.19 |
| 27 | 3.62 | 0.0514 | 0.1669 | 0.3400 | 0.0005 | 0.951 |
| 28 | 4.01 | 0.0397 | 0.1366 | 0.2814 | 0.0008 | 1.16 |
| 29 | 4.19 | 0.0358 | 0.1214 | 0.2498 | 0.0010 | 1.30 |
| 30 | 4.29 | 0.0585 | 0.1888 | 0.3839 | 0.0004 | 0.841 |
| 31 | 4.48 | 0.0427 | 0.1465 | 0.3019 | 0.0016 | 1.07 |
| 32 | 4.60 | 0.0254 | 0.0884 | 0.1825 | 0.0018 | 1.76 |
| 33 | 4.69 | 0.0636 | 0.2014 | 0.4086 | 0.0011 | 0.786 |
| 34 | 4.95 | 0.0567 | 0.1847 | 0.3776 | 0.0008 | 0.858 |
| 35 | 5.41 | 0.0883 | 0.2760 | 0.5601 | 0.0005 | 0.576 |
| 36 | 5.62 | 0.0399 | 0.1382 | 0.2860 | 0.0011 | 1.14 |
| 37 | 5.63 | 0.0405 | 0.1441 | 0.3000 | 0.0007 | 1.10 |
| 38 | 5.75 | 0.0418 | 0.1460 | 0.3031 | 0.0006 | 1.09 |
| 39 | 5.85 | 0.0452 | 0.1533 | 0.3164 | 0.0008 | 1.03 |
| 40 | 6.05 | 0.0433 | 0.1545 | 0.3211 | 0.0007 | 1.03 |
| 41 | 6.19 | 0.0404 | 0.1411 | 0.2924 | 0.0007 | 1.12 |
| 42 | 6.26 | 0.0394 | 0.1330 | 0.2745 | 0.0005 | 1.19 |
| 43 | 6.46 | 0.0329 | 0.1123 | 0.2324 | 0.0011 | 1.40 |
| 44 | 6.91 | 0.0385 | 0.1357 | 0.2830 | 0.0006 | 1.17 |
| 45 | 6.94 | 0.0500 | 0.1707 | 0.3547 | 0.0009 | 0.928 |
| 46 | 7.08 | 0.0389 | 0.1357 | 0.2829 | 0.0009 | 1.16 |
| 47 | 7.09 | 0.0561 | 0.1810 | 0.3726 | 0.0005 | 0.877 |
| 48 | 7.24 | 0.0533 | 0.1834 | 0.3813 | 0.0009 | 0.864 |
| 49 | 7.38 | 0.0368 | 0.1235 | 0.2564 | 0.0009 | 1.28 |
| 50 | 7.54 | 0.0463 | 0.1585 | 0.3296 | 0.0006 | 1.00 |
| 51 | 7.61 | 0.0456 | 0.1575 | 0.3301 | 0.0008 | 1.01 |
| 52 | 7.77 | 0.0488 | 0.1674 | 0.3495 | 0.0007 | 0.947 |
| 53 | 7.89 | 0.0619 | 0.2015 | 0.4171 | 0.0003 | 0.789 |
| 54 | 8.00 | 0.0605 | 0.2012 | 0.4172 | 0.0008 | 0.788 |
| 55 | 8.15 | 0.0501 | 0.1711 | 0.3572 | 0.0005 | 0.928 |
| 56 | 8.20 | 0.0565 | 0.1892 | 0.3934 | 0.0011 | 0.836 |
| 57 | 8.26 | 0.0495 | 0.1709 | 0.3583 | 0.0005 | 0.928 |
| 58 | 8.45 | 0.0616 | 0.2008 | 0.4149 | 0.0024 | 0.783 |
| 59 | 8.58 | 0.0643 | 0.2092 | 0.4331 | 0.0030 | 0.750 |
| 60 | 8.72 | 0.0550 | 0.1798 | 0.3729 | 0.0024 | 0.873 |
| 61 | 8.80 | 0.0576 | 0.1865 | 0.3878 | 0.0021 | 0.843 |
| 62 | 8.93 | 0.0564 | 0.1816 | 0.3752 | 0.0009 | 0.872 |
| 63 | 9.08 | 0.0712 | 0.2345 | 0.4856 | 0.0008 | 0.676 |
| 64 | 9.16 | 0.0615 | 0.2051 | 0.4274 | 0.0013 | 0.771 |
| 65 | 9.34 | 0.0630 | 0.2012 | 0.4171 | 0.0012 | 0.786 |
| 66 | 9.58 | 0.0713 | 0.2198 | 0.4528 | 0.0021 | 0.717 |
| 67 | 9.75 | 0.0613 | 0.2095 | 0.4431 | 0.0021 | 0.752 |
| 68 | 9.89 | 0.0698 | 0.2187 | 0.4520 | 0.0007 | 0.725 |
| 69 | 10.01 | 0.0741 | 0.2307 | 0.4757 | 0.0008 | 0.687 |
| 70 | 10.18 | 0.0733 | 0.2354 | 0.4912 | 0.0014 | 0.672 |
| 71 | 10.25 | 0.0792 | 0.2492 | 0.5186 | 0.0003 | 0.638 |
| 72 | 10.42 | 0.0722 | 0.2327 | 0.4890 | 0.0002 | 0.683 |
| 73 | 10.57 | 0.0778 | 0.2346 | 0.4815 | 0.0027 | 0.671 |
| 74 | 10.65 | 0.0893 | 0.2839 | 0.5930 | 0.0008 | 0.559 |
| 75 | 10.82 | 0.0833 | 0.2431 | 0.4993 | 0.0010 | 0.652 |
| 76 | 10.93 | 0.0990 | 0.2948 | 0.6097 | 0.0004 | 0.539 |
| 77 | 11.03 | 0.0919 | 0.2778 | 0.5752 | 0.0018 | 0.569 |
| 78 | 11.31 | 0.0966 | 0.2924 | 0.6026 | 0.0011 | 0.542 |
| 79 | 11.37 | 0.0747 | 0.2226 | 0.4594 | 0.0010 | 0.712 |
| 80 | 11.39 | 0.1047 | 0.3147 | 0.6516 | 0.0017 | 0.503 |
| 81 | 11.48 | 0.1062 | 0.3089 | 0.6362 | 0.0014 | 0.513 |
| 82 | 11.85 | 0.1024 | 0.3070 | 0.6456 | 0.0010 | 0.517 |
| 83 | 12.00 | 0.0839 | 0.2390 | 0.4928 | 0.0026 | 0.659 |
| 84 | 12.03 | 0.0927 | 0.2589 | 0.5321 | 0.0066 | 0.599 |
| 85 | 12.24 | 0.1189 | 0.3400 | 0.7056 | 0.0038 | 0.463 |
| 86 | 12.44 | 0.0940 | 0.2693 | 0.5533 | 0.0027 | 0.585 |
| 87 | 12.48 | 0.0919 | 0.2515 | 0.5134 | 0.0023 | 0.627 |
| 88 | 12.65 | 0.0743 | 0.2071 | 0.4280 | 0.0011 | 0.765 |
| 89 | 12.74 | 0.1083 | 0.3009 | 0.6176 | 0.0030 | 0.524 |
| 90 | 12.82 | 0.0933 | 0.2599 | 0.5367 | 0.0014 | 0.609 |
| 91 | 13.05 | 0.1008 | 0.2678 | 0.5431 | 0.0009 | 0.592 |
| 92 | 13.07 | 0.0831 | 0.2343 | 0.4809 | 0.0024 | 0.672 |
| 93 | 13.18 | 0.0728 | 0.2060 | 0.4226 | 0.0050 | 0.754 |
| 94 | 13.29 | 0.0806 | 0.2249 | 0.4592 | 0.0052 | 0.692 |
| 95 | 13.36 | 0.1033 | 0.2684 | 0.5488 | 0.0003 | 0.592 |
| 96 | 13.51 | 0.0995 | 0.2601 | 0.5263 | 0.0024 | 0.606 |
| 97 | 13.65 | 0.0925 | 0.2378 | 0.4829 | 0.0029 | 0.661 |
| 98 | 13.87 | 0.0821 | 0.2137 | 0.4325 | 0.0024 | 0.737 |
| 99 | 14.06 | 0.1179 | 0.2966 | 0.5926 | 0.0021 | 0.533 |
| 100 | 14.13 | 0.1298 | 0.3425 | 0.7103 | 0.0007 | 0.464 |
| 101 | 14.23 | 0.0932 | 0.2392 | 0.4817 | 0.0020 | 0.660 |
| 102 | 14.53 | 0.1279 | 0.3193 | 0.6471 | 0.0013 | 0.496 |
| 103 | 14.74 | 0.1114 | 0.2777 | 0.5571 | 0.0016 | 0.570 |
| 104 | 15.04 | 0.1250 | 0.3190 | 0.6535 | 0.0037 | 0.493 |
| 105 | 15.51 | 0.1484 | 0.3324 | 0.6532 | 0.0029 | 0.475 |
| 106 | 16.25 | 0.1263 | 0.2927 | 0.5773 | 0.0032 | 0.538 |
| 107 | 16.43 | 0.1358 | 0.3041 | 0.5967 | 0.0030 | 0.518 |
| 108 | 16.86 | 0.1233 | 0.2802 | 0.5535 | 0.0091 | 0.550 |
| 109 | 16.88 | 0.1242 | 0.2773 | 0.5491 | 0.0117 | 0.551 |
| 110 | 17.38 | 0.1304 | 0.2822 | 0.5522 | 0.0047 | 0.555 |
| 111 | 17.54 | 0.1399 | 0.3199 | 0.6317 | 0.0063 | 0.488 |
| 112 | 17.84 | 0.1337 | 0.3153 | 0.6370 | 0.0062 | 0.495 |
| 113 | 18.98 | 0.1391 | 0.2875 | 0.5605 | 0.0033 | 0.547 |
| 114 | 19.30 | 0.1510 | 0.3220 | 0.6303 | 0.0077 | 0.483 |
| 115 | 19.52 | 0.1580 | 0.3268 | 0.6378 | 0.0053 | 0.479 |
| 116 | 19.90 | 0.1349 | 0.2884 | 0.5717 | 0.0074 | 0.538 |
| 117 | 20.28 | 0.1369 | 0.2698 | 0.5219 | 0.0302 | 0.531 |
| 118 | 20.64 | 0.1530 | 0.3064 | 0.5982 | 0.0529 | 0.443 |
| 119 | 20.82 | 0.1386 | 0.2882 | 0.5675 | 0.0386 | 0.487 |
| 120 | 20.96 | 0.1391 | 0.2893 | 0.5660 | 0.0054 | 0.540 |
| 121 | 21.15 | 0.1517 | 0.3064 | 0.5924 | 0.0543 | 0.441 |
| 122 | 22.13 | 0.1475 | 0.3075 | 0.6013 | 0.0019 | 0.514 |
| 123 | 22.47 | 0.1350 | 0.2984 | 0.5901 | 0.0389 | 0.472 |
| 124 | 22.69 | 0.1256 | 0.2526 | 0.4942 | 0.0141 | 0.597 |
| 125 | 23.14 | 0.1177 | 0.2186 | 0.4171 | 0.0176 | 0.674 |
| 126 | 23.20 | 0.1325 | 0.2565 | 0.4949 | 0.0032 | 0.613 |
| 127 | 23.58 | 0.1861 | 0.2863 | 0.5091 | 0.0742 | 0.441 |
| 128 | 23.64 | 0.1422 | 0.2506 | 0.4713 | 0.0082 | 0.615 |
| 129 | 23.84 | 0.1765 | 0.2716 | 0.4839 | 0.0929 | 0.437 |
| 130 | 23.87 | 0.1570 | 0.2530 | 0.4618 | 0.0168 | 0.590 |
| 131 | 23.96 | 0.1593 | 0.2830 | 0.5296 | 0.0331 | 0.503 |
| 132 | 24.22 | 0.1385 | 0.2433 | 0.4539 | 0.0024 | 0.648 |
| 133 | 24.36 | 0.1455 | 0.2642 | 0.4940 | 0.0422 | 0.520 |
| 134 | 24.63 | 0.1307 | 0.2325 | 0.4384 | 0.1991 | 0.369 |
| 135 | 26.89 | 0.0610 | 0.1249 | 0.2376 | 0.0238 | 1.07 |
| 136 | 27.76 | 0.1189 | 0.1772 | 0.3062 | 0.0092 | 0.854 |
| 137 | 27.93 | 0.1059 | 0.1653 | 0.2906 | 0.0653 | 0.690 |
| 138 | 28.01 | 0.1241 | 0.1916 | 0.3364 | 0.0023 | 0.821 |
| 139 | 29.08 | 0.0857 | 0.1650 | 0.3082 | 0.3143 | 0.332 |
| 140 | 29.36 | 0.0769 | 0.1529 | 0.2883 | 0.0000 | 1.04 |
| 141 | 29.97 | 0.0853 | 0.1744 | 0.3303 | 0.2836 | 0.347 |
| 142 | 30.07 | 0.2187 | 0.3049 | 0.5079 | 0.0836 | 0.410 |
| 143 | 30.20 | 0.1862 | 0.2799 | 0.4796 | 0.0000 | 0.569 |
| 144 | 30.28 | 0.1095 | 0.1941 | 0.3534 | 0.1115 | 0.521 |
| 145 | 30.43 | 0.1100 | 0.2073 | 0.3833 | 0.0002 | 0.767 |
| 146 | 30.52 | 0.1093 | 0.2131 | 0.3981 | 0.0915 | 0.523 |
| 147 | 31.17 | 0.1287 | 0.2104 | 0.3698 | 0.1702 | 0.418 |
| 148 | 31.41 | 0.1300 | 0.2139 | 0.3760 | 0.0895 | 0.525 |
| 149 | 31.59 | 0.1307 | 0.2372 | 0.4284 | 0.0738 | 0.512 |
| 150 | 31.85 | 0.0970 | 0.2501 | 0.5007 | 0.0521 | 0.527 |
| 151 | 31.96 | 0.1302 | 0.3063 | 0.5995 | 0.0007 | 0.518 |
| 152 | 32.06 | 0.1191 | 0.2604 | 0.4996 | 0.0000 | 0.611 |
| 153 | 32.25 | 0.1490 | 0.2713 | 0.4880 | 0.0622 | 0.477 |
| 154 | 32.46 | 0.1321 | 0.2812 | 0.5359 | 0.0395 | 0.496 |
| 155 | 32.67 | 0.1472 | 0.3171 | 0.6036 | 0.0000 | 0.502 |
| 156 | 32.69 | 0.1622 | 0.2979 | 0.5400 | 0.0206 | 0.500 |
| 157 | 33.19 | 0.1496 | 0.2751 | 0.4963 | 0.0225 | 0.535 |
| 158 | 33.38 | 0.2098 | 0.3524 | 0.6164 | 0.0000 | 0.452 |
| 159 | 33.78 | 0.1571 | 0.3261 | 0.6065 | 0.0058 | 0.480 |
| 160 | 34.22 | 0.1612 | 0.3152 | 0.5751 | 0.0000 | 0.505 |
| 161 | 34.62 | 0.1516 | 0.2753 | 0.4890 | 0.0482 | 0.492 |
| 162 | 34.76 | 0.1254 | 0.2208 | 0.3883 | 0.0101 | 0.689 |
| 163 | 34.82 | 0.1644 | 0.2910 | 0.5125 | 0.0452 | 0.473 |
| 164 | 34.88 | 0.1440 | 0.2778 | 0.5038 | 0.0032 | 0.566 |
| 165 | 35.14 | 0.1347 | 0.2475 | 0.4419 | 0.0268 | 0.580 |
| 166 | 35.21 | 0.1536 | 0.2663 | 0.4657 | 0.0447 | 0.512 |
| 167 | 35.31 | 0.1343 | 0.2296 | 0.3994 | 0.0655 | 0.539 |
| 168 | 35.99 | 0.1699 | 0.3116 | 0.5533 | 0.0380 | 0.455 |

Over the whole mesh at 300 K, with the branches numbered by frequency and the means weighted by heat capacity:

| Branch | Mean THz | Heat capacity (kJ/(m³ K)) | Mean speed (km/s) | Mean width (THz) | Particle conductivity (mW/(m K)) |
| --- | --- | --- | --- | --- | --- |
| 1 | 0.93 | 15.8 | 1.860 | 0.0468 | 130.1 |
| 2 | 1.09 | 15.8 | 1.538 | 0.0384 | 124.2 |
| 3 | 1.25 | 15.8 | 1.287 | 0.0457 | 46.6 |
| 4 | 1.37 | 15.9 | 1.235 | 0.0424 | 48.8 |
| 5 | 1.50 | 15.9 | 1.360 | 0.0477 | 42.3 |
| 6 | 1.61 | 15.9 | 1.222 | 0.0448 | 39.5 |
| 7 | 1.71 | 15.9 | 1.108 | 0.0523 | 26.9 |
| 8 | 1.81 | 15.9 | 1.024 | 0.0502 | 26.8 |
| 9 | 1.91 | 15.9 | 0.909 | 0.0515 | 18.2 |
| 10 | 2.00 | 15.9 | 1.184 | 0.0560 | 29.1 |
| 11 | 2.10 | 15.9 | 1.112 | 0.0609 | 25.8 |
| 12 | 2.19 | 15.8 | 0.938 | 0.0668 | 14.5 |
| 13 | 2.29 | 15.8 | 0.776 | 0.0701 | 11.4 |
| 14 | 2.40 | 15.8 | 0.887 | 0.0736 | 12.6 |
| 15 | 2.49 | 15.8 | 0.791 | 0.0829 | 8.7 |
| 16 | 2.59 | 15.8 | 0.882 | 0.0845 | 9.9 |
| 17 | 2.69 | 15.8 | 1.062 | 0.0953 | 13.8 |
| 18 | 2.78 | 15.7 | 1.019 | 0.0967 | 12.3 |
| 19 | 2.87 | 15.7 | 1.071 | 0.0985 | 12.0 |
| 20 | 2.97 | 15.7 | 1.111 | 0.1045 | 13.2 |
| 21 | 3.09 | 15.7 | 1.061 | 0.0991 | 12.6 |
| 22 | 3.19 | 15.7 | 1.067 | 0.1031 | 11.4 |
| 23 | 3.31 | 15.6 | 1.176 | 0.1067 | 14.5 |
| 24 | 3.43 | 15.6 | 1.213 | 0.1052 | 14.1 |
| 25 | 3.56 | 15.6 | 1.251 | 0.1164 | 14.1 |
| 26 | 3.72 | 15.5 | 1.161 | 0.1277 | 12.3 |
| 27 | 3.87 | 15.5 | 1.004 | 0.1231 | 8.7 |
| 28 | 4.03 | 15.5 | 0.824 | 0.1296 | 6.4 |
| 29 | 4.15 | 15.4 | 0.837 | 0.1252 | 6.2 |
| 30 | 4.31 | 15.4 | 0.953 | 0.1218 | 7.4 |
| 31 | 4.47 | 15.3 | 0.763 | 0.1186 | 5.8 |
| 32 | 4.62 | 15.3 | 0.830 | 0.1402 | 7.3 |
| 33 | 4.77 | 15.3 | 0.903 | 0.1424 | 6.4 |
| 34 | 4.94 | 15.2 | 1.010 | 0.1475 | 7.3 |
| 35 | 5.15 | 15.1 | 0.991 | 0.1564 | 7.2 |
| 36 | 5.32 | 15.1 | 1.021 | 0.1826 | 6.8 |
| 37 | 5.47 | 15.0 | 0.922 | 0.1831 | 4.8 |
| 38 | 5.58 | 15.0 | 0.950 | 0.1733 | 5.7 |
| 39 | 5.72 | 14.9 | 0.883 | 0.1736 | 4.8 |
| 40 | 5.87 | 14.9 | 0.741 | 0.1724 | 3.4 |
| 41 | 6.00 | 14.8 | 0.825 | 0.1704 | 4.3 |
| 42 | 6.11 | 14.8 | 0.903 | 0.1648 | 4.9 |
| 43 | 6.25 | 14.7 | 0.879 | 0.1650 | 4.7 |
| 44 | 6.40 | 14.7 | 1.088 | 0.1676 | 9.2 |
| 45 | 6.55 | 14.6 | 1.019 | 0.1780 | 7.2 |
| 46 | 6.66 | 14.6 | 1.025 | 0.1731 | 7.2 |
| 47 | 6.79 | 14.5 | 0.968 | 0.1852 | 5.1 |
| 48 | 6.92 | 14.5 | 0.909 | 0.1727 | 5.2 |
| 49 | 7.05 | 14.4 | 1.102 | 0.1733 | 6.7 |
| 50 | 7.27 | 14.3 | 0.902 | 0.1764 | 5.1 |
| 51 | 7.38 | 14.3 | 1.040 | 0.1949 | 5.6 |
| 52 | 7.53 | 14.2 | 0.887 | 0.1929 | 4.5 |
| 53 | 7.71 | 14.1 | 0.979 | 0.1888 | 4.9 |
| 54 | 7.88 | 14.0 | 0.996 | 0.1932 | 5.0 |
| 55 | 8.07 | 14.0 | 0.884 | 0.1922 | 4.3 |
| 56 | 8.23 | 13.9 | 0.829 | 0.1948 | 3.2 |
| 57 | 8.39 | 13.8 | 0.557 | 0.1936 | 1.5 |
| 58 | 8.50 | 13.8 | 0.614 | 0.1949 | 1.9 |
| 59 | 8.63 | 13.7 | 0.660 | 0.2004 | 2.1 |
| 60 | 8.77 | 13.6 | 0.673 | 0.1984 | 2.2 |
| 61 | 8.89 | 13.6 | 0.646 | 0.1983 | 1.9 |
| 62 | 9.04 | 13.5 | 0.583 | 0.2012 | 1.6 |
| 63 | 9.22 | 13.4 | 0.610 | 0.2131 | 1.6 |
| 64 | 9.35 | 13.3 | 0.622 | 0.2216 | 1.6 |
| 65 | 9.45 | 13.3 | 0.489 | 0.2192 | 1.0 |
| 66 | 9.60 | 13.2 | 0.522 | 0.2125 | 1.3 |
| 67 | 9.76 | 13.1 | 0.585 | 0.2244 | 1.4 |
| 68 | 9.91 | 13.0 | 0.593 | 0.2316 | 1.3 |
| 69 | 10.01 | 13.0 | 0.603 | 0.2436 | 1.3 |
| 70 | 10.18 | 12.9 | 0.501 | 0.2409 | 0.9 |
| 71 | 10.33 | 12.8 | 0.380 | 0.2438 | 0.5 |
| 72 | 10.48 | 12.7 | 0.399 | 0.2755 | 0.5 |
| 73 | 10.61 | 12.7 | 0.329 | 0.2537 | 0.3 |
| 74 | 10.77 | 12.6 | 0.376 | 0.2633 | 0.5 |
| 75 | 10.88 | 12.5 | 0.383 | 0.2773 | 0.4 |
| 76 | 11.00 | 12.4 | 0.345 | 0.2765 | 0.4 |
| 77 | 11.19 | 12.3 | 0.400 | 0.2755 | 0.5 |
| 78 | 11.35 | 12.3 | 0.525 | 0.2888 | 0.8 |
| 79 | 11.47 | 12.2 | 0.505 | 0.3003 | 0.7 |
| 80 | 11.57 | 12.1 | 0.621 | 0.2892 | 1.1 |
| 81 | 11.69 | 12.1 | 0.573 | 0.2930 | 0.9 |
| 82 | 11.90 | 11.9 | 0.415 | 0.2781 | 0.7 |
| 83 | 12.03 | 11.9 | 0.368 | 0.2618 | 0.4 |
| 84 | 12.12 | 11.8 | 0.420 | 0.2586 | 0.6 |
| 85 | 12.24 | 11.7 | 0.326 | 0.2807 | 0.3 |
| 86 | 12.37 | 11.7 | 0.326 | 0.2612 | 0.3 |
| 87 | 12.47 | 11.6 | 0.294 | 0.2599 | 0.3 |
| 88 | 12.60 | 11.5 | 0.331 | 0.2664 | 0.3 |
| 89 | 12.74 | 11.5 | 0.391 | 0.2658 | 0.4 |
| 90 | 12.86 | 11.4 | 0.333 | 0.2703 | 0.3 |
| 91 | 12.98 | 11.3 | 0.338 | 0.2586 | 0.3 |
| 92 | 13.09 | 11.3 | 0.350 | 0.2493 | 0.4 |
| 93 | 13.19 | 11.2 | 0.370 | 0.2472 | 0.4 |
| 94 | 13.29 | 11.1 | 0.402 | 0.2446 | 0.5 |
| 95 | 13.41 | 11.1 | 0.288 | 0.2497 | 0.3 |
| 96 | 13.56 | 11.0 | 0.377 | 0.2472 | 0.4 |
| 97 | 13.70 | 10.9 | 0.384 | 0.2489 | 0.5 |
| 98 | 13.87 | 10.8 | 0.637 | 0.2540 | 1.0 |
| 99 | 14.05 | 10.7 | 0.585 | 0.2829 | 0.8 |
| 100 | 14.29 | 10.5 | 0.700 | 0.2853 | 1.3 |
| 101 | 14.49 | 10.4 | 0.768 | 0.2810 | 1.5 |
| 102 | 14.78 | 10.3 | 0.890 | 0.2719 | 2.0 |
| 103 | 15.14 | 10.0 | 0.732 | 0.3335 | 1.1 |
| 104 | 15.36 | 9.9 | 0.934 | 0.2932 | 2.1 |
| 105 | 15.75 | 9.7 | 0.585 | 0.2968 | 0.9 |
| 106 | 16.28 | 9.4 | 0.379 | 0.2902 | 0.3 |
| 107 | 16.47 | 9.3 | 0.571 | 0.2788 | 0.7 |
| 108 | 16.76 | 9.1 | 0.381 | 0.2870 | 0.3 |
| 109 | 16.90 | 9.0 | 0.434 | 0.3020 | 0.4 |
| 110 | 17.24 | 8.8 | 0.677 | 0.2937 | 0.9 |
| 111 | 17.60 | 8.6 | 0.433 | 0.3248 | 0.3 |
| 112 | 17.90 | 8.4 | 0.449 | 0.3140 | 0.4 |
| 113 | 18.79 | 7.9 | 0.787 | 0.3033 | 1.0 |
| 114 | 19.41 | 7.6 | 0.510 | 0.3291 | 0.4 |
| 115 | 19.67 | 7.4 | 0.438 | 0.3315 | 0.3 |
| 116 | 19.98 | 7.3 | 0.537 | 0.3026 | 0.4 |
| 117 | 20.25 | 7.1 | 0.531 | 0.3033 | 0.5 |
| 118 | 20.55 | 7.0 | 0.527 | 0.3176 | 0.4 |
| 119 | 20.69 | 6.9 | 0.509 | 0.3113 | 0.4 |
| 120 | 20.86 | 6.8 | 0.379 | 0.3304 | 0.2 |
| 121 | 21.18 | 6.6 | 0.214 | 0.3770 | 0.1 |
| 122 | 21.94 | 6.3 | 0.541 | 0.2995 | 0.4 |
| 123 | 22.49 | 6.0 | 0.364 | 0.3426 | 0.1 |
| 124 | 22.75 | 5.9 | 0.415 | 0.2956 | 0.2 |
| 125 | 23.07 | 5.7 | 0.481 | 0.2901 | 0.3 |
| 126 | 23.34 | 5.6 | 0.320 | 0.2760 | 0.1 |
| 127 | 23.58 | 5.5 | 0.296 | 0.3206 | 0.1 |
| 128 | 23.71 | 5.4 | 0.238 | 0.3774 | 0.1 |
| 129 | 23.83 | 5.4 | 0.364 | 0.3059 | 0.2 |
| 130 | 23.98 | 5.3 | 0.456 | 0.3041 | 0.2 |
| 131 | 24.13 | 5.2 | 0.365 | 0.3269 | 0.1 |
| 132 | 24.32 | 5.2 | 0.404 | 0.2999 | 0.2 |
| 133 | 24.47 | 5.1 | 0.294 | 0.3205 | 0.1 |
| 134 | 24.61 | 5.0 | 0.114 | 0.5231 | 0.0 |
| 135 | 26.98 | 4.1 | 0.339 | 0.1928 | 0.2 |
| 136 | 27.82 | 3.8 | 0.176 | 0.3971 | 0.0 |
| 137 | 27.96 | 3.7 | 0.191 | 0.2355 | 0.0 |
| 138 | 28.10 | 3.7 | 0.308 | 0.3566 | 0.1 |
| 139 | 29.10 | 3.4 | 0.178 | 0.3552 | 0.0 |
| 140 | 29.47 | 3.2 | 0.527 | 0.2225 | 0.3 |
| 141 | 29.98 | 3.1 | 0.114 | 0.4083 | 0.0 |
| 142 | 30.10 | 3.1 | 0.117 | 0.7409 | 0.0 |
| 143 | 30.26 | 3.0 | 0.178 | 0.4196 | 0.0 |
| 144 | 30.35 | 3.0 | 0.219 | 0.3235 | 0.0 |
| 145 | 30.50 | 2.9 | 0.196 | 0.2776 | 0.0 |
| 146 | 30.76 | 2.9 | 0.674 | 0.2352 | 0.4 |
| 147 | 31.17 | 2.8 | 0.275 | 0.3170 | 0.0 |
| 148 | 31.44 | 2.7 | 0.358 | 0.2981 | 0.1 |
| 149 | 31.61 | 2.6 | 0.221 | 0.2872 | 0.0 |
| 150 | 31.88 | 2.6 | 0.094 | 0.4138 | 0.0 |
| 151 | 32.00 | 2.5 | 0.200 | 0.3515 | 0.0 |
| 152 | 32.26 | 2.5 | 0.228 | 0.3324 | 0.0 |
| 153 | 32.41 | 2.4 | 0.265 | 0.3013 | 0.0 |
| 154 | 32.50 | 2.4 | 0.164 | 0.3884 | 0.0 |
| 155 | 32.76 | 2.4 | 0.311 | 0.3233 | 0.0 |
| 156 | 32.96 | 2.3 | 0.429 | 0.3498 | 0.1 |
| 157 | 33.18 | 2.3 | 0.554 | 0.3288 | 0.1 |
| 158 | 33.83 | 2.1 | 0.800 | 0.3731 | 0.4 |
| 159 | 34.05 | 2.1 | 0.762 | 0.3404 | 0.3 |
| 160 | 34.43 | 2.0 | 0.724 | 0.3087 | 0.3 |
| 161 | 34.60 | 2.0 | 0.369 | 0.3350 | 0.1 |
| 162 | 34.72 | 1.9 | 0.269 | 0.3202 | 0.0 |
| 163 | 34.83 | 1.9 | 0.232 | 0.3270 | 0.0 |
| 164 | 34.99 | 1.9 | 0.340 | 0.3198 | 0.0 |
| 165 | 35.17 | 1.8 | 0.338 | 0.3172 | 0.0 |
| 166 | 35.34 | 1.8 | 0.363 | 0.2996 | 0.1 |
| 167 | 35.67 | 1.7 | 1.091 | 0.3178 | 0.6 |
| 168 | 36.08 | 1.7 | 0.613 | 0.4099 | 0.1 |

The heat capacity comes to 1.73 MJ/(m³ K), and the last column to 0.979 W/(m K). The mean mode moves at 0.74 km/s and has a width of 0.20 THz, against a mean spacing between branches of 36.29/168 = 0.22 THz. Weighted by the particle conductivity, the median speed is 1.82 km/s, the median lifetime 2.8 ps and the median mean free path 4.6 nm.

#### The conductivity

Conductivities are in W/(m K). x, y and z are the Cartesian axes in which the conventional cell's unit vectors are a = (−1.000, 0.002, −0.004), b = (−0.491, 0.871, −0.003), c = (−0.355, 0.185, −0.917).

| T (K) | xx | yy | zz | yz | xz | xy | Mean as particles | Mean between branches | Mean in total | Width ÷ frequency, capped at 100%, mean by heat capacity |
| --- | --- | --- | --- | --- | --- | --- | --- | --- | --- | --- |
| 50 | 7.162 | 5.651 | 3.771 | −0.635 | 0.023 | −0.951 | 5.473 | 0.055 | 5.528 | 0.4% |
| 100 | 3.925 | 3.357 | 1.843 | −0.293 | 0.074 | −0.566 | 2.827 | 0.215 | 3.042 | 0.9% |
| 150 | 2.923 | 2.623 | 1.334 | −0.201 | 0.072 | −0.410 | 1.918 | 0.375 | 2.293 | 1.3% |
| 200 | 2.460 | 2.273 | 1.125 | −0.159 | 0.066 | −0.324 | 1.452 | 0.501 | 1.953 | 1.7% |
| 300 | 2.042 | 1.944 | 0.967 | −0.120 | 0.057 | −0.235 | 0.979 | 0.672 | 1.651 | 2.4% |
| 400 | 1.856 | 1.788 | 0.917 | −0.100 | 0.051 | −0.191 | 0.741 | 0.779 | 1.520 | 3.1% |
| 500 | 1.752 | 1.694 | 0.901 | −0.086 | 0.048 | −0.164 | 0.597 | 0.852 | 1.449 | 3.8% |
| 600 | 1.684 | 1.629 | 0.898 | −0.076 | 0.046 | −0.147 | 0.500 | 0.904 | 1.404 | 4.4% |
| 750 | 1.618 | 1.562 | 0.904 | −0.065 | 0.044 | −0.129 | 0.402 | 0.959 | 1.361 | 5.4% |
| 900 | 1.573 | 1.515 | 0.914 | −0.056 | 0.043 | −0.117 | 0.336 | 0.998 | 1.334 | 6.4% |

At 300 K the principal values are 0.951, 1.76 and 2.24, and the terms between branches give 41% of the mean. From 300 to 600 K the mean goes as T to the power −0.23, where particles with a classical heat capacity would give −1. The value at 50 K hangs on few modes, and is the least sure.

With the heat capacity C, the mean conductivity gives the diffusivity κ/C, which sets how fast a change of temperature spreads, and the effusivity √(κC), which sets how much heat a surface takes up.

| T (K) | κ (W/(m K)) | C (MJ/(m³ K)) | Diffusivity (mm²/s) | Effusivity (W √s/(m² K)) |
| --- | --- | --- | --- | --- |
| 100 | 3.04 | 0.732 | 4.15 | 1490 |
| 300 | 1.65 | 1.73 | 0.954 | 1690 |
| 600 | 1.40 | 2.31 | 0.609 | 1800 |

#### Which phonons carry it

| Frequency (THz) | Particle conductivity at 300 K (mW/(m K)) |
| --- | --- |
| 0.00 to 1.81 | 472.4 |
| 1.81 to 3.63 | 253.9 |
| 3.63 to 5.44 | 91.4 |
| 5.44 to 7.26 | 72.0 |
| 7.26 to 9.07 | 42.6 |
| 9.07 to 10.88 | 12.4 |
| 10.88 to 12.70 | 7.6 |
| 12.70 to 14.51 | 7.4 |
| 14.51 to 16.32 | 7.1 |
| 16.32 to 18.14 | 3.0 |
| 18.14 to 19.95 | 1.9 |
| 19.95 to 21.77 | 1.8 |
| 21.77 to 23.58 | 1.3 |
| 23.58 to 25.39 | 1.0 |
| 25.39 to 27.21 | 0.2 |
| 27.21 to 29.02 | 0.1 |
| 29.02 to 30.83 | 0.7 |
| 30.83 to 32.65 | 0.4 |
| 32.65 to 34.46 | 1.2 |
| 34.46 to 36.28 | 1.0 |

| Mean free path up to (nm) | Share of the particle conductivity |
| --- | --- |
| 0.24 | 0.6% |
| 0.48 | 3.1% |
| 0.96 | 9.2% |
| 1.9 | 24.2% |
| 3.9 | 46.3% |
| 7.7 | 67.8% |
| 15 | 79.4% |
| 31 | 91.4% |

Walls a distance L apart add a rate of about v/L to each mode. This is the mean conductivity with them, taking the terms between branches as unchanged, beside that of an isotopically pure crystal.

| T (K) | Large crystal | L = 10 nm | L = 30 nm | L = 100 nm | L = 1,000 nm | No isotopes |
| --- | --- | --- | --- | --- | --- | --- |
| 100 | 3.04 | 1.21 | 1.81 | 2.39 | 2.94 | 3.08 |
| 300 | 1.65 | 1.30 | 1.46 | 1.57 | 1.64 | 1.66 |
| 600 | 1.40 | 1.29 | 1.35 | 1.38 | 1.40 | 1.41 |

#### Convergence

At 300 K, as means over directions in W/(m K):

| Run | Wave vectors | Range of the constants (Å) | As particles | Between branches | Total |
| --- | --- | --- | --- | --- | --- |
| Main | 80 | 5.45 | 0.979 | 0.672 | 1.651 |
| Coarser mesh | 27 | 5.45 | 0.696 | 0.687 | 1.384 |
| Coarser mesh and shorter range | 27 | 4.47 | 0.744 | 0.676 | 1.420 |

The runs' differences give an error bar on the mean at 300 K. Where the finer mesh gives more, what a mesh misses is taken to go as its spacing.

| Source | Arithmetic | Change (W/(m K)) |
| --- | --- | --- |
| Mesh, carried on to an endless one | (1.651 − 1.384)/(∛(80/27) − 1) | 0.612 |
| Range of the constants | 1.420 − 1.384 | 0.036 |

The root of the sum of their squares is 0.613 W/(m K).

A finite mesh misses the longest sound waves, and relaxation times treat collisions that keep the crystal momentum as if they resisted the flow. Both tend to make the value too low, and leaving out four-phonon scattering and defects makes it too high.

### Ordering F3-1

The structure (28 atoms in the primitive cell) is at rest in the potential, and its harmonic constants come from a supercell of 2856 atoms.

#### How anharmonic it is

Six supercells were drawn at each temperature from the harmonic phonons' own distribution of displacements, with zero-point motion and without modes under 0.3 THz. The measure is the rms of the force that the harmonic constants miss, over the rms of the whole force. The test's supercell is smaller than the phonons', and has harmonic constants of its own. Perturbation theory is taken here to be rough where that passes 0.4.

| T (K) | All atoms | O | Si | Ge | Sn |
| --- | --- | --- | --- | --- | --- |
| 100 | 0.174 | 0.169 | 0.178 | 0.176 | 0.225 |
| 300 | 0.228 | 0.243 | 0.206 | 0.216 | 0.244 |
| 600 | 0.320 | 0.348 | 0.282 | 0.262 | 0.362 |

#### Third-order force constants

Each atom of the primitive cell was moved by ±0.03 Å along each axis, together with each atom within 5.60 Å of it, in a supercell of 112 atoms. That took 49,392 supercells. From the force F on a third atom, Φ = −[F(+,+) − F(+,−) − F(−,+) + F(−,−)]/(4h²), where h is the step. The constants were kept for the 36,784 ordered sets of three atoms, the first in the primitive cell, that all lie within that range of one another. They should not depend on the order of the three, and averaging over the orders changed them by 0.29%. They should also sum to zero over any one atom, since moving the whole crystal costs nothing. The cut-off breaks that rule slightly, and restoring it changed them by 0.37%.

#### Widths

A mode decays into two others, or merges with one, at a rate given by the golden rule, and its width is that rate over 2π. The sum runs over a mesh of 216 wave vectors, of which 110 are distinct, with tetrahedra for the conservation of energy. Natural isotopes add a width that doesn't depend on temperature. Widths here are full widths in THz, and a lifetime is τ = 1/(2π × width). These are the optical modes at Γ. The rule fails for a mode that is wider than its frequency, and overstates the isotopes' width in a flat branch. No separate long-range electric term is added to the phonons, so the splitting of longitudinal from transverse optical modes is missing at Γ and rough near it.

| Mode | THz | Width at 100 K | 300 K | 600 K | From isotopes | Lifetime at 300 K (ps) |
| --- | --- | --- | --- | --- | --- | --- |
| 4 | 1.01 | 0.0119 | 0.0423 | 0.0873 | 0.0000 | 3.76 |
| 5 | 1.17 | 0.0390 | 0.1413 | 0.2911 | 0.0001 | 1.13 |
| 6 | 1.21 | 0.0186 | 0.0670 | 0.1376 | 0.0000 | 2.38 |
| 7 | 1.76 | 0.0229 | 0.0848 | 0.1748 | 0.0002 | 1.87 |
| 8 | 2.01 | 0.0144 | 0.0509 | 0.1047 | 0.0001 | 3.12 |
| 9 | 2.46 | 0.0439 | 0.1426 | 0.2898 | 0.0002 | 1.11 |
| 10 | 2.52 | 0.0434 | 0.1454 | 0.2972 | 0.0004 | 1.09 |
| 11 | 2.87 | 0.0404 | 0.1358 | 0.2779 | 0.0004 | 1.17 |
| 12 | 2.97 | 0.0207 | 0.0751 | 0.1555 | 0.0007 | 2.10 |
| 13 | 3.23 | 0.0262 | 0.0946 | 0.1955 | 0.0005 | 1.67 |
| 14 | 3.68 | 0.0567 | 0.1822 | 0.3708 | 0.0006 | 0.870 |
| 15 | 3.99 | 0.0503 | 0.1686 | 0.3477 | 0.0007 | 0.940 |
| 16 | 4.36 | 0.0383 | 0.1314 | 0.2707 | 0.0008 | 1.20 |
| 17 | 4.63 | 0.0464 | 0.1500 | 0.3053 | 0.0018 | 1.05 |
| 18 | 4.92 | 0.0813 | 0.2592 | 0.5274 | 0.0006 | 0.613 |
| 19 | 5.46 | 0.0959 | 0.3012 | 0.6119 | 0.0005 | 0.528 |
| 20 | 5.55 | 0.0466 | 0.1575 | 0.3252 | 0.0007 | 1.01 |
| 21 | 5.89 | 0.0398 | 0.1373 | 0.2845 | 0.0004 | 1.16 |
| 22 | 6.01 | 0.0564 | 0.1897 | 0.3901 | 0.0010 | 0.834 |
| 23 | 6.79 | 0.0447 | 0.1551 | 0.3224 | 0.0008 | 1.02 |
| 24 | 6.92 | 0.0343 | 0.1182 | 0.2470 | 0.0025 | 1.32 |
| 25 | 7.17 | 0.0649 | 0.2047 | 0.4192 | 0.0004 | 0.776 |
| 26 | 7.51 | 0.0438 | 0.1406 | 0.2906 | 0.0005 | 1.13 |
| 27 | 8.00 | 0.0628 | 0.2073 | 0.4290 | 0.0007 | 0.765 |
| 28 | 8.17 | 0.0508 | 0.1706 | 0.3558 | 0.0014 | 0.925 |
| 29 | 8.31 | 0.0565 | 0.1916 | 0.3988 | 0.0011 | 0.826 |
| 30 | 8.59 | 0.0572 | 0.2007 | 0.4191 | 0.0008 | 0.790 |
| 31 | 8.99 | 0.0725 | 0.2379 | 0.4956 | 0.0007 | 0.667 |
| 32 | 9.25 | 0.0708 | 0.2143 | 0.4376 | 0.0051 | 0.725 |
| 33 | 9.26 | 0.0519 | 0.1726 | 0.3595 | 0.0024 | 0.909 |
| 34 | 9.66 | 0.0521 | 0.1729 | 0.3623 | 0.0030 | 0.905 |
| 35 | 10.14 | 0.0783 | 0.2318 | 0.4742 | 0.0011 | 0.683 |
| 36 | 10.21 | 0.0715 | 0.2224 | 0.4610 | 0.0019 | 0.710 |
| 37 | 10.41 | 0.0751 | 0.2483 | 0.5292 | 0.0007 | 0.639 |
| 38 | 10.84 | 0.0548 | 0.1757 | 0.3691 | 0.0001 | 0.906 |
| 39 | 11.00 | 0.1207 | 0.3684 | 0.7680 | 0.0011 | 0.431 |
| 40 | 11.52 | 0.1157 | 0.3274 | 0.6683 | 0.0009 | 0.485 |
| 41 | 11.89 | 0.0992 | 0.2875 | 0.5923 | 0.0024 | 0.549 |
| 42 | 12.21 | 0.1225 | 0.3409 | 0.7019 | 0.0038 | 0.462 |
| 43 | 12.65 | 0.0908 | 0.2518 | 0.5196 | 0.0016 | 0.628 |
| 44 | 12.88 | 0.0949 | 0.2658 | 0.5503 | 0.0013 | 0.596 |
| 45 | 12.91 | 0.0749 | 0.2125 | 0.4377 | 0.0022 | 0.741 |
| 46 | 12.98 | 0.0860 | 0.2322 | 0.4726 | 0.0017 | 0.680 |
| 47 | 13.48 | 0.1029 | 0.2678 | 0.5405 | 0.0012 | 0.592 |
| 48 | 13.58 | 0.0794 | 0.2122 | 0.4367 | 0.0016 | 0.745 |
| 49 | 14.01 | 0.0746 | 0.2010 | 0.4141 | 0.0029 | 0.781 |
| 50 | 14.21 | 0.1040 | 0.2667 | 0.5380 | 0.0007 | 0.595 |
| 51 | 14.59 | 0.1420 | 0.3415 | 0.6797 | 0.0017 | 0.464 |
| 52 | 14.80 | 0.1076 | 0.2654 | 0.5330 | 0.0014 | 0.597 |
| 53 | 15.28 | 0.1192 | 0.2770 | 0.5478 | 0.0064 | 0.562 |
| 54 | 16.79 | 0.1174 | 0.2770 | 0.5530 | 0.0090 | 0.556 |
| 55 | 16.98 | 0.1220 | 0.2866 | 0.5785 | 0.0026 | 0.550 |
| 56 | 17.80 | 0.1442 | 0.3428 | 0.6935 | 0.0099 | 0.451 |
| 57 | 17.82 | 0.1337 | 0.2524 | 0.4762 | 0.0412 | 0.542 |
| 58 | 19.59 | 0.1588 | 0.3176 | 0.6117 | 0.0000 | 0.501 |
| 59 | 20.33 | 0.1486 | 0.2937 | 0.5685 | 0.0152 | 0.515 |
| 60 | 20.99 | 0.1550 | 0.3081 | 0.5912 | 0.0517 | 0.442 |
| 61 | 21.97 | 0.1447 | 0.3366 | 0.6719 | 0.0096 | 0.460 |
| 62 | 23.50 | 0.1376 | 0.2385 | 0.4446 | 0.0094 | 0.642 |
| 63 | 23.52 | 0.1601 | 0.2778 | 0.5164 | 0.0096 | 0.554 |
| 64 | 23.65 | 0.1691 | 0.2624 | 0.4684 | 0.0704 | 0.478 |
| 65 | 23.90 | 0.1248 | 0.2196 | 0.4124 | 0.0063 | 0.705 |
| 66 | 24.12 | 0.1433 | 0.2492 | 0.4646 | 0.0575 | 0.519 |
| 67 | 24.30 | 0.1167 | 0.2058 | 0.3899 | 0.0357 | 0.659 |
| 68 | 26.11 | 0.0646 | 0.1337 | 0.2540 | 0.0054 | 1.14 |
| 69 | 27.75 | 0.0683 | 0.1201 | 0.2190 | 0.0247 | 1.10 |
| 70 | 28.01 | 0.1385 | 0.2147 | 0.3775 | 0.0000 | 0.741 |
| 71 | 29.47 | 0.0847 | 0.1841 | 0.3542 | 0.0555 | 0.664 |
| 72 | 30.10 | 0.1338 | 0.2149 | 0.3773 | 0.0002 | 0.740 |
| 73 | 31.25 | 0.1223 | 0.1981 | 0.3470 | 0.0346 | 0.684 |
| 74 | 31.76 | 0.1172 | 0.2118 | 0.3830 | 0.0195 | 0.688 |
| 75 | 31.89 | 0.1051 | 0.2530 | 0.5013 | 0.0647 | 0.501 |
| 76 | 32.15 | 0.1204 | 0.2533 | 0.4833 | 0.0139 | 0.596 |
| 77 | 32.38 | 0.1089 | 0.2324 | 0.4451 | 0.0091 | 0.659 |
| 78 | 32.54 | 0.1539 | 0.2702 | 0.4812 | 0.0082 | 0.572 |
| 79 | 32.60 | 0.1306 | 0.2889 | 0.5549 | 0.0926 | 0.417 |
| 80 | 34.05 | 0.1653 | 0.3846 | 0.7369 | 0.0029 | 0.411 |
| 81 | 34.66 | 0.1603 | 0.3033 | 0.5469 | 0.0116 | 0.505 |
| 82 | 34.88 | 0.1593 | 0.2874 | 0.5085 | 0.0183 | 0.521 |
| 83 | 35.28 | 0.1178 | 0.2139 | 0.3790 | 0.0000 | 0.744 |
| 84 | 35.69 | 0.1458 | 0.2585 | 0.4547 | 0.0241 | 0.563 |

Over the whole mesh at 300 K, with the branches numbered by frequency and the means weighted by heat capacity:

| Branch | Mean THz | Heat capacity (kJ/(m³ K)) | Mean speed (km/s) | Mean width (THz) | Particle conductivity (mW/(m K)) |
| --- | --- | --- | --- | --- | --- |
| 1 | 1.09 | 31.7 | 1.500 | 0.0422 | 183.8 |
| 2 | 1.32 | 31.7 | 1.539 | 0.0411 | 227.6 |
| 3 | 1.56 | 31.6 | 1.479 | 0.0402 | 135.5 |
| 4 | 1.75 | 31.7 | 1.301 | 0.0427 | 94.5 |
| 5 | 1.93 | 31.7 | 1.273 | 0.0474 | 75.2 |
| 6 | 2.13 | 31.6 | 1.186 | 0.0566 | 59.3 |
| 7 | 2.34 | 31.6 | 1.115 | 0.0696 | 40.9 |
| 8 | 2.54 | 31.5 | 1.141 | 0.0784 | 37.6 |
| 9 | 2.73 | 31.5 | 1.058 | 0.0920 | 28.0 |
| 10 | 2.93 | 31.4 | 1.287 | 0.1044 | 34.0 |
| 11 | 3.13 | 31.3 | 1.341 | 0.1019 | 38.2 |
| 12 | 3.36 | 31.2 | 1.252 | 0.1106 | 29.4 |
| 13 | 3.63 | 31.1 | 1.404 | 0.1191 | 38.2 |
| 14 | 3.93 | 30.9 | 1.171 | 0.1425 | 24.4 |
| 15 | 4.27 | 30.7 | 1.085 | 0.1199 | 21.9 |
| 16 | 4.51 | 30.6 | 1.230 | 0.1227 | 26.7 |
| 17 | 4.87 | 30.4 | 1.186 | 0.1378 | 22.5 |
| 18 | 5.20 | 30.2 | 1.210 | 0.1723 | 18.6 |
| 19 | 5.51 | 30.0 | 1.151 | 0.1795 | 15.9 |
| 20 | 5.77 | 29.8 | 1.072 | 0.1824 | 14.4 |
| 21 | 6.03 | 29.6 | 1.094 | 0.1699 | 13.9 |
| 22 | 6.28 | 29.4 | 1.204 | 0.1659 | 17.8 |
| 23 | 6.57 | 29.2 | 1.264 | 0.1586 | 19.9 |
| 24 | 6.88 | 28.9 | 1.413 | 0.1749 | 22.3 |
| 25 | 7.19 | 28.7 | 1.285 | 0.1846 | 16.7 |
| 26 | 7.53 | 28.4 | 1.040 | 0.1832 | 12.2 |
| 27 | 7.85 | 28.1 | 1.224 | 0.1768 | 16.3 |
| 28 | 8.12 | 27.8 | 0.936 | 0.1782 | 10.0 |
| 29 | 8.42 | 27.5 | 0.964 | 0.1847 | 9.9 |
| 30 | 8.74 | 27.2 | 0.993 | 0.1860 | 9.9 |
| 31 | 9.05 | 26.9 | 0.723 | 0.1991 | 5.0 |
| 32 | 9.30 | 26.7 | 0.801 | 0.1988 | 5.7 |
| 33 | 9.50 | 26.5 | 0.715 | 0.1934 | 4.2 |
| 34 | 9.82 | 26.1 | 0.738 | 0.2270 | 4.5 |
| 35 | 10.06 | 25.9 | 0.683 | 0.2374 | 3.5 |
| 36 | 10.31 | 25.6 | 0.542 | 0.2324 | 2.7 |
| 37 | 10.59 | 25.3 | 0.710 | 0.2419 | 3.3 |
| 38 | 10.94 | 24.9 | 0.511 | 0.2838 | 1.7 |
| 39 | 11.14 | 24.7 | 0.562 | 0.2876 | 2.0 |
| 40 | 11.46 | 24.3 | 0.736 | 0.2975 | 3.4 |
| 41 | 11.77 | 24.0 | 0.757 | 0.2819 | 3.4 |
| 42 | 12.04 | 23.7 | 0.710 | 0.2987 | 3.3 |
| 43 | 12.34 | 23.3 | 0.714 | 0.2707 | 3.0 |
| 44 | 12.54 | 23.1 | 0.780 | 0.2759 | 3.2 |
| 45 | 12.79 | 22.8 | 0.725 | 0.2589 | 2.9 |
| 46 | 13.02 | 22.5 | 0.621 | 0.2512 | 2.1 |
| 47 | 13.27 | 22.2 | 0.612 | 0.2310 | 2.5 |
| 48 | 13.48 | 22.0 | 0.645 | 0.2201 | 2.6 |
| 49 | 13.91 | 21.5 | 0.873 | 0.2681 | 3.9 |
| 50 | 14.27 | 21.1 | 0.778 | 0.2639 | 3.2 |
| 51 | 14.74 | 20.5 | 1.086 | 0.2741 | 5.6 |
| 52 | 15.25 | 19.9 | 0.881 | 0.3104 | 3.6 |
| 53 | 15.91 | 19.1 | 1.188 | 0.2770 | 6.7 |
| 54 | 16.71 | 18.2 | 0.785 | 0.2870 | 2.4 |
| 55 | 17.15 | 17.7 | 0.708 | 0.2938 | 1.9 |
| 56 | 17.77 | 17.0 | 0.557 | 0.3047 | 1.2 |
| 57 | 18.38 | 16.3 | 1.233 | 0.2904 | 5.4 |
| 58 | 19.70 | 14.8 | 0.299 | 0.3780 | 0.2 |
| 59 | 20.24 | 14.2 | 0.700 | 0.3242 | 1.4 |
| 60 | 20.97 | 13.5 | 0.337 | 0.3277 | 0.3 |
| 61 | 21.87 | 12.6 | 1.229 | 0.3006 | 3.9 |
| 62 | 23.08 | 11.4 | 0.852 | 0.3061 | 1.6 |
| 63 | 23.38 | 11.1 | 0.751 | 0.2790 | 1.6 |
| 64 | 23.71 | 10.8 | 0.449 | 0.3424 | 0.5 |
| 65 | 24.11 | 10.5 | 0.566 | 0.3005 | 0.7 |
| 66 | 24.32 | 10.3 | 0.566 | 0.2829 | 0.8 |
| 67 | 24.48 | 10.2 | 0.412 | 0.2893 | 0.4 |
| 68 | 26.68 | 8.4 | 1.076 | 0.1483 | 4.4 |
| 69 | 27.73 | 7.6 | 0.558 | 0.1659 | 0.9 |
| 70 | 28.12 | 7.4 | 0.391 | 0.4053 | 0.3 |
| 71 | 29.48 | 6.5 | 0.356 | 0.2886 | 0.3 |
| 72 | 30.21 | 6.0 | 0.404 | 0.4275 | 0.2 |
| 73 | 31.22 | 5.5 | 0.419 | 0.3024 | 0.4 |
| 74 | 31.60 | 5.3 | 0.432 | 0.2315 | 0.3 |
| 75 | 31.92 | 5.1 | 0.335 | 0.3169 | 0.2 |
| 76 | 32.16 | 5.0 | 0.350 | 0.2798 | 0.2 |
| 77 | 32.40 | 4.9 | 0.217 | 0.3386 | 0.1 |
| 78 | 32.64 | 4.8 | 0.206 | 0.3803 | 0.0 |
| 79 | 34.08 | 4.1 | 1.654 | 0.3690 | 2.9 |
| 80 | 34.54 | 3.9 | 0.508 | 0.3743 | 0.3 |
| 81 | 34.78 | 3.8 | 0.599 | 0.3249 | 0.3 |
| 82 | 35.10 | 3.7 | 0.591 | 0.2897 | 0.5 |
| 83 | 35.55 | 3.5 | 0.488 | 0.3626 | 0.3 |
| 84 | 35.89 | 3.4 | 0.736 | 0.3831 | 0.7 |

The heat capacity comes to 1.73 MJ/(m³ K), and the last column to 1.43 W/(m K). The mean mode moves at 0.97 km/s and has a width of 0.19 THz, against a mean spacing between branches of 36.46/84 = 0.43 THz. Weighted by the particle conductivity, the median speed is 1.98 km/s, the median lifetime 3.0 ps and the median mean free path 4.8 nm.

#### The conductivity

Conductivities are in W/(m K). x, y and z are the Cartesian axes in which the conventional cell's unit vectors are a = (1.000, 0.000, 0.000), b = (0.027, 1.000, 0.000), c = (0.031, 0.354, 0.935).

| T (K) | xx | yy | zz | yz | xz | xy | Mean as particles | Mean between branches | Mean in total | Width ÷ frequency, capped at 100%, mean by heat capacity |
| --- | --- | --- | --- | --- | --- | --- | --- | --- | --- | --- |
| 50 | 8.029 | 9.481 | 6.139 | −1.052 | 0.162 | −1.004 | 7.857 | 0.026 | 7.883 | 0.4% |
| 100 | 4.488 | 5.107 | 2.813 | −0.497 | 0.051 | −0.259 | 4.014 | 0.123 | 4.136 | 0.8% |
| 150 | 3.332 | 3.715 | 1.907 | −0.331 | 0.022 | −0.105 | 2.743 | 0.241 | 2.985 | 1.3% |
| 200 | 2.770 | 3.048 | 1.515 | −0.253 | 0.007 | −0.049 | 2.093 | 0.351 | 2.444 | 1.7% |
| 300 | 2.246 | 2.430 | 1.188 | −0.181 | −0.008 | −0.009 | 1.432 | 0.523 | 1.955 | 2.4% |
| 400 | 2.003 | 2.151 | 1.065 | −0.148 | −0.014 | 0.003 | 1.095 | 0.645 | 1.739 | 3.0% |
| 500 | 1.860 | 1.993 | 1.008 | −0.128 | −0.016 | 0.007 | 0.888 | 0.733 | 1.621 | 3.7% |
| 600 | 1.764 | 1.892 | 0.981 | −0.116 | −0.016 | 0.008 | 0.747 | 0.798 | 1.545 | 4.3% |
| 750 | 1.667 | 1.791 | 0.963 | −0.103 | −0.014 | 0.007 | 0.604 | 0.870 | 1.474 | 5.3% |
| 900 | 1.601 | 1.724 | 0.960 | −0.094 | −0.012 | 0.006 | 0.506 | 0.922 | 1.428 | 6.3% |

At 300 K the principal values are 1.16, 2.25 and 2.46, and the terms between branches give 27% of the mean. From 300 to 600 K the mean goes as T to the power −0.34, where particles with a classical heat capacity would give −1. The value at 50 K hangs on few modes, and is the least sure.

With the heat capacity C, the mean conductivity gives the diffusivity κ/C, which sets how fast a change of temperature spreads, and the effusivity √(κC), which sets how much heat a surface takes up.

| T (K) | κ (W/(m K)) | C (MJ/(m³ K)) | Diffusivity (mm²/s) | Effusivity (W √s/(m² K)) |
| --- | --- | --- | --- | --- |
| 100 | 4.14 | 0.732 | 5.65 | 1740 |
| 300 | 1.96 | 1.73 | 1.13 | 1840 |
| 600 | 1.55 | 2.30 | 0.671 | 1890 |

#### Which phonons carry it

| Frequency (THz) | Particle conductivity at 300 K (mW/(m K)) |
| --- | --- |
| 0.00 to 1.83 | 648.1 |
| 1.83 to 3.66 | 345.2 |
| 3.66 to 5.48 | 145.4 |
| 5.48 to 7.31 | 112.3 |
| 7.31 to 9.14 | 68.3 |
| 9.14 to 10.97 | 25.8 |
| 10.97 to 12.80 | 20.8 |
| 12.80 to 14.63 | 16.7 |
| 14.63 to 16.45 | 14.9 |
| 16.45 to 18.28 | 7.2 |
| 18.28 to 20.11 | 4.1 |
| 20.11 to 21.94 | 3.9 |
| 21.94 to 23.77 | 4.9 |
| 23.77 to 25.60 | 2.2 |
| 25.60 to 27.42 | 4.4 |
| 27.42 to 29.25 | 1.2 |
| 29.25 to 31.08 | 0.5 |
| 31.08 to 32.91 | 1.1 |
| 32.91 to 34.74 | 3.3 |
| 34.74 to 36.56 | 1.6 |

| Mean free path up to (nm) | Share of the particle conductivity |
| --- | --- |
| 0.24 | 0.2% |
| 0.48 | 2.0% |
| 0.96 | 8.6% |
| 1.9 | 22.7% |
| 3.9 | 43.0% |
| 7.7 | 63.1% |
| 15 | 79.8% |
| 31 | 88.6% |
| 62 | 94.2% |

Walls a distance L apart add a rate of about v/L to each mode. This is the mean conductivity with them, taking the terms between branches as unchanged, beside that of an isotopically pure crystal.

| T (K) | Large crystal | L = 10 nm | L = 30 nm | L = 100 nm | L = 1,000 nm | No isotopes |
| --- | --- | --- | --- | --- | --- | --- |
| 100 | 4.14 | 1.41 | 2.25 | 3.10 | 3.95 | 4.19 |
| 300 | 1.96 | 1.41 | 1.65 | 1.82 | 1.94 | 1.96 |
| 600 | 1.55 | 1.36 | 1.45 | 1.51 | 1.54 | 1.55 |

#### Convergence

At 300 K, as means over directions in W/(m K):

| Run | Wave vectors | Range of the constants (Å) | As particles | Between branches | Total |
| --- | --- | --- | --- | --- | --- |
| Main | 216 | 5.60 | 1.432 | 0.523 | 1.955 |
| Coarser mesh | 84 | 5.60 | 1.301 | 0.506 | 1.808 |
| Coarser mesh and shorter range | 84 | 4.59 | 1.397 | 0.488 | 1.885 |

The runs' differences give an error bar on the mean at 300 K. Where the finer mesh gives more, what a mesh misses is taken to go as its spacing.

| Source | Arithmetic | Change (W/(m K)) |
| --- | --- | --- |
| Mesh, carried on to an endless one | (1.955 − 1.808)/(∛(216/84) − 1) | 0.397 |
| Range of the constants | 1.885 − 1.808 | 0.077 |

The root of the sum of their squares is 0.404 W/(m K).

A finite mesh misses the longest sound waves, and relaxation times treat collisions that keep the crystal momentum as if they resisted the flow. Both tend to make the value too low, and leaving out four-phonon scattering and defects makes it too high.

### The polymorph's values

| T (K) | Mean over directions (W/(m K)) | Share from coherence between branches | Spread among orderings |
| --- | --- | --- | --- |
| 100 | 3.37 | 5% | 0.27 |
| 200 | 2.02 | 22% | 0.12 |
| 300 | 1.67 | 36% | 0.082 |
| 600 | 1.39 | 61% | 0.046 |
| 900 | 1.32 | 72% | 0.034 |

At 300 K the mean is 1.7 ± 0.5 W/(m K). That bar is the mean's alone, and covers the mesh and the range of the third-order constants, but those constants weren't tested against DFT for ordering F3-83, ordering F3-24 or ordering F3-1. It doesn't cover the harmonic supercell's size, four-phonon scattering, the shift of frequencies with temperature or defects, which may matter more.

At 300 K ordering F3-83 conducts 2.10, 1.86 and 1.31 W/(m K) along its conventional axes a, b and c. Half of its particle part comes from mean free paths under 6.4 nm, and grains of 30 nm would bring the average over the orderings down to 1.43 W/(m K).

The error bar is the weighted mean of the orderings' own, which are 0.470 for ordering F3-83, 0.613 for ordering F3-24 and 0.404 for ordering F3-1. In ordering F3-83 a coarser mesh changes the value at 300 K by −12%, so it isn't converged to better than that. In ordering F3-24 a coarser mesh changes the value at 300 K by −16%, so it isn't converged to better than that. With the force constants interpolated between the supercell's own wave vectors, ordering F3-24 has imaginary modes down to 0.22i THz, which are left out of any sum that meets them. At q = (−1/8, −1/8, −1/8) in the conventional cell's reciprocal axes, interpolation gives 0.22i THz, and a supercell that holds that wave vector gives 0.46 THz. So that mode is an artefact of the interpolation. No separate long-range electric term is added to the phonons, so the splitting of longitudinal from transverse optical modes is missing at Γ and rough near it. The values are for a perfect crystal, and assume that the phase survives at each temperature.



## Inelastic neutron scattering of polymorph F3

The phonons here are calculated in the learned interatomic potential that was used for the structure search.

A neutron that creates a phonon loses that phonon's energy, so the scattering at each momentum transfer Q maps the spectrum. For one mode of angular frequency ω and eigenvector e, the strength is |Σ b·exp(−Q·U·Q/2)·(Q·e)/√m|²·(n + 1)·ħ/(2ω). Σ runs over the primitive cell's N atoms, b is the natural element's coherent scattering length in pymatgen's table, U the atom's mean square displacement, m its mass and n the mode's occupation. The dynamical matrix is taken at Q with the atoms' positions in its phases, so e already holds the phase factor through which the atoms interfere. S(Q, E) is the sum of the strengths in an energy bin, averaged over the directions of Q, and divided by N and by the bin's width. Modes under 0.1 THz are left out.

Polymorph F3 is an ensemble of orderings. This covers ordering F3-83 (P1, 56 atoms), ordering F3-24 (P1, 56 atoms) and ordering F3-1 (P1, 28 atoms), which stand for 68%, 24% and 7% of its weight at 300 K, each for itself and for any uncalculated orderings that are assigned to it.

### Ordering F3-83

The phonons are the learned potential's, from a supercell of 2800 atoms. In each of 40 shells of Q, 0.25 1/Å thick, 100 vectors were drawn at random. The table gives S(Q, E) in thousandths of fm² per meV and atom, averaged over ranges of Q in 1/Å. Empty rows are skipped. Below the optical modes the scattering comes from few of the vectors, and is the least sure. Warming fills the low modes, but its thermal factor also weakens every one-phonon line, so the warm spectrum can lie under the cold one at high energies.

| Energy (meV) | 20 K, Q 0 to 2 | 20 K, Q 2 to 4 | 20 K, Q 4 to 6 | 20 K, Q 6 to 8 | 20 K, Q 8 to 10 | 300 K, Q 2 to 10 |
| --- | --- | --- | --- | --- | --- | --- |
| 0.0 to 2.6 | 0.8 | 2.4 | 11.7 | 12.3 | 17.4 | 66.6 |
| 2.6 to 5.2 | 3.2 | 24.4 | 82.4 | 124.8 | 180.0 | 353.9 |
| 5.2 to 7.8 | 4.6 | 41.1 | 126.9 | 211.4 | 299.4 | 413.9 |
| 7.8 to 10.5 | 3.7 | 33.0 | 94.6 | 156.8 | 231.3 | 236.4 |
| 10.5 to 13.1 | 3.1 | 27.1 | 82.7 | 126.7 | 197.9 | 159.5 |
| 13.1 to 15.7 | 2.4 | 21.2 | 61.9 | 96.3 | 153.2 | 104.6 |
| 15.7 to 18.3 | 1.5 | 11.6 | 34.5 | 54.6 | 90.9 | 54.0 |
| 18.3 to 20.9 | 1.4 | 11.9 | 36.1 | 55.4 | 85.4 | 49.9 |
| 20.9 to 23.5 | 1.3 | 11.1 | 34.1 | 52.2 | 81.9 | 43.7 |
| 23.5 to 26.1 | 1.3 | 11.6 | 33.1 | 53.5 | 80.9 | 39.9 |
| 26.1 to 28.8 | 1.2 | 10.7 | 31.3 | 48.7 | 75.0 | 34.5 |
| 28.8 to 31.4 | 1.1 | 9.7 | 27.6 | 45.4 | 67.4 | 29.5 |
| 31.4 to 34.0 | 1.0 | 8.3 | 24.0 | 36.5 | 58.4 | 23.8 |
| 34.0 to 36.6 | 1.3 | 9.4 | 25.6 | 42.1 | 62.7 | 25.3 |
| 36.6 to 39.2 | 1.2 | 8.4 | 23.7 | 39.0 | 56.6 | 22.7 |
| 39.2 to 41.8 | 1.2 | 8.1 | 22.8 | 36.9 | 53.2 | 21.3 |
| 41.8 to 44.4 | 1.0 | 6.9 | 19.0 | 31.5 | 49.2 | 18.0 |
| 44.4 to 47.1 | 1.1 | 7.1 | 19.8 | 32.9 | 51.0 | 18.5 |
| 47.1 to 49.7 | 1.4 | 8.1 | 23.0 | 37.6 | 58.1 | 20.9 |
| 49.7 to 52.3 | 1.3 | 7.5 | 20.2 | 34.1 | 53.0 | 18.4 |
| 52.3 to 54.9 | 1.1 | 5.9 | 17.6 | 29.5 | 46.2 | 15.9 |
| 54.9 to 57.5 | 0.8 | 4.8 | 14.6 | 24.1 | 37.6 | 13.1 |
| 57.5 to 60.1 | 0.7 | 4.7 | 13.8 | 22.7 | 36.2 | 12.4 |
| 60.1 to 62.7 | 0.5 | 2.6 | 7.2 | 12.2 | 18.7 | 6.4 |
| 62.7 to 65.4 | 0.2 | 0.9 | 2.7 | 4.4 | 6.7 | 2.4 |
| 65.4 to 68.0 | 0.4 | 2.3 | 6.1 | 11.0 | 16.1 | 5.7 |
| 68.0 to 70.6 | 0.3 | 2.0 | 5.6 | 9.3 | 14.8 | 5.1 |
| 70.6 to 73.2 | 0.2 | 1.1 | 3.2 | 5.7 | 9.0 | 3.1 |
| 73.2 to 75.8 | 0.2 | 1.2 | 3.1 | 5.3 | 8.3 | 2.8 |
| 75.8 to 78.4 | 0.1 | 0.3 | 1.0 | 1.4 | 2.7 | 0.8 |
| 78.4 to 81.0 | 0.2 | 1.3 | 3.3 | 6.2 | 9.3 | 3.2 |
| 81.0 to 83.7 | 0.3 | 1.9 | 4.8 | 8.9 | 13.9 | 4.8 |
| 83.7 to 86.3 | 0.4 | 2.2 | 5.4 | 9.8 | 15.3 | 5.3 |
| 86.3 to 88.9 | 0.1 | 0.8 | 2.1 | 3.6 | 5.3 | 1.9 |
| 88.9 to 91.5 | 0.1 | 0.6 | 1.4 | 2.8 | 4.4 | 1.4 |
| 91.5 to 94.1 | 0.2 | 1.0 | 2.7 | 5.4 | 7.5 | 2.7 |
| 94.1 to 96.7 | 0.1 | 0.8 | 1.9 | 3.9 | 5.8 | 2.0 |
| 96.7 to 99.3 | 0.2 | 1.2 | 2.5 | 4.8 | 7.3 | 2.6 |
| 99.3 to 102.0 | 0.2 | 1.6 | 3.0 | 7.0 | 8.8 | 3.3 |
| 102.0 to 104.6 | 0.3 | 2.0 | 4.3 | 9.2 | 12.9 | 4.1 |
| 107.2 to 109.8 | 0.1 | 0.9 | 1.8 | 3.5 | 5.0 | 1.6 |
| 109.8 to 112.4 | 0.1 | 0.6 | 1.3 | 2.5 | 3.9 | 1.3 |
| 112.4 to 115.0 | 0.1 | 1.4 | 2.7 | 6.0 | 7.6 | 3.0 |
| 115.0 to 117.6 | 0.0 | 0.2 | 0.5 | 1.2 | 1.1 | 0.5 |
| 117.6 to 120.3 | 0.1 | 0.7 | 1.4 | 3.3 | 4.2 | 1.6 |
| 120.3 to 122.9 | 0.2 | 0.9 | 1.7 | 3.7 | 5.0 | 1.8 |
| 122.9 to 125.5 | 0.3 | 2.6 | 5.0 | 11.3 | 14.0 | 5.1 |
| 125.5 to 128.1 | 0.2 | 2.1 | 4.1 | 8.7 | 11.3 | 4.2 |
| 128.1 to 130.7 | 0.1 | 0.9 | 1.6 | 3.9 | 4.7 | 1.7 |
| 130.7 to 133.3 | 0.2 | 1.1 | 2.2 | 4.8 | 5.9 | 2.2 |
| 133.3 to 135.9 | 0.4 | 3.5 | 6.5 | 14.5 | 18.1 | 6.8 |
| 135.9 to 138.6 | 0.3 | 1.2 | 2.4 | 5.2 | 7.2 | 2.5 |
| 138.6 to 141.2 | 0.2 | 1.0 | 1.9 | 4.4 | 5.7 | 2.0 |
| 141.2 to 143.8 | 0.4 | 2.1 | 3.9 | 8.9 | 11.5 | 4.2 |
| 143.8 to 146.4 | 0.4 | 2.0 | 3.8 | 9.0 | 12.3 | 4.3 |
| 146.4 to 149.0 | 0.2 | 1.0 | 1.9 | 4.5 | 6.1 | 2.1 |
| 149.0 to 151.6 | 0.1 | 0.5 | 1.0 | 2.6 | 3.2 | 1.1 |
| 151.6 to 154.2 | 0.0 | 0.0 | 0.1 | 0.1 | 0.2 | 0.1 |

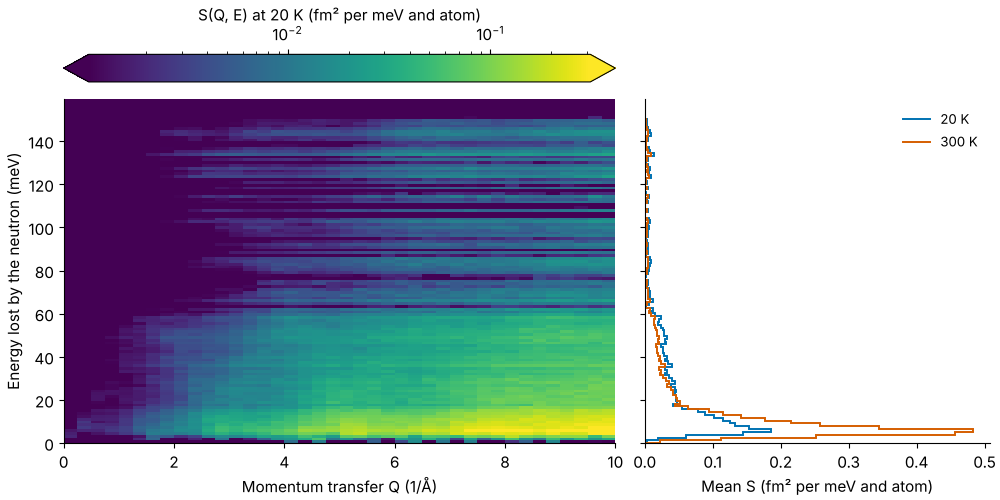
The coherent one-phonon scattering by a powder of ordering F3-83 at 20 K (left, on a logarithmic scale), and its mean over Q from 2 to 10 1/Å at two temperatures (right). The speckle comes from sampling 100 vectors in each shell of Q.

These are the peaks of the mean spectrum at 20 K. A peak is a bin, 1.31 meV wide, that stands over three combined standard errors above the dip between it and any higher one. The search starts after the first bin that lies wholly above 0.1 THz, and at most the ten highest are listed.

| Energy (meV) | THz | S (fm² per meV and atom) | Standard error of S over ten batches of directions |
| --- | --- | --- | --- |
| 5.9 | 1.42 | 0.1855 | ±0.0033 |
| 19.0 | 4.58 | 0.0477 | ±0.0013 |
| 28.1 | 6.80 | 0.0438 | ±0.0007 |
| 35.9 | 8.69 | 0.0404 | ±0.0006 |
| 39.9 | 9.64 | 0.0322 | ±0.0005 |
| 49.0 | 11.85 | 0.0330 | ±0.0005 |
| 58.2 | 14.06 | 0.0241 | ±0.0004 |
| 62.1 | 15.01 | 0.0115 | ±0.0004 |
| 66.0 | 15.96 | 0.0115 | ±0.0003 |
| 134.0 | 32.40 | 0.0135 | ±0.0002 |

### Ordering F3-24

The phonons are the learned potential's, from a supercell of 2800 atoms. In each of 40 shells of Q, 0.25 1/Å thick, 100 vectors were drawn at random. The table gives S(Q, E) in thousandths of fm² per meV and atom, averaged over ranges of Q in 1/Å. Empty rows are skipped. Below the optical modes the scattering comes from few of the vectors, and is the least sure. Warming fills the low modes, but its thermal factor also weakens every one-phonon line, so the warm spectrum can lie under the cold one at high energies.

| Energy (meV) | 20 K, Q 0 to 2 | 20 K, Q 2 to 4 | 20 K, Q 4 to 6 | 20 K, Q 6 to 8 | 20 K, Q 8 to 10 | 300 K, Q 2 to 10 |
| --- | --- | --- | --- | --- | --- | --- |
| 0.0 to 2.6 | 0.7 | 7.0 | 19.6 | 25.7 | 27.7 | 118.6 |
| 2.6 to 5.2 | 3.4 | 29.8 | 93.4 | 144.0 | 221.5 | 391.3 |
| 5.2 to 7.8 | 4.4 | 41.6 | 122.2 | 199.9 | 286.7 | 378.6 |
| 7.8 to 10.4 | 4.2 | 35.4 | 106.0 | 162.8 | 257.0 | 245.3 |
| 10.4 to 13.0 | 3.2 | 28.8 | 83.2 | 131.9 | 197.4 | 157.5 |
| 13.0 to 15.6 | 2.1 | 18.4 | 53.3 | 85.3 | 126.6 | 88.1 |
| 15.6 to 18.2 | 1.7 | 14.5 | 42.5 | 66.9 | 106.6 | 63.5 |
| 18.2 to 20.8 | 1.2 | 11.0 | 31.6 | 50.4 | 76.7 | 43.7 |
| 20.8 to 23.4 | 1.3 | 10.5 | 31.5 | 50.5 | 78.5 | 39.1 |
| 23.4 to 26.0 | 1.5 | 12.7 | 35.1 | 56.5 | 90.5 | 41.8 |
| 26.0 to 28.6 | 1.3 | 10.9 | 30.8 | 50.4 | 79.4 | 34.6 |
| 28.6 to 31.2 | 1.1 | 9.5 | 29.1 | 43.9 | 67.3 | 28.9 |
| 31.2 to 33.8 | 1.1 | 7.6 | 22.8 | 34.9 | 51.0 | 21.6 |
| 33.8 to 36.4 | 1.2 | 9.0 | 26.3 | 43.7 | 63.4 | 25.4 |
| 36.4 to 39.0 | 1.1 | 8.2 | 23.6 | 38.5 | 56.4 | 21.8 |
| 39.0 to 41.6 | 1.1 | 7.6 | 22.3 | 35.0 | 54.5 | 19.9 |
| 41.6 to 44.2 | 1.2 | 6.7 | 20.2 | 32.1 | 49.5 | 17.6 |
| 44.2 to 46.8 | 1.1 | 7.1 | 19.8 | 33.5 | 50.0 | 17.6 |
| 46.8 to 49.4 | 1.2 | 6.5 | 18.0 | 31.0 | 46.6 | 15.9 |
| 49.4 to 52.0 | 1.3 | 8.1 | 21.3 | 36.9 | 56.4 | 19.1 |
| 52.0 to 54.6 | 1.3 | 7.5 | 20.9 | 34.1 | 54.7 | 18.0 |
| 54.6 to 57.2 | 1.0 | 5.6 | 16.5 | 27.2 | 42.0 | 13.9 |
| 57.2 to 59.8 | 0.6 | 3.4 | 9.7 | 16.4 | 26.0 | 8.4 |
| 59.8 to 62.4 | 0.3 | 2.1 | 6.1 | 10.2 | 15.6 | 5.2 |
| 62.4 to 65.0 | 0.4 | 2.1 | 5.6 | 9.8 | 14.0 | 4.9 |
| 65.0 to 67.6 | 0.3 | 1.8 | 4.7 | 7.8 | 12.9 | 4.3 |
| 67.6 to 70.2 | 0.4 | 2.6 | 7.5 | 11.7 | 19.7 | 6.3 |
| 70.2 to 72.8 | 0.3 | 1.6 | 4.0 | 6.6 | 11.7 | 3.7 |
| 72.8 to 75.4 | 0.2 | 1.2 | 3.4 | 5.4 | 8.6 | 2.9 |
| 75.4 to 78.0 | 0.1 | 0.5 | 1.3 | 2.2 | 4.0 | 1.3 |
| 78.0 to 80.6 | 0.2 | 0.9 | 2.2 | 4.2 | 6.9 | 2.2 |
| 80.6 to 83.2 | 0.3 | 1.6 | 4.1 | 7.3 | 11.4 | 3.7 |
| 83.2 to 85.9 | 0.3 | 1.9 | 4.4 | 8.4 | 12.9 | 4.3 |
| 85.9 to 88.5 | 0.3 | 1.4 | 3.8 | 6.9 | 10.5 | 3.4 |
| 88.5 to 91.1 | 0.1 | 0.4 | 1.1 | 2.0 | 3.2 | 1.0 |
| 91.1 to 93.7 | 0.1 | 0.7 | 1.7 | 3.3 | 4.7 | 1.6 |
| 93.7 to 96.3 | 0.2 | 1.1 | 2.9 | 5.1 | 7.7 | 2.6 |
| 96.3 to 98.9 | 0.4 | 2.5 | 5.5 | 10.9 | 14.9 | 5.4 |
| 98.9 to 101.5 | 0.3 | 2.1 | 4.2 | 9.5 | 12.0 | 4.4 |
| 101.5 to 104.1 | 0.1 | 0.5 | 1.0 | 2.3 | 2.8 | 1.0 |
| 109.3 to 111.9 | 0.1 | 0.6 | 1.5 | 3.2 | 4.4 | 1.6 |
| 111.9 to 114.5 | 0.0 | 0.2 | 0.3 | 0.5 | 1.2 | 0.3 |
| 114.5 to 117.1 | 0.3 | 2.2 | 4.4 | 9.7 | 12.6 | 4.8 |
| 119.7 to 122.3 | 0.2 | 1.5 | 2.7 | 5.7 | 7.7 | 2.7 |
| 122.3 to 124.9 | 0.2 | 1.5 | 2.9 | 6.2 | 8.2 | 2.9 |
| 124.9 to 127.5 | 0.3 | 2.6 | 5.0 | 11.2 | 14.3 | 4.8 |
| 127.5 to 130.1 | 0.2 | 1.2 | 2.4 | 5.1 | 6.4 | 2.2 |
| 130.1 to 132.7 | 0.3 | 2.4 | 4.3 | 10.0 | 11.8 | 4.2 |
| 132.7 to 135.3 | 0.3 | 2.2 | 4.0 | 9.5 | 11.7 | 4.2 |
| 135.3 to 137.9 | 0.3 | 1.7 | 3.4 | 7.7 | 9.8 | 3.5 |
| 137.9 to 140.5 | 0.1 | 0.8 | 1.5 | 3.4 | 4.3 | 1.5 |
| 140.5 to 143.1 | 0.3 | 1.4 | 2.7 | 6.1 | 7.9 | 2.7 |
| 143.1 to 145.7 | 0.5 | 2.7 | 5.4 | 11.9 | 16.1 | 5.3 |
| 145.7 to 148.3 | 0.2 | 1.2 | 2.1 | 5.2 | 6.6 | 2.2 |
| 148.3 to 150.9 | 0.1 | 0.7 | 1.2 | 2.7 | 3.4 | 1.2 |

These are the peaks of the mean spectrum at 20 K. A peak is a bin, 1.30 meV wide, that stands over three combined standard errors above the dip between it and any higher one. The search starts after the first bin that lies wholly above 0.1 THz, and at most the ten highest are listed.

| Energy (meV) | THz | S (fm² per meV and atom) | Standard error of S over ten batches of directions |
| --- | --- | --- | --- |
| 5.9 | 1.42 | 0.1747 | ±0.0038 |
| 24.1 | 5.82 | 0.0503 | ±0.0012 |
| 34.5 | 8.33 | 0.0360 | ±0.0007 |
| 44.9 | 10.85 | 0.0323 | ±0.0004 |
| 47.5 | 11.48 | 0.0304 | ±0.0005 |
| 50.1 | 12.11 | 0.0333 | ±0.0004 |
| 54.0 | 13.05 | 0.0314 | ±0.0006 |
| 69.6 | 16.83 | 0.0134 | ±0.0003 |
| 98.2 | 23.75 | 0.0113 | ±0.0003 |
| 125.5 | 30.35 | 0.0114 | ±0.0002 |

### Ordering F3-1

The phonons are the learned potential's, from a supercell of 2856 atoms. In each of 40 shells of Q, 0.25 1/Å thick, 100 vectors were drawn at random. The table gives S(Q, E) in thousandths of fm² per meV and atom, averaged over ranges of Q in 1/Å. Empty rows are skipped. Below the optical modes the scattering comes from few of the vectors, and is the least sure. Warming fills the low modes, but its thermal factor also weakens every one-phonon line, so the warm spectrum can lie under the cold one at high energies.

| Energy (meV) | 20 K, Q 0 to 2 | 20 K, Q 2 to 4 | 20 K, Q 4 to 6 | 20 K, Q 6 to 8 | 20 K, Q 8 to 10 | 300 K, Q 2 to 10 |
| --- | --- | --- | --- | --- | --- | --- |
| 0.0 to 2.6 | 0.5 | 5.3 | 17.0 | 40.2 | 48.9 | 164.0 |
| 2.6 to 5.2 | 3.8 | 30.1 | 95.6 | 137.1 | 194.3 | 374.9 |
| 5.2 to 7.8 | 4.5 | 39.8 | 123.2 | 192.6 | 304.6 | 379.8 |
| 7.8 to 10.5 | 3.8 | 34.4 | 105.5 | 168.0 | 263.6 | 249.0 |
| 10.5 to 13.1 | 3.2 | 27.3 | 80.9 | 132.8 | 199.8 | 154.8 |
| 13.1 to 15.7 | 2.1 | 17.5 | 53.1 | 84.9 | 128.7 | 87.3 |
| 15.7 to 18.3 | 1.7 | 14.9 | 40.1 | 70.8 | 106.9 | 63.2 |
| 18.3 to 20.9 | 1.1 | 10.5 | 29.1 | 47.5 | 75.6 | 41.5 |
| 20.9 to 23.5 | 1.4 | 11.0 | 32.3 | 49.5 | 74.1 | 38.4 |
| 23.5 to 26.1 | 1.6 | 12.8 | 37.6 | 60.3 | 86.8 | 42.3 |
| 26.1 to 28.8 | 1.2 | 10.5 | 31.0 | 48.1 | 69.2 | 32.3 |
| 28.8 to 31.4 | 1.1 | 8.5 | 25.8 | 40.1 | 61.4 | 26.0 |
| 31.4 to 34.0 | 1.3 | 9.6 | 26.1 | 41.6 | 63.1 | 26.0 |
| 34.0 to 36.6 | 1.1 | 7.7 | 21.9 | 34.7 | 50.9 | 20.7 |
| 36.6 to 39.2 | 1.3 | 10.3 | 27.0 | 42.3 | 70.1 | 25.8 |
| 39.2 to 41.8 | 1.1 | 7.9 | 22.2 | 35.1 | 53.8 | 20.0 |
| 41.8 to 44.4 | 1.1 | 7.9 | 20.2 | 34.0 | 52.8 | 18.5 |
| 44.4 to 47.0 | 1.2 | 7.4 | 20.8 | 33.4 | 51.4 | 17.9 |
| 47.0 to 49.7 | 1.1 | 5.9 | 17.2 | 28.0 | 44.1 | 14.4 |
| 49.7 to 52.3 | 1.3 | 7.2 | 20.2 | 33.9 | 49.1 | 17.0 |
| 52.3 to 54.9 | 1.3 | 7.6 | 20.7 | 36.1 | 55.2 | 18.0 |
| 54.9 to 57.5 | 0.7 | 3.6 | 11.1 | 19.2 | 30.7 | 9.6 |
| 57.5 to 60.1 | 0.7 | 3.6 | 10.9 | 17.8 | 28.3 | 9.1 |
| 60.1 to 62.7 | 0.4 | 2.3 | 7.5 | 11.2 | 17.0 | 5.7 |
| 62.7 to 65.3 | 0.4 | 2.3 | 6.3 | 10.9 | 16.9 | 5.7 |
| 65.3 to 68.0 | 0.2 | 1.5 | 3.5 | 6.6 | 10.4 | 3.5 |
| 68.0 to 70.6 | 0.4 | 2.1 | 5.9 | 10.3 | 15.9 | 5.2 |
| 70.6 to 73.2 | 0.3 | 1.5 | 4.5 | 7.9 | 11.6 | 3.9 |
| 73.2 to 75.8 | 0.4 | 2.6 | 6.4 | 12.0 | 18.0 | 6.2 |
| 75.8 to 78.4 | 0.1 | 0.5 | 1.6 | 2.2 | 4.3 | 1.3 |
| 78.4 to 81.0 | 0.0 | 0.1 | 0.4 | 0.7 | 1.4 | 0.4 |
| 81.0 to 83.6 | 0.3 | 2.1 | 5.2 | 9.5 | 14.1 | 4.7 |
| 83.6 to 86.3 | 0.2 | 0.7 | 2.0 | 3.7 | 6.0 | 1.9 |
| 86.3 to 88.9 | 0.3 | 1.3 | 3.2 | 5.8 | 9.6 | 3.0 |
| 88.9 to 91.5 | 0.2 | 0.8 | 2.5 | 4.2 | 6.7 | 2.2 |
| 91.5 to 94.1 | 0.0 | 0.3 | 0.6 | 1.5 | 1.8 | 0.6 |
| 94.1 to 96.7 | 0.3 | 1.3 | 3.2 | 6.3 | 8.9 | 3.1 |
| 96.7 to 99.3 | 0.4 | 2.5 | 5.7 | 11.7 | 16.7 | 6.0 |
| 99.3 to 101.9 | 0.3 | 2.6 | 4.9 | 11.0 | 15.0 | 5.2 |
| 101.9 to 104.6 | 0.0 | 0.0 | 0.1 | 0.1 | 0.3 | 0.1 |
| 107.2 to 109.8 | 0.1 | 0.6 | 1.4 | 2.8 | 3.9 | 1.4 |
| 109.8 to 112.4 | 0.1 | 1.0 | 2.2 | 4.0 | 6.1 | 2.1 |
| 112.4 to 115.0 | 0.2 | 1.2 | 2.7 | 5.0 | 7.4 | 2.6 |
| 115.0 to 117.6 | 0.3 | 1.9 | 3.8 | 8.5 | 10.6 | 4.1 |
| 120.2 to 122.9 | 0.2 | 1.4 | 2.8 | 6.3 | 8.2 | 2.8 |
| 122.9 to 125.5 | 0.2 | 1.3 | 2.3 | 5.1 | 6.4 | 2.1 |
| 125.5 to 128.1 | 0.0 | 0.1 | 0.3 | 0.8 | 1.0 | 0.3 |
| 128.1 to 130.7 | 0.3 | 2.1 | 3.9 | 8.2 | 10.4 | 3.7 |
| 130.7 to 133.3 | 0.4 | 3.3 | 5.7 | 13.2 | 16.1 | 5.6 |
| 133.3 to 135.9 | 0.3 | 3.0 | 5.7 | 13.2 | 16.1 | 5.7 |
| 135.9 to 138.5 | 0.0 | 0.1 | 0.3 | 0.5 | 0.7 | 0.2 |
| 138.5 to 141.1 | 0.1 | 0.4 | 0.6 | 1.8 | 1.9 | 0.7 |
| 141.1 to 143.8 | 0.5 | 2.4 | 4.8 | 10.1 | 13.7 | 4.6 |
| 143.8 to 146.4 | 0.4 | 2.1 | 3.9 | 8.8 | 12.1 | 3.9 |
| 146.4 to 149.0 | 0.4 | 2.3 | 4.4 | 9.8 | 12.6 | 4.2 |
| 149.0 to 151.6 | 0.0 | 0.1 | 0.2 | 0.6 | 0.7 | 0.2 |

These are the peaks of the mean spectrum at 20 K. A peak is a bin, 1.31 meV wide, that stands over three combined standard errors above the dip between it and any higher one. The search starts after the first bin that lies wholly above 0.1 THz, and at most the ten highest are listed.

| Energy (meV) | THz | S (fm² per meV and atom) | Standard error of S over ten batches of directions |
| --- | --- | --- | --- |
| 5.9 | 1.42 | 0.1724 | ±0.0050 |
| 24.2 | 5.85 | 0.0536 | ±0.0009 |
| 30.7 | 7.43 | 0.0371 | ±0.0008 |
| 33.3 | 8.06 | 0.0380 | ±0.0002 |
| 38.6 | 9.32 | 0.0387 | ±0.0006 |
| 41.2 | 9.95 | 0.0339 | ±0.0009 |
| 45.1 | 10.90 | 0.0302 | ±0.0007 |
| 54.2 | 13.11 | 0.0328 | ±0.0007 |
| 58.2 | 14.06 | 0.0162 | ±0.0005 |
| 73.8 | 17.85 | 0.0145 | ±0.0003 |

### Limits

The bars cover the sampling alone. Incoherent scattering, absorption, scattering by several phonons and the modes' widths are left out, as is which Q and E an instrument can reach. With the force constants interpolated between the supercell's own wave vectors, ordering F3-24 has imaginary modes down to 0.22i THz, which are left out of any sum that meets them. At q = (−1/8, −1/8, −1/8) in the conventional cell's reciprocal axes, interpolation gives 0.22i THz, and a supercell that holds that wave vector gives 0.46 THz. So that mode is an artefact of the interpolation. No separate long-range electric term is added to the phonons, so the splitting of longitudinal from transverse optical modes is missing at Γ and rough near it.

## Powder patterns and thermal motion of polymorph F3

DFT here is VASP in r²SCAN+rVV10.

The phonons here are calculated in the learned interatomic potential that was used for the structure search.

A powder pattern is how a laboratory would recognise the phase. The lines' places follow from the cell by Bragg's law, λ = 2d sin θ, and their strengths from the structure factor F = Σ f·exp(−2π² g·U·g)·exp(2πi g·r), summed over the atoms. Here g is the reciprocal vector of length 1/d, r an atom's place, U its tensor of mean square displacements, and f its scattering strength. For X-rays f starts at the atomic number and falls with sin θ/λ, and for neutrons it's a fixed length, which doesn't grow with the atomic number. Both come from standard tables for neutral, natural atoms. The wavelength is set to λ = 1.5406 Å (copper Kα₁) throughout.

Polymorph F3 is an ensemble of orderings. Patterns were simulated for ordering F3-83 (P1, 56 atoms), ordering F3-24 (P1, 56 atoms) and ordering F3-1 (P1, 28 atoms), which stand for 68%, 24% and 7% of its weight at 300 K, each for itself and for any uncalculated orderings that are assigned to it. The drawn pattern is their sum with those weights. Each is a periodic ordering, so disorder within a crystal isn't included.

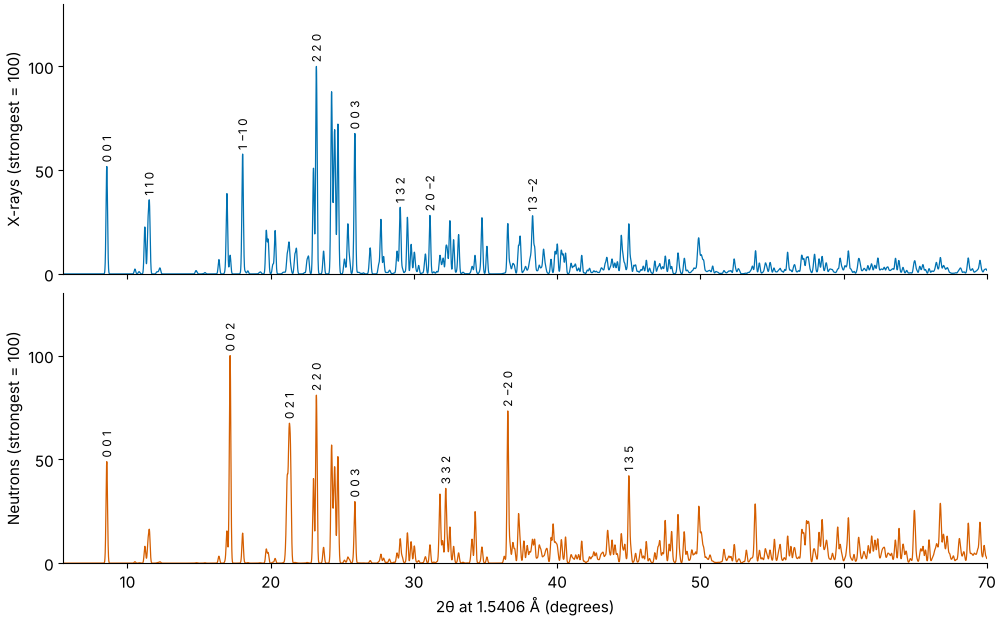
The calculated powder pattern of ordering F3-83, ordering F3-24 and ordering F3-1, added by their weights as separate crystallites, for X-rays (top) and neutrons (bottom). Lines are given a full width of 0.12°, and some strong peaks are labelled, in the conventional cell of ordering F3-83, by the reflection that adds the most at their top.

### Ordering F3-83

DFT's static cell, in P1, has a = 9.584, b = 9.736 and c = 11.219 Å, with α = 71.2°, β = 68.9° and γ = 60.9°. The thermal strain comes from the learned potential's phonons in twelve strained cells. To first order it is the elastic compliance times Σ E·γ/V, where E is a mode's energy with its zero-point part, γ its Grüneisen tensor and V the volume. At 300 K that gives 0.46%, 0.56% and 0.52% along a, b and c. The cell then has a = 9.628, b = 9.791 and c = 11.276 Å, with α = 70.8°, β = 68.7° and γ = 60.8°, which is 1.2% larger in volume. The fractional coordinates are left as DFT's.

#### Thermal motion

An atom of mass m has U = Σ E·e·e*/(m·ω²), averaged over the mesh's wave vectors and summed over the branches, where E is a mode's energy with its zero-point part and e the atom's part of its eigenvector. These come from the learned potential's harmonic phonons, on a mesh of 8×8×6. A finite mesh misses a little of the longest waves' motion. At 300 K the distinct sites have the following, in Å², with B = 8π²U for the mean.

| Element and Wyckoff letter | x | y | z | Least U | Middle | Greatest | Mean U | B |
| --- | --- | --- | --- | --- | --- | --- | --- | --- |
| O a | 0.1327 | 0.5710 | 0.7180 | 0.0073 | 0.0109 | 0.0204 | 0.0129 | 1.02 |
| O a | 0.5547 | 0.6746 | 0.3559 | 0.0081 | 0.0121 | 0.0329 | 0.0177 | 1.40 |
| O a | 0.3756 | 0.1229 | 0.3757 | 0.0102 | 0.0157 | 0.0310 | 0.0190 | 1.50 |
| O a | 0.2061 | 0.0464 | 0.7191 | 0.0084 | 0.0101 | 0.0284 | 0.0156 | 1.24 |
| O a | 0.2179 | 0.9431 | 0.5203 | 0.0077 | 0.0210 | 0.0276 | 0.0187 | 1.48 |
| O a | 0.2521 | 0.5764 | 0.4662 | 0.0078 | 0.0127 | 0.0201 | 0.0135 | 1.07 |
| O a | 0.3309 | 0.9469 | 0.2673 | 0.0082 | 0.0143 | 0.0304 | 0.0177 | 1.39 |
| O a | 0.8938 | 0.8198 | 0.6301 | 0.0073 | 0.0110 | 0.0272 | 0.0152 | 1.20 |
| O a | 0.1094 | 0.3826 | 0.6010 | 0.0091 | 0.0135 | 0.0233 | 0.0153 | 1.21 |
| O a | 0.9782 | 0.8684 | 0.2906 | 0.0081 | 0.0098 | 0.0266 | 0.0148 | 1.17 |
| O a | 0.1656 | 0.5463 | 0.2539 | 0.0084 | 0.0098 | 0.0239 | 0.0140 | 1.11 |
| O a | 0.3827 | 0.7449 | 0.7001 | 0.0072 | 0.0097 | 0.0260 | 0.0143 | 1.13 |
| O a | 0.0611 | 0.8566 | 0.7543 | 0.0073 | 0.0126 | 0.0196 | 0.0132 | 1.04 |
| O a | 0.3924 | 0.6788 | 0.2050 | 0.0081 | 0.0111 | 0.0252 | 0.0148 | 1.17 |
| O a | 0.6094 | 0.7923 | 0.1000 | 0.0063 | 0.0128 | 0.0238 | 0.0143 | 1.13 |
| O a | 0.8573 | 0.7300 | 0.8868 | 0.0061 | 0.0121 | 0.0213 | 0.0131 | 1.04 |
| O a | 0.0336 | 0.2759 | 0.8774 | 0.0099 | 0.0177 | 0.0279 | 0.0185 | 1.46 |
| O a | 0.4483 | 0.2326 | 0.1225 | 0.0087 | 0.0205 | 0.0303 | 0.0198 | 1.57 |
| Si a | 0.4931 | 0.1968 | 0.2563 | 0.0067 | 0.0091 | 0.0130 | 0.0096 | 0.76 |
| Ge a | 0.0528 | 0.2434 | 0.7292 | 0.0067 | 0.0085 | 0.0124 | 0.0092 | 0.73 |
| Si a | 0.9857 | 0.7427 | 0.7471 | 0.0054 | 0.0076 | 0.0095 | 0.0075 | 0.59 |
| Si a | 0.4727 | 0.7756 | 0.2335 | 0.0061 | 0.0086 | 0.0096 | 0.0081 | 0.64 |
| Si a | 0.2169 | 0.9000 | 0.6719 | 0.0068 | 0.0071 | 0.0104 | 0.0081 | 0.64 |
| Ge a | 0.3191 | 0.5382 | 0.3092 | 0.0069 | 0.0084 | 0.0088 | 0.0081 | 0.64 |
| Si a | 0.2518 | 0.0522 | 0.3810 | 0.0071 | 0.0085 | 0.0107 | 0.0088 | 0.69 |
| Si a | 0.2203 | 0.4633 | 0.6055 | 0.0069 | 0.0076 | 0.0090 | 0.0078 | 0.62 |
| Sn a | 0.7689 | 0.9192 | 0.0005 | 0.0103 | 0.0116 | 0.0141 | 0.0120 | 0.95 |
| Sn a | 0.6994 | 0.6031 | 0.9857 | 0.0107 | 0.0117 | 0.0167 | 0.0130 | 1.03 |
| O a | 0.6398 | 0.0733 | 0.7100 | 0.0070 | 0.0115 | 0.0197 | 0.0127 | 1.01 |
| O a | 0.0769 | 0.1943 | 0.3570 | 0.0083 | 0.0116 | 0.0312 | 0.0170 | 1.34 |
| O a | 0.8253 | 0.6607 | 0.3822 | 0.0103 | 0.0128 | 0.0371 | 0.0201 | 1.59 |
| O a | 0.7068 | 0.5484 | 0.7163 | 0.0084 | 0.0104 | 0.0271 | 0.0153 | 1.21 |
| O a | 0.7137 | 0.4416 | 0.5210 | 0.0075 | 0.0211 | 0.0259 | 0.0182 | 1.43 |
| O a | 0.7583 | 0.0660 | 0.4577 | 0.0076 | 0.0149 | 0.0192 | 0.0139 | 1.10 |
| O a | 0.8428 | 0.4520 | 0.2674 | 0.0075 | 0.0136 | 0.0234 | 0.0148 | 1.17 |
| O a | 0.3921 | 0.3221 | 0.6356 | 0.0073 | 0.0119 | 0.0278 | 0.0157 | 1.24 |
| O a | 0.6036 | 0.8859 | 0.6032 | 0.0093 | 0.0139 | 0.0225 | 0.0152 | 1.20 |
| O a | 0.4812 | 0.3503 | 0.2961 | 0.0085 | 0.0117 | 0.0301 | 0.0168 | 1.33 |
| O a | 0.6859 | 0.0671 | 0.2482 | 0.0076 | 0.0104 | 0.0198 | 0.0126 | 1.00 |
| O a | 0.8849 | 0.2467 | 0.6982 | 0.0069 | 0.0099 | 0.0249 | 0.0139 | 1.10 |
| O a | 0.5647 | 0.3539 | 0.7578 | 0.0075 | 0.0120 | 0.0201 | 0.0132 | 1.04 |
| O a | 0.9038 | 0.1741 | 0.2263 | 0.0069 | 0.0138 | 0.0221 | 0.0143 | 1.13 |
| O a | 0.1167 | 0.2915 | 0.1002 | 0.0062 | 0.0114 | 0.0198 | 0.0125 | 0.98 |
| O a | 0.3699 | 0.2189 | 0.8914 | 0.0062 | 0.0120 | 0.0200 | 0.0127 | 1.01 |
| O a | 0.5300 | 0.7738 | 0.8791 | 0.0102 | 0.0183 | 0.0291 | 0.0192 | 1.52 |
| O a | 0.9394 | 0.7469 | 0.1016 | 0.0098 | 0.0213 | 0.0381 | 0.0231 | 1.82 |
| Ge a | 0.9713 | 0.7115 | 0.2512 | 0.0072 | 0.0088 | 0.0133 | 0.0098 | 0.77 |
| Ge a | 0.5506 | 0.7439 | 0.7296 | 0.0069 | 0.0087 | 0.0124 | 0.0093 | 0.74 |
| Si a | 0.4904 | 0.2400 | 0.7487 | 0.0055 | 0.0076 | 0.0094 | 0.0075 | 0.59 |
| Si a | 0.9860 | 0.2789 | 0.2390 | 0.0059 | 0.0084 | 0.0086 | 0.0076 | 0.60 |
| Si a | 0.7176 | 0.4004 | 0.6715 | 0.0067 | 0.0072 | 0.0101 | 0.0080 | 0.63 |
| Si a | 0.8295 | 0.0440 | 0.3076 | 0.0064 | 0.0081 | 0.0087 | 0.0078 | 0.61 |
| Si a | 0.7352 | 0.5566 | 0.3826 | 0.0074 | 0.0080 | 0.0100 | 0.0085 | 0.67 |
| Si a | 0.7221 | 0.9621 | 0.6004 | 0.0069 | 0.0074 | 0.0092 | 0.0078 | 0.62 |
| Sn a | 0.2893 | 0.4046 | 0.0106 | 0.0096 | 0.0109 | 0.0133 | 0.0113 | 0.89 |
| Sn a | 0.2002 | 0.1036 | 0.9866 | 0.0105 | 0.0106 | 0.0153 | 0.0121 | 0.96 |

| T (K) | Mean U of O | Mean U of Si | Mean U of Ge | Mean U of Sn |
| --- | --- | --- | --- | --- |
| 0 | 0.0040 | 0.0019 | 0.0016 | 0.0017 |
| 100 | 0.0066 | 0.0034 | 0.0034 | 0.0043 |
| 200 | 0.0110 | 0.0057 | 0.0062 | 0.0082 |
| 300 | 0.0157 | 0.0081 | 0.0091 | 0.0121 |
| 400 | 0.0205 | 0.0106 | 0.0120 | 0.0161 |
| 600 | 0.0302 | 0.0156 | 0.0179 | 0.0240 |
| 900 | 0.0450 | 0.0232 | 0.0268 | 0.0360 |

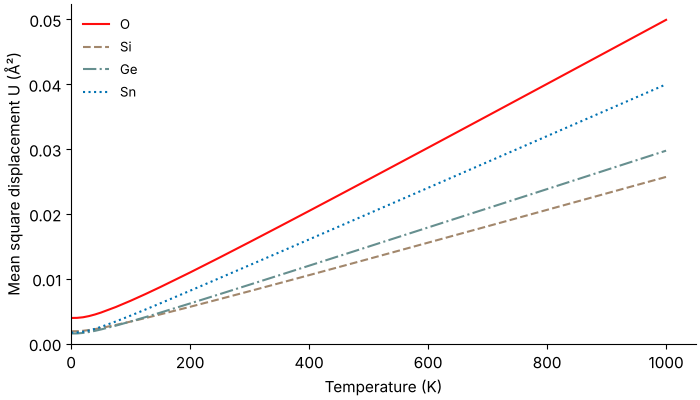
The harmonic mean square displacement along one direction in ordering F3-83, averaged over directions and over each element's atoms. What remains at 0 K is zero-point motion.

#### The strongest X-ray line, worked through

For 2 2 0, d = 3.8320 Å, so 2θ = 23.19° and sin θ/λ = 0.1305 per Å. Each element's sum is over its atoms in the calculated cell of 56, and holds their phases and thermal factors.

| Element | f (electrons) | Sum, real part | Imaginary part |
| --- | --- | --- | --- |
| O | 6.79 | −8.720 | 1.238 |
| Si | 11.28 | −7.377 | 2.345 |
| Ge | 28.30 | −2.537 | −1.294 |
| Sn | 44.51 | −2.999 | 0.111 |

Adding f times each sum gives |F| = 347.7 electrons. The line's strength is |F|² times the number of equivalent reflections, 2, times the Lorentz and polarisation factor (1 + cos²2θ)/(sin²θ·cos θ) = 46.6. Neutrons have the same form without the factor 1 + cos²2θ.

#### Lines

From 2θ = 3.1° to 70°, 320 distinct reflections reach 1% of the strongest for X-rays or for neutrons. These are the 150 strongest. Reflections that overlap are listed apart.

| h k l | d (Å) | 2θ (°) | Equivalents | X-ray F (electrons) | X-ray strength (strongest = 100) | Neutron F (fm) | Neutron strength (strongest = 100) |
| --- | --- | --- | --- | --- | --- | --- | --- |
| 0 0 1 | 10.3191 | 8.56 | 2 | 77.8 | 38.2 | 28.1 | 38.5 |
| 1 1 0 | 7.6640 | 11.54 | 2 | 95.7 | 31.7 | 25.9 | 18.1 |
| 1 1 2 | 5.4041 | 16.39 | 2 | 59.9 | 6.1 | 15.1 | 3.1 |
| 1 1 −1 | 5.2278 | 16.95 | 2 | 156.1 | 38.6 | 38.8 | 19.0 |
| 0 0 2 | 5.1596 | 17.17 | 2 | 68.9 | 7.3 | 86.0 | 91.0 |
| 1 −1 0 | 4.9113 | 18.05 | 2 | 173.3 | 41.8 | 34.3 | 13.1 |
| 1 −1 1 | 4.5040 | 19.69 | 2 | 132.6 | 20.4 | 29.6 | 8.2 |
| −1 1 1 | 4.3684 | 20.31 | 2 | 138.4 | 20.9 | 17.8 | 2.8 |
| 0 2 0 | 4.1994 | 21.14 | 2 | 39.7 | 1.6 | 38.7 | 12.3 |
| 2 2 1 | 4.1833 | 21.22 | 2 | 50.9 | 2.6 | 32.4 | 8.5 |
| 0 2 1 | 4.1711 | 21.28 | 2 | 114.8 | 13.0 | 87.1 | 61.3 |
| 2 0 1 | 4.1551 | 21.37 | 2 | 50.5 | 2.5 | 75.5 | 45.7 |
| 2 0 0 | 4.0737 | 21.80 | 2 | 108.2 | 11.0 | 4.3 | 0.1 |
| 2 2 2 | 3.9233 | 22.65 | 2 | 95.0 | 7.8 | 4.7 | 0.2 |
| 2 2 0 | 3.8320 | 23.19 | 2 | 347.7 | 100.0 | 120.8 | 100.0 |
| 1 1 3 | 3.7524 | 23.69 | 2 | 106.2 | 8.9 | 31.9 | 6.7 |
| 2 0 2 | 3.6670 | 24.25 | 2 | 318.0 | 76.2 | 97.0 | 59.2 |
| 1 1 −2 | 3.6530 | 24.35 | 2 | 106.6 | 8.5 | 45.0 | 12.6 |
| 1 −1 2 | 3.6294 | 24.51 | 2 | 179.3 | 23.7 | 52.9 | 17.3 |
| 0 2 2 | 3.6031 | 24.69 | 2 | 278.0 | 56.1 | 95.3 | 55.1 |
| 2 0 −1 | 3.5055 | 25.39 | 2 | 185.6 | 23.6 | 24.7 | 3.5 |
| −1 1 2 | 3.4894 | 25.51 | 2 | 98.1 | 6.5 | 18.2 | 1.9 |
| 0 0 3 | 3.4397 | 25.88 | 2 | 279.9 | 51.5 | 71.8 | 28.6 |
| 2 2 3 | 3.3045 | 26.96 | 2 | 128.0 | 9.9 | 16.2 | 1.3 |
| 1 3 1 | 3.2174 | 27.70 | 2 | 200.7 | 22.9 | 30.6 | 4.6 |
| 2 2 −1 | 3.1970 | 27.88 | 2 | 120.6 | 8.2 | 24.3 | 2.9 |
| 1 3 2 | 3.0718 | 29.05 | 2 | 222.6 | 25.5 | 46.4 | 9.6 |
| 1 3 0 | 3.0714 | 29.05 | 2 | 106.9 | 5.9 | 31.9 | 4.5 |
| 2 0 3 | 3.0207 | 29.55 | 2 | 234.6 | 27.3 | 64.7 | 18.0 |
| 3 1 0 | 2.9734 | 30.03 | 2 | 136.3 | 8.9 | 48.0 | 9.6 |
| 2 0 −2 | 2.8715 | 31.12 | 2 | 212.1 | 20.0 | 48.4 | 9.2 |
| 1 −1 3 | 2.8711 | 31.13 | 2 | 132.1 | 7.7 | 18.2 | 1.3 |
| 1 1 4 | 2.8107 | 31.81 | 2 | 113.0 | 5.4 | 87.4 | 28.6 |
| 3 3 2 | 2.7762 | 32.22 | 2 | 66.0 | 1.8 | 97.8 | 35.1 |
| −1 1 3 | 2.7667 | 32.33 | 2 | 154.5 | 9.8 | 54.8 | 10.9 |
| 3 3 1 | 2.7514 | 32.52 | 2 | 190.0 | 14.6 | 64.0 | 14.8 |
| 1 3 3 | 2.7304 | 32.77 | 2 | 157.8 | 9.9 | 49.8 | 8.8 |
| 1 3 −1 | 2.7298 | 32.78 | 2 | 103.4 | 4.2 | 14.3 | 0.7 |
| 2 2 4 | 2.7021 | 33.13 | 2 | 186.4 | 13.5 | 34.7 | 4.2 |
| 3 3 3 | 2.6155 | 34.26 | 2 | 120.5 | 5.2 | 14.0 | 0.6 |
| 2 2 −2 | 2.6139 | 34.28 | 2 | 103.6 | 3.9 | 95.9 | 30.1 |
| 0 0 4 | 2.5798 | 34.75 | 2 | 224.9 | 17.7 | 45.8 | 6.7 |
| 3 3 0 | 2.5547 | 35.10 | 2 | 197.3 | 13.3 | 34.2 | 3.7 |
| 2 −2 0 | 2.4557 | 36.56 | 2 | 228.5 | 16.3 | 146.2 | 62.0 |
| 0 2 −3 | 2.4464 | 36.71 | 2 | 106.8 | 3.5 | 56.4 | 9.2 |
| 2 4 2 | 2.4327 | 36.92 | 2 | 92.4 | 2.6 | 47.1 | 6.3 |
| 2 −2 1 | 2.4104 | 37.27 | 2 | 71.4 | 1.5 | 49.6 | 6.9 |
| 0 2 4 | 2.4079 | 37.32 | 2 | 94.0 | 2.6 | 85.3 | 20.3 |
| 4 2 2 | 2.4013 | 37.42 | 2 | 233.2 | 16.2 | 49.6 | 6.8 |
| 3 1 4 | 2.3853 | 37.68 | 2 | 37.4 | 0.4 | 67.9 | 12.6 |
| 1 −3 0 | 2.3616 | 38.07 | 2 | 80.3 | 1.8 | 43.8 | 5.2 |
| 1 3 −2 | 2.3495 | 38.28 | 2 | 182.6 | 9.4 | 45.1 | 5.4 |
| 3 3 4 | 2.3480 | 38.30 | 2 | 169.0 | 8.1 | 37.2 | 3.7 |
| 3 −1 1 | 2.3407 | 38.43 | 2 | 201.1 | 11.3 | 70.0 | 13.0 |
| 1 −1 4 | 2.3218 | 38.75 | 2 | 96.2 | 2.5 | 47.4 | 5.9 |
| 3 −1 0 | 2.3162 | 38.85 | 2 | 72.8 | 1.5 | 48.2 | 6.0 |
| 4 2 3 | 2.3045 | 39.06 | 2 | 165.6 | 7.4 | 17.0 | 0.7 |
| 3 3 −1 | 2.2754 | 39.57 | 2 | 162.9 | 7.0 | 75.8 | 14.5 |
| 3 1 −2 | 2.2676 | 39.72 | 2 | 25.2 | 0.2 | 92.2 | 21.2 |
| 1 −3 1 | 2.2602 | 39.85 | 2 | 192.2 | 9.5 | 59.3 | 8.7 |
| 2 −2 2 | 2.2520 | 40.00 | 2 | 156.0 | 6.2 | 44.4 | 4.9 |
| 3 −1 2 | 2.2507 | 40.03 | 2 | 159.7 | 6.5 | 25.5 | 1.6 |
| 4 2 0 | 2.2360 | 40.30 | 2 | 126.3 | 4.0 | 55.9 | 7.6 |
| 2 2 5 | 2.2298 | 40.42 | 2 | 156.2 | 6.1 | 13.4 | 0.4 |
| −1 3 2 | 2.2210 | 40.59 | 2 | 200.4 | 10.0 | 80.5 | 15.6 |
| 2 2 −3 | 2.1634 | 41.72 | 2 | 195.6 | 8.9 | 75.6 | 13.1 |
| 4 2 4 | 2.1226 | 42.56 | 2 | 71.2 | 1.1 | 49.5 | 5.4 |
| 2 4 4 | 2.1141 | 42.74 | 2 | 70.6 | 1.1 | 49.2 | 5.3 |
| 4 4 2 | 2.0916 | 43.22 | 2 | 82.4 | 1.5 | 49.4 | 5.2 |
| 0 4 2 | 2.0856 | 43.35 | 2 | 143.7 | 4.4 | 43.3 | 4.0 |
| 4 0 2 | 2.0775 | 43.53 | 2 | 106.0 | 2.4 | 80.0 | 13.6 |
| 0 0 5 | 2.0638 | 43.83 | 2 | 55.7 | 0.6 | 46.3 | 4.5 |
| 4 4 3 | 2.0636 | 43.84 | 2 | 37.6 | 0.3 | 50.0 | 5.2 |
| 4 2 −1 | 2.0350 | 44.49 | 2 | 258.5 | 13.5 | 80.4 | 13.2 |
| −1 3 3 | 2.0302 | 44.60 | 2 | 181.3 | 6.6 | 40.6 | 3.4 |
| 1 3 5 | 2.0129 | 45.00 | 2 | 282.5 | 15.7 | 124.3 | 31.0 |
| 1 3 −3 | 2.0125 | 45.01 | 2 | 182.5 | 6.5 | 89.8 | 16.1 |
| 0 2 5 | 2.0065 | 45.15 | 2 | 138.4 | 3.7 | 47.5 | 4.5 |
| 3 3 −2 | 1.9927 | 45.48 | 2 | 145.8 | 4.1 | 54.0 | 5.7 |
| 0 4 3 | 1.9626 | 46.22 | 2 | 129.7 | 3.1 | 74.1 | 10.5 |
| 3 5 2 | 1.9388 | 46.82 | 2 | 183.3 | 6.0 | 55.8 | 5.8 |
| 1 −1 5 | 1.9300 | 47.05 | 2 | 120.4 | 2.6 | 64.8 | 7.8 |
| 3 5 3 | 1.9109 | 47.54 | 2 | 181.5 | 5.7 | 112.3 | 23.0 |
| 5 3 3 | 1.8941 | 47.99 | 2 | 139.9 | 3.3 | 99.4 | 17.7 |
| 3 −1 4 | 1.8780 | 48.43 | 2 | 209.6 | 7.3 | 117.1 | 24.2 |
| 1 5 1 | 1.8558 | 49.05 | 2 | 79.5 | 1.0 | 55.6 | 5.4 |
| 0 4 −2 | 1.8292 | 49.81 | 2 | 223.3 | 7.8 | 50.6 | 4.3 |
| 2 2 −4 | 1.8265 | 49.89 | 2 | 206.4 | 6.6 | 101.8 | 17.4 |
| 5 1 2 | 1.8257 | 49.91 | 2 | 188.3 | 5.5 | 70.8 | 8.4 |
| −1 3 4 | 1.8218 | 50.03 | 2 | 28.0 | 0.1 | 58.5 | 5.7 |
| 4 2 −2 | 1.8205 | 50.06 | 2 | 172.6 | 4.6 | 63.1 | 6.6 |
| 1 1 −5 | 1.8177 | 50.15 | 2 | 152.6 | 3.6 | 56.0 | 5.2 |
| 4 4 5 | 1.8146 | 50.24 | 2 | 169.3 | 4.4 | 54.2 | 4.9 |
| 3 1 6 | 1.7684 | 51.65 | 2 | 100.2 | 1.4 | 64.3 | 6.6 |
| 2 0 6 | 1.7462 | 52.35 | 2 | 208.1 | 6.0 | 70.1 | 7.6 |
| −2 2 4 | 1.7447 | 52.40 | 2 | 87.2 | 1.1 | 52.5 | 4.3 |
| 0 0 6 | 1.7199 | 53.22 | 2 | 25.2 | 0.1 | 58.9 | 5.2 |
| 1 5 −1 | 1.7020 | 53.82 | 2 | 99.2 | 1.3 | 96.8 | 13.9 |
| 4 2 6 | 1.7010 | 53.85 | 2 | 210.8 | 5.8 | 93.3 | 12.9 |
| 2 0 −5 | 1.6815 | 54.53 | 2 | 183.4 | 4.3 | 65.2 | 6.2 |
| 5 5 3 | 1.6724 | 54.85 | 2 | 158.6 | 3.2 | 66.3 | 6.3 |
| 5 5 2 | 1.6633 | 55.18 | 2 | 52.1 | 0.3 | 90.0 | 11.6 |
| 4 4 6 | 1.6523 | 55.58 | 2 | 98.7 | 1.2 | 82.1 | 9.5 |
| 5 5 4 | 1.6387 | 56.08 | 2 | 208.6 | 5.2 | 58.1 | 4.7 |
| 0 4 5 | 1.6321 | 56.32 | 2 | 117.5 | 1.6 | 83.2 | 9.5 |
| −1 3 5 | 1.6249 | 56.60 | 2 | 171.6 | 3.4 | 68.3 | 6.4 |
| 5 5 1 | 1.6134 | 57.04 | 2 | 165.2 | 3.1 | 56.9 | 4.4 |
| 2 −4 0 | 1.6120 | 57.09 | 2 | 172.1 | 3.4 | 71.2 | 6.8 |
| 2 6 2 | 1.6087 | 57.22 | 2 | 156.1 | 2.8 | 59.1 | 4.7 |
| −2 4 1 | 1.6040 | 57.40 | 2 | 184.6 | 3.9 | 111.5 | 16.6 |
| 4 −2 1 | 1.6012 | 57.51 | 2 | 199.2 | 4.5 | 106.0 | 15.0 |
| 4 4 −2 | 1.5985 | 57.62 | 2 | 81.0 | 0.7 | 88.8 | 10.5 |
| 4 6 3 | 1.5916 | 57.89 | 2 | 139.0 | 2.1 | 67.6 | 6.0 |
| 3 3 7 | 1.5817 | 58.29 | 2 | 140.6 | 2.2 | 77.6 | 7.9 |
| 6 2 2 | 1.5764 | 58.50 | 2 | 186.4 | 3.8 | 111.5 | 16.2 |
| 4 −2 2 | 1.5745 | 58.58 | 2 | 27.8 | 0.1 | 57.2 | 4.3 |
| 2 2 −5 | 1.5721 | 58.68 | 2 | 26.6 | 0.1 | 57.2 | 4.2 |
| −2 4 2 | 1.5592 | 59.21 | 2 | 84.9 | 0.8 | 60.9 | 4.7 |
| 1 1 −6 | 1.5502 | 59.59 | 2 | 96.3 | 1.0 | 119.6 | 18.1 |
| −1 5 1 | 1.5353 | 60.23 | 2 | 105.3 | 1.1 | 60.4 | 4.5 |
| 5 5 0 | 1.5328 | 60.34 | 2 | 288.6 | 8.4 | 141.6 | 24.9 |
| 1 3 −5 | 1.5166 | 61.05 | 2 | 178.3 | 3.1 | 75.1 | 6.9 |
| 5 −1 2 | 1.5086 | 61.41 | 2 | 121.4 | 1.4 | 64.3 | 5.0 |
| 5 3 −2 | 1.5024 | 61.69 | 2 | 187.1 | 3.4 | 59.6 | 4.3 |
| 3 −3 3 | 1.5013 | 61.74 | 2 | 44.4 | 0.2 | 68.8 | 5.7 |
| 0 2 −6 | 1.4965 | 61.96 | 2 | 123.0 | 1.4 | 94.4 | 10.6 |
| 1 −3 5 | 1.4917 | 62.18 | 2 | 157.2 | 2.3 | 70.0 | 5.8 |
| 5 −1 0 | 1.4876 | 62.37 | 2 | 190.7 | 3.4 | 85.6 | 8.7 |
| 5 5 6 | 1.4769 | 62.88 | 2 | 28.3 | 0.1 | 63.5 | 4.7 |
| −1 5 3 | 1.4617 | 63.60 | 2 | 121.7 | 1.3 | 73.5 | 6.2 |
| −3 3 3 | 1.4561 | 63.88 | 2 | 191.4 | 3.3 | 123.6 | 17.4 |
| −1 3 6 | 1.4510 | 64.13 | 2 | 161.0 | 2.3 | 62.6 | 4.5 |
| 4 0 −4 | 1.4357 | 64.89 | 2 | 152.4 | 2.0 | 83.3 | 7.8 |
| 5 5 −1 | 1.4346 | 64.95 | 2 | 37.8 | 0.1 | 85.6 | 8.2 |
| 4 −2 4 | 1.4339 | 64.99 | 2 | 210.7 | 3.8 | 101.2 | 11.4 |
| 0 6 2 | 1.4196 | 65.72 | 2 | 118.1 | 1.2 | 78.7 | 6.8 |
| 6 4 6 | 1.4149 | 65.97 | 2 | 107.9 | 1.0 | 72.9 | 5.8 |
| 2 2 8 | 1.4053 | 66.48 | 2 | 216.8 | 3.8 | 82.6 | 7.4 |
| 3 3 8 | 1.4002 | 66.75 | 2 | 165.5 | 2.2 | 102.0 | 11.2 |
| 0 6 0 | 1.3998 | 66.77 | 2 | 185.6 | 2.8 | 91.3 | 8.9 |
| −1 1 7 | 1.3969 | 66.93 | 2 | 77.1 | 0.5 | 69.8 | 5.2 |
| −2 4 4 | 1.3962 | 66.97 | 2 | 174.4 | 2.5 | 72.3 | 5.6 |
| 6 0 1 | 1.3914 | 67.23 | 2 | 127.0 | 1.3 | 93.5 | 9.3 |
| 6 2 6 | 1.3766 | 68.05 | 2 | 30.3 | 0.1 | 65.3 | 4.5 |
| 2 6 6 | 1.3652 | 68.70 | 2 | 217.0 | 3.6 | 101.6 | 10.6 |
| 0 6 −1 | 1.3538 | 69.36 | 2 | 122.5 | 1.1 | 68.8 | 4.8 |
| 0 4 −5 | 1.3511 | 69.52 | 2 | 150.5 | 1.7 | 68.7 | 4.8 |
| 4 4 8 | 1.3510 | 69.52 | 2 | 175.6 | 2.3 | 95.4 | 9.2 |
| 1 1 −7 | 1.3504 | 69.56 | 2 | 130.7 | 1.3 | 69.9 | 5.0 |
| 6 0 4 | 1.3461 | 69.81 | 2 | 121.6 | 1.1 | 91.0 | 8.4 |

### Ordering F3-24

DFT's static cell, in P1, has a = 9.615, b = 9.780 and c = 11.200 Å, with α = 70.9°, β = 69.5° and γ = 60.6°. The thermal strain comes from the learned potential's phonons in twelve strained cells. To first order it is the elastic compliance times Σ E·γ/V, where E is a mode's energy with its zero-point part, γ its Grüneisen tensor and V the volume. At 300 K that gives 0.59%, 0.79% and 0.56% along a, b and c. The cell then has a = 9.671, b = 9.857 and c = 11.262 Å, with α = 70.3°, β = 69.3° and γ = 60.5°, which is 1.5% larger in volume. The fractional coordinates are left as DFT's.

#### Thermal motion

An atom of mass m has U = Σ E·e·e*/(m·ω²), averaged over the mesh's wave vectors and summed over the branches, where E is a mode's energy with its zero-point part and e the atom's part of its eigenvector. These come from the learned potential's harmonic phonons, on a mesh of 8×6×6. A finite mesh misses a little of the longest waves' motion. At 300 K the distinct sites have the following, in Å², with B = 8π²U for the mean.

| Element and Wyckoff letter | x | y | z | Least U | Middle | Greatest | Mean U | B |
| --- | --- | --- | --- | --- | --- | --- | --- | --- |
| O a | 0.1741 | 0.5580 | 0.7259 | 0.0082 | 0.0097 | 0.0215 | 0.0131 | 1.04 |
| O a | 0.5700 | 0.6965 | 0.3570 | 0.0088 | 0.0113 | 0.0313 | 0.0171 | 1.35 |
| O a | 0.3585 | 0.1316 | 0.3748 | 0.0111 | 0.0180 | 0.0408 | 0.0233 | 1.84 |
| O a | 0.1890 | 0.0752 | 0.7044 | 0.0084 | 0.0123 | 0.0347 | 0.0185 | 1.46 |
| O a | 0.2307 | 0.9294 | 0.5233 | 0.0084 | 0.0186 | 0.0251 | 0.0174 | 1.37 |
| O a | 0.2679 | 0.5731 | 0.4518 | 0.0085 | 0.0140 | 0.0226 | 0.0150 | 1.19 |
| O a | 0.3265 | 0.9437 | 0.2692 | 0.0083 | 0.0123 | 0.0236 | 0.0147 | 1.16 |
| O a | 0.9122 | 0.7928 | 0.6195 | 0.0081 | 0.0099 | 0.0281 | 0.0154 | 1.21 |
| O a | 0.0950 | 0.3872 | 0.6041 | 0.0092 | 0.0120 | 0.0270 | 0.0161 | 1.27 |
| O a | 0.9503 | 0.8597 | 0.3030 | 0.0087 | 0.0151 | 0.0396 | 0.0211 | 1.67 |
| O a | 0.1728 | 0.5804 | 0.2496 | 0.0077 | 0.0134 | 0.0256 | 0.0156 | 1.23 |
| O a | 0.3723 | 0.7670 | 0.7225 | 0.0071 | 0.0119 | 0.0239 | 0.0143 | 1.13 |
| O a | 0.0541 | 0.8772 | 0.7597 | 0.0077 | 0.0118 | 0.0227 | 0.0141 | 1.11 |
| O a | 0.4111 | 0.6626 | 0.2186 | 0.0078 | 0.0131 | 0.0248 | 0.0153 | 1.20 |
| O a | 0.6050 | 0.7965 | 0.0993 | 0.0071 | 0.0115 | 0.0195 | 0.0127 | 1.00 |
| O a | 0.8634 | 0.7206 | 0.9023 | 0.0075 | 0.0120 | 0.0202 | 0.0132 | 1.04 |
| O a | 0.0459 | 0.2790 | 0.8592 | 0.0098 | 0.0217 | 0.0297 | 0.0204 | 1.61 |
| O a | 0.4337 | 0.2409 | 0.1205 | 0.0089 | 0.0253 | 0.0369 | 0.0237 | 1.87 |
| Si a | 0.4746 | 0.2054 | 0.2562 | 0.0074 | 0.0095 | 0.0138 | 0.0102 | 0.81 |
| Si a | 0.0490 | 0.2545 | 0.7238 | 0.0067 | 0.0085 | 0.0131 | 0.0095 | 0.75 |
| Ge a | 0.9979 | 0.7356 | 0.7522 | 0.0065 | 0.0077 | 0.0100 | 0.0081 | 0.64 |
| Si a | 0.4788 | 0.7759 | 0.2374 | 0.0069 | 0.0090 | 0.0090 | 0.0083 | 0.65 |
| Si a | 0.2125 | 0.9133 | 0.6756 | 0.0069 | 0.0080 | 0.0106 | 0.0085 | 0.67 |
| Si a | 0.3251 | 0.5432 | 0.3048 | 0.0070 | 0.0081 | 0.0095 | 0.0082 | 0.65 |
| Si a | 0.2473 | 0.0460 | 0.3842 | 0.0081 | 0.0085 | 0.0112 | 0.0093 | 0.73 |
| Ge a | 0.2335 | 0.4539 | 0.6023 | 0.0072 | 0.0084 | 0.0091 | 0.0082 | 0.65 |
| Sn a | 0.7744 | 0.9130 | 0.0112 | 0.0105 | 0.0109 | 0.0138 | 0.0118 | 0.93 |
| Sn a | 0.6943 | 0.6080 | 0.9864 | 0.0104 | 0.0115 | 0.0156 | 0.0125 | 0.99 |
| O a | 0.6592 | 0.0599 | 0.7248 | 0.0079 | 0.0100 | 0.0193 | 0.0124 | 0.98 |
| O a | 0.0644 | 0.1803 | 0.3690 | 0.0085 | 0.0116 | 0.0409 | 0.0204 | 1.61 |
| O a | 0.8709 | 0.6191 | 0.3762 | 0.0117 | 0.0182 | 0.0436 | 0.0245 | 1.94 |
| O a | 0.6793 | 0.5678 | 0.7126 | 0.0079 | 0.0145 | 0.0375 | 0.0200 | 1.58 |
| O a | 0.7178 | 0.4395 | 0.5206 | 0.0085 | 0.0204 | 0.0272 | 0.0187 | 1.48 |
| O a | 0.7532 | 0.0794 | 0.4502 | 0.0088 | 0.0122 | 0.0208 | 0.0139 | 1.10 |
| O a | 0.8137 | 0.4542 | 0.2648 | 0.0096 | 0.0129 | 0.0399 | 0.0208 | 1.64 |
| O a | 0.4173 | 0.2894 | 0.6284 | 0.0079 | 0.0101 | 0.0239 | 0.0140 | 1.10 |
| O a | 0.5911 | 0.8798 | 0.6057 | 0.0093 | 0.0127 | 0.0243 | 0.0155 | 1.22 |
| O a | 0.4571 | 0.3612 | 0.2942 | 0.0078 | 0.0131 | 0.0293 | 0.0167 | 1.32 |
| O a | 0.6642 | 0.0710 | 0.2519 | 0.0085 | 0.0119 | 0.0264 | 0.0156 | 1.23 |
| O a | 0.8802 | 0.2682 | 0.7098 | 0.0068 | 0.0119 | 0.0250 | 0.0145 | 1.15 |
| O a | 0.5654 | 0.3537 | 0.7550 | 0.0072 | 0.0124 | 0.0190 | 0.0129 | 1.02 |
| O a | 0.8982 | 0.1598 | 0.2076 | 0.0095 | 0.0131 | 0.0406 | 0.0210 | 1.66 |
| O a | 0.1176 | 0.2893 | 0.0886 | 0.0075 | 0.0125 | 0.0253 | 0.0151 | 1.19 |
| O a | 0.3746 | 0.2175 | 0.8886 | 0.0070 | 0.0119 | 0.0186 | 0.0125 | 0.99 |
| O a | 0.5470 | 0.7778 | 0.8619 | 0.0089 | 0.0222 | 0.0290 | 0.0200 | 1.58 |
| O a | 0.9335 | 0.7416 | 0.1246 | 0.0086 | 0.0232 | 0.0324 | 0.0214 | 1.69 |
| Si a | 0.9790 | 0.7034 | 0.2589 | 0.0068 | 0.0110 | 0.0140 | 0.0106 | 0.84 |
| Si a | 0.5459 | 0.7497 | 0.7296 | 0.0068 | 0.0080 | 0.0133 | 0.0094 | 0.74 |
| Si a | 0.5025 | 0.2294 | 0.7497 | 0.0063 | 0.0075 | 0.0094 | 0.0077 | 0.61 |
| Ge a | 0.9764 | 0.2721 | 0.2347 | 0.0070 | 0.0094 | 0.0112 | 0.0092 | 0.73 |
| Si a | 0.7117 | 0.4089 | 0.6727 | 0.0068 | 0.0072 | 0.0110 | 0.0083 | 0.66 |
| Si a | 0.8150 | 0.0418 | 0.3050 | 0.0079 | 0.0092 | 0.0099 | 0.0090 | 0.71 |
| Si a | 0.7452 | 0.5523 | 0.3812 | 0.0075 | 0.0095 | 0.0136 | 0.0102 | 0.81 |
| Ge a | 0.7241 | 0.9558 | 0.6001 | 0.0073 | 0.0082 | 0.0094 | 0.0083 | 0.65 |
| Sn a | 0.2828 | 0.4089 | 0.0009 | 0.0107 | 0.0115 | 0.0144 | 0.0122 | 0.96 |
| Sn a | 0.2034 | 0.1046 | 0.9753 | 0.0110 | 0.0121 | 0.0168 | 0.0133 | 1.05 |

| T (K) | Mean U of O | Mean U of Si | Mean U of Ge | Mean U of Sn |
| --- | --- | --- | --- | --- |
| 0 | 0.0040 | 0.0020 | 0.0015 | 0.0017 |
| 100 | 0.0070 | 0.0037 | 0.0032 | 0.0044 |
| 200 | 0.0118 | 0.0063 | 0.0058 | 0.0084 |
| 300 | 0.0170 | 0.0091 | 0.0084 | 0.0124 |
| 400 | 0.0222 | 0.0119 | 0.0112 | 0.0165 |
| 600 | 0.0328 | 0.0176 | 0.0166 | 0.0247 |
| 900 | 0.0489 | 0.0262 | 0.0249 | 0.0370 |

#### The strongest X-ray line, worked through

For 2 2 0, d = 3.8649 Å, so 2θ = 22.99° and sin θ/λ = 0.1294 per Å. Each element's sum is over its atoms in the calculated cell of 56, and holds their phases and thermal factors.

| Element | f (electrons) | Sum, real part | Imaginary part |
| --- | --- | --- | --- |
| O | 6.81 | −8.959 | 0.529 |
| Si | 11.31 | −6.752 | −0.520 |
| Ge | 28.34 | −3.280 | 1.684 |
| Sn | 44.58 | −2.941 | 0.098 |

Adding f times each sum gives |F| = 364.8 electrons. The line's strength is |F|² times the number of equivalent reflections, 2, times the Lorentz and polarisation factor (1 + cos²2θ)/(sin²θ·cos θ) = 47.5. Neutrons have the same form without the factor 1 + cos²2θ.

#### Lines

From 2θ = 3.1° to 70°, 306 distinct reflections reach 1% of the strongest for X-rays or for neutrons. These are the 150 strongest. Reflections that overlap are listed apart.

| h k l | d (Å) | 2θ (°) | Equivalents | X-ray F (electrons) | X-ray strength (strongest = 100) | Neutron F (fm) | Neutron strength (strongest = 100) |
| --- | --- | --- | --- | --- | --- | --- | --- |
| 0 0 1 | 10.3209 | 8.56 | 2 | 66.1 | 24.6 | 31.6 | 43.9 |
| 1 1 1 | 7.8823 | 11.22 | 2 | 113.9 | 42.4 | 26.3 | 17.8 |
| 1 1 0 | 7.7298 | 11.44 | 2 | 112.9 | 40.1 | 29.9 | 22.1 |
| 0 0 2 | 5.1604 | 17.17 | 2 | 51.5 | 3.6 | 80.4 | 71.8 |
| 1 −1 0 | 4.9144 | 18.04 | 2 | 159.8 | 31.7 | 30.9 | 9.6 |
| 1 −1 1 | 4.4744 | 19.83 | 2 | 174.4 | 31.1 | 37.2 | 11.6 |
| −1 1 1 | 4.4006 | 20.16 | 2 | 95.9 | 9.1 | 11.6 | 1.1 |
| 2 2 1 | 4.2154 | 21.06 | 2 | 16.0 | 0.2 | 41.6 | 12.9 |
| 0 2 0 | 4.2021 | 21.13 | 2 | 8.2 | 0.1 | 32.2 | 7.7 |
| 0 2 1 | 4.1945 | 21.16 | 2 | 118.6 | 12.6 | 89.9 | 59.7 |
| 2 0 1 | 4.1464 | 21.41 | 2 | 65.3 | 3.7 | 78.3 | 44.2 |
| 2 0 0 | 4.0944 | 21.69 | 2 | 139.2 | 16.4 | 11.0 | 0.9 |
| 2 2 2 | 3.9411 | 22.54 | 2 | 116.0 | 10.5 | 4.7 | 0.1 |
| 2 2 0 | 3.8649 | 22.99 | 2 | 364.8 | 100.0 | 126.1 | 100.0 |
| 1 1 3 | 3.7493 | 23.71 | 2 | 68.6 | 3.3 | 31.1 | 5.7 |
| 1 1 −2 | 3.6675 | 24.25 | 2 | 160.9 | 17.4 | 54.4 | 16.8 |
| 2 0 2 | 3.6405 | 24.43 | 2 | 309.9 | 63.5 | 94.4 | 49.8 |
| 0 2 2 | 3.6317 | 24.49 | 2 | 288.2 | 54.7 | 96.0 | 51.4 |
| 1 −1 2 | 3.5975 | 24.73 | 2 | 243.4 | 38.2 | 61.3 | 20.5 |
| 2 0 −1 | 3.5374 | 25.15 | 2 | 150.7 | 14.1 | 26.9 | 3.8 |
| 0 0 3 | 3.4403 | 25.88 | 2 | 255.0 | 38.1 | 62.1 | 19.3 |
| 2 2 3 | 3.3102 | 26.91 | 2 | 124.4 | 8.4 | 12.0 | 0.7 |
| 1 3 1 | 3.2358 | 27.54 | 2 | 124.9 | 8.0 | 19.0 | 1.6 |
| 2 2 −1 | 3.2209 | 27.67 | 2 | 122.7 | 7.7 | 16.0 | 1.1 |
| 1 3 2 | 3.0940 | 28.83 | 2 | 210.3 | 20.6 | 54.0 | 11.9 |
| 1 3 0 | 3.0812 | 28.96 | 2 | 125.4 | 7.3 | 28.5 | 3.3 |
| 3 1 0 | 2.9965 | 29.79 | 2 | 73.8 | 2.4 | 43.8 | 7.3 |
| 2 0 3 | 2.9945 | 29.81 | 2 | 228.4 | 22.6 | 67.5 | 17.4 |
| 0 2 3 | 2.9673 | 30.09 | 2 | 96.2 | 3.9 | 18.3 | 1.3 |
| 2 0 −2 | 2.8994 | 30.81 | 2 | 229.7 | 21.3 | 49.3 | 8.8 |
| 1 1 4 | 2.8080 | 31.84 | 2 | 150.1 | 8.5 | 97.5 | 32.1 |
| 3 3 2 | 2.7950 | 32.00 | 2 | 45.4 | 0.8 | 74.7 | 18.7 |
| −1 1 3 | 2.7904 | 32.05 | 2 | 217.6 | 17.6 | 59.2 | 11.7 |
| 3 3 1 | 2.7743 | 32.24 | 2 | 226.7 | 18.8 | 73.1 | 17.7 |
| 1 3 3 | 2.7505 | 32.53 | 2 | 221.1 | 17.6 | 46.9 | 7.2 |
| 1 3 −1 | 2.7324 | 32.75 | 2 | 119.2 | 5.0 | 12.6 | 0.5 |
| 2 2 4 | 2.7025 | 33.12 | 2 | 189.1 | 12.4 | 37.3 | 4.4 |
| 2 2 −2 | 2.6296 | 34.07 | 2 | 116.5 | 4.4 | 102.0 | 31.0 |
| 0 0 4 | 2.5802 | 34.74 | 2 | 181.8 | 10.3 | 34.6 | 3.4 |
| 3 3 0 | 2.5766 | 34.79 | 2 | 203.1 | 12.8 | 36.1 | 3.7 |
| 2 −2 0 | 2.4572 | 36.54 | 2 | 235.1 | 15.4 | 147.9 | 57.4 |
| 2 4 2 | 2.4502 | 36.65 | 2 | 101.0 | 2.8 | 40.8 | 4.4 |
| 0 2 −3 | 2.4349 | 36.89 | 2 | 128.8 | 4.5 | 62.8 | 10.2 |
| 0 2 4 | 2.4246 | 37.05 | 2 | 83.2 | 1.9 | 85.0 | 18.5 |
| 4 2 2 | 2.4095 | 37.29 | 2 | 253.5 | 17.1 | 45.2 | 5.2 |
| 2 −2 1 | 2.4020 | 37.41 | 2 | 95.6 | 2.4 | 62.2 | 9.7 |
| 2 0 −3 | 2.3785 | 37.79 | 2 | 147.4 | 5.6 | 3.8 | 0.0 |
| 3 1 4 | 2.3705 | 37.93 | 2 | 28.6 | 0.2 | 84.0 | 17.3 |
| 1 −3 0 | 2.3613 | 38.08 | 2 | 137.1 | 4.8 | 22.6 | 1.2 |
| −1 3 1 | 2.3545 | 38.19 | 2 | 174.6 | 7.7 | 59.9 | 8.7 |
| 1 3 −2 | 2.3485 | 38.29 | 2 | 188.5 | 8.9 | 35.8 | 3.1 |
| 2 4 3 | 2.3295 | 38.62 | 2 | 100.0 | 2.5 | 45.9 | 5.0 |
| 3 −1 0 | 2.3226 | 38.74 | 2 | 103.2 | 2.6 | 56.8 | 7.6 |
| 1 −1 4 | 2.3049 | 39.05 | 2 | 91.6 | 2.0 | 41.9 | 4.1 |
| 4 2 3 | 2.3048 | 39.05 | 2 | 143.3 | 5.0 | 13.3 | 0.4 |
| 3 3 −1 | 2.2935 | 39.25 | 2 | 84.3 | 1.7 | 52.4 | 6.3 |
| 3 1 −2 | 2.2898 | 39.32 | 2 | 18.4 | 0.1 | 82.5 | 15.6 |
| −1 1 4 | 2.2646 | 39.77 | 2 | 11.7 | 0.0 | 45.2 | 4.6 |
| 4 2 0 | 2.2555 | 39.94 | 2 | 157.9 | 5.7 | 74.7 | 12.5 |
| 3 −1 2 | 2.2389 | 40.25 | 2 | 164.5 | 6.1 | 34.0 | 2.5 |
| 2 −2 2 | 2.2372 | 40.28 | 2 | 158.0 | 5.6 | 55.0 | 6.7 |
| −1 3 2 | 2.2349 | 40.32 | 2 | 134.1 | 4.0 | 45.7 | 4.6 |
| 2 2 5 | 2.2286 | 40.44 | 2 | 162.2 | 5.9 | 19.3 | 0.8 |
| −3 1 1 | 2.2007 | 40.98 | 2 | 185.4 | 7.4 | 42.9 | 3.9 |
| 2 2 −3 | 2.1738 | 41.51 | 2 | 182.3 | 7.0 | 77.9 | 12.7 |
| 2 4 4 | 2.1284 | 42.44 | 2 | 77.0 | 1.2 | 61.6 | 7.6 |
| 4 4 3 | 2.0765 | 43.55 | 2 | 23.2 | 0.1 | 60.2 | 6.9 |
| 4 0 2 | 2.0732 | 43.62 | 2 | 92.5 | 1.6 | 74.6 | 10.6 |
| 1 −3 2 | 2.0691 | 43.71 | 2 | 144.8 | 3.9 | 50.1 | 4.8 |
| 3 −1 3 | 2.0641 | 43.82 | 2 | 151.0 | 4.2 | 47.3 | 4.2 |
| 3 3 5 | 2.0633 | 43.84 | 2 | 164.7 | 5.1 | 29.9 | 1.7 |
| 4 2 −1 | 2.0546 | 44.04 | 2 | 223.7 | 9.2 | 83.2 | 13.0 |
| 4 4 1 | 2.0539 | 44.05 | 2 | 56.1 | 0.6 | 68.3 | 8.8 |
| 4 0 0 | 2.0472 | 44.21 | 2 | 184.1 | 6.2 | 32.3 | 1.9 |
| −1 3 3 | 2.0463 | 44.23 | 2 | 159.2 | 4.6 | 47.2 | 4.2 |
| 1 3 5 | 2.0246 | 44.73 | 2 | 227.5 | 9.2 | 118.3 | 25.6 |
| 0 2 5 | 2.0186 | 44.87 | 2 | 152.5 | 4.1 | 42.7 | 3.3 |
| 1 3 −3 | 2.0102 | 45.06 | 2 | 143.3 | 3.6 | 87.9 | 13.9 |
| 3 3 −2 | 2.0066 | 45.15 | 2 | 183.6 | 5.9 | 63.7 | 7.3 |
| 0 4 3 | 1.9767 | 45.87 | 2 | 154.3 | 4.0 | 82.5 | 11.9 |
| 4 4 4 | 1.9706 | 46.02 | 2 | 162.7 | 4.4 | 57.2 | 5.7 |
| 3 5 2 | 1.9531 | 46.46 | 2 | 178.7 | 5.2 | 54.6 | 5.1 |
| 3 5 3 | 1.9251 | 47.17 | 2 | 239.0 | 9.0 | 121.0 | 24.4 |
| 1 −1 5 | 1.9179 | 47.36 | 2 | 218.2 | 7.4 | 88.2 | 12.9 |
| 5 3 3 | 1.9006 | 47.82 | 2 | 179.9 | 5.0 | 103.3 | 17.4 |
| 1 5 2 | 1.8635 | 48.83 | 2 | 69.0 | 0.7 | 58.9 | 5.5 |
| 1 5 1 | 1.8628 | 48.85 | 2 | 118.1 | 2.0 | 80.9 | 10.3 |
| 3 −1 4 | 1.8611 | 48.90 | 2 | 245.5 | 8.8 | 112.1 | 19.7 |
| 1 1 6 | 1.8426 | 49.42 | 2 | 88.5 | 1.1 | 77.2 | 9.2 |
| 4 2 −2 | 1.8381 | 49.55 | 2 | 166.7 | 3.9 | 54.6 | 4.6 |
| 2 2 −4 | 1.8337 | 49.68 | 2 | 153.7 | 3.3 | 86.3 | 11.4 |
| 5 1 2 | 1.8279 | 49.85 | 2 | 171.0 | 4.1 | 82.2 | 10.3 |
| 0 4 −2 | 1.8232 | 49.98 | 2 | 232.3 | 7.5 | 59.1 | 5.3 |
| 2 −2 4 | 1.7988 | 50.71 | 2 | 85.9 | 1.0 | 62.5 | 5.8 |
| 3 1 6 | 1.7571 | 52.00 | 2 | 134.1 | 2.3 | 80.5 | 9.2 |
| 0 0 6 | 1.7201 | 53.21 | 2 | 22.5 | 0.1 | 68.4 | 6.4 |
| 1 5 −1 | 1.7026 | 53.80 | 2 | 44.0 | 0.2 | 59.7 | 4.8 |
| 4 2 6 | 1.6929 | 54.13 | 2 | 177.5 | 3.6 | 76.8 | 7.8 |
| 4 4 6 | 1.6551 | 55.47 | 2 | 110.6 | 1.3 | 92.2 | 10.9 |
| 0 4 5 | 1.6453 | 55.83 | 2 | 87.6 | 0.8 | 65.3 | 5.4 |
| −1 3 5 | 1.6388 | 56.07 | 2 | 220.7 | 5.2 | 74.9 | 7.0 |
| 5 5 1 | 1.6272 | 56.51 | 2 | 169.5 | 3.0 | 64.2 | 5.1 |
| 2 6 2 | 1.6179 | 56.86 | 2 | 150.0 | 2.3 | 58.2 | 4.2 |
| −3 1 4 | 1.6170 | 56.90 | 2 | 91.7 | 0.9 | 59.2 | 4.3 |
| 2 −4 0 | 1.6119 | 57.09 | 2 | 176.1 | 3.2 | 72.0 | 6.3 |
| 4 4 −2 | 1.6104 | 57.15 | 2 | 151.6 | 2.3 | 124.2 | 18.8 |
| −2 4 1 | 1.6080 | 57.25 | 2 | 208.8 | 4.4 | 118.1 | 17.0 |
| 4 6 3 | 1.6036 | 57.42 | 2 | 192.3 | 3.7 | 88.1 | 9.4 |
| 4 −2 1 | 1.5998 | 57.57 | 2 | 205.2 | 4.2 | 108.8 | 14.3 |
| 4 6 2 | 1.5988 | 57.61 | 2 | 83.1 | 0.7 | 66.2 | 5.3 |
| 6 2 2 | 1.5823 | 58.26 | 2 | 184.1 | 3.3 | 114.8 | 15.6 |
| 5 5 5 | 1.5765 | 58.50 | 2 | 235.4 | 5.4 | 107.4 | 13.6 |
| 4 −2 2 | 1.5688 | 58.82 | 2 | 43.4 | 0.2 | 58.1 | 3.9 |
| 1 1 7 | 1.5684 | 58.83 | 2 | 151.4 | 2.2 | 84.8 | 8.4 |
| −2 4 2 | 1.5667 | 58.90 | 2 | 61.9 | 0.4 | 81.7 | 7.8 |
| 1 1 −6 | 1.5525 | 59.49 | 2 | 84.2 | 0.7 | 114.0 | 14.9 |
| 5 5 0 | 1.5460 | 59.77 | 2 | 252.9 | 5.9 | 110.3 | 13.8 |
| 5 3 −2 | 1.5167 | 61.04 | 2 | 170.7 | 2.6 | 65.8 | 4.8 |
| 1 3 −5 | 1.5143 | 61.15 | 2 | 226.5 | 4.5 | 79.5 | 6.9 |
| 3 −3 3 | 1.4915 | 62.19 | 2 | 47.6 | 0.2 | 64.1 | 4.4 |
| 0 2 −6 | 1.4912 | 62.20 | 2 | 78.8 | 0.5 | 72.8 | 5.7 |
| 3 1 −5 | 1.4897 | 62.27 | 2 | 146.3 | 1.8 | 71.4 | 5.5 |
| 4 6 0 | 1.4870 | 62.40 | 2 | 190.3 | 3.0 | 59.9 | 3.8 |
| −4 2 2 | 1.4799 | 62.73 | 2 | 56.0 | 0.3 | 72.6 | 5.6 |
| −3 3 3 | 1.4669 | 63.35 | 2 | 200.2 | 3.2 | 105.3 | 11.6 |
| 4 0 −4 | 1.4497 | 64.19 | 2 | 144.9 | 1.7 | 83.1 | 7.1 |
| 5 5 −1 | 1.4465 | 64.35 | 2 | 73.2 | 0.4 | 110.4 | 12.4 |
| 2 −4 3 | 1.4259 | 65.40 | 2 | 18.6 | 0.0 | 78.0 | 6.1 |
| 0 6 2 | 1.4254 | 65.42 | 2 | 95.6 | 0.7 | 77.0 | 5.9 |
| 2 −2 6 | 1.4236 | 65.52 | 2 | 137.7 | 1.4 | 70.2 | 4.9 |
| 4 −2 4 | 1.4230 | 65.55 | 2 | 235.6 | 4.2 | 114.8 | 13.1 |
| 6 4 6 | 1.4151 | 65.96 | 2 | 130.7 | 1.3 | 80.5 | 6.4 |
| −2 4 4 | 1.4071 | 66.39 | 2 | 175.2 | 2.2 | 63.2 | 3.9 |
| 2 2 8 | 1.4040 | 66.55 | 2 | 211.6 | 3.3 | 95.0 | 8.8 |
| 3 7 3 | 1.4029 | 66.61 | 2 | 95.6 | 0.7 | 65.4 | 4.2 |
| 6 0 2 | 1.4014 | 66.69 | 2 | 102.9 | 0.8 | 62.0 | 3.7 |
| 0 6 0 | 1.4007 | 66.73 | 2 | 193.9 | 2.7 | 101.4 | 10.0 |
| −1 5 4 | 1.3994 | 66.80 | 2 | 95.9 | 0.7 | 93.8 | 8.5 |
| 3 3 8 | 1.3993 | 66.80 | 2 | 149.2 | 1.6 | 104.3 | 10.5 |
| 6 6 4 | 1.3975 | 66.90 | 2 | 91.2 | 0.6 | 64.1 | 4.0 |
| 3 −3 4 | 1.3966 | 66.95 | 2 | 63.0 | 0.3 | 67.0 | 4.3 |
| 6 0 1 | 1.3953 | 67.02 | 2 | 142.7 | 1.5 | 112.5 | 12.2 |
| 6 4 −1 | 1.3765 | 68.06 | 2 | 122.1 | 1.0 | 66.2 | 4.1 |
| 2 6 6 | 1.3752 | 68.13 | 2 | 224.5 | 3.5 | 102.7 | 9.9 |
| 6 2 6 | 1.3703 | 68.41 | 2 | 54.0 | 0.2 | 64.8 | 3.9 |
| −3 3 4 | 1.3697 | 68.44 | 2 | 20.0 | 0.0 | 69.5 | 4.5 |
| 2 6 −2 | 1.3662 | 68.64 | 2 | 193.6 | 2.6 | 77.3 | 5.6 |
| 1 1 −7 | 1.3522 | 69.46 | 2 | 201.1 | 2.7 | 99.2 | 9.0 |
| 4 4 8 | 1.3513 | 69.51 | 2 | 166.8 | 1.9 | 102.3 | 9.6 |
| 0 6 4 | 1.3488 | 69.66 | 2 | 147.1 | 1.4 | 68.5 | 4.3 |

### Ordering F3-1

DFT's static cell, in P1, has a = 4.891, b = 8.384 and c = 11.073 Å, with α = 68.9°, β = 88.3° and γ = 88.8°. The thermal strain comes from the learned potential's phonons in twelve strained cells. To first order it is the elastic compliance times Σ E·γ/V, where E is a mode's energy with its zero-point part, γ its Grüneisen tensor and V the volume. At 300 K that gives 0.52%, 0.64% and 0.05% along a, b and c. The cell then has a = 4.917, b = 8.437 and c = 11.078 Å, with α = 69.2°, β = 88.5° and γ = 88.7°, which is 1.4% larger in volume. The fractional coordinates are left as DFT's.

#### Thermal motion

An atom of mass m has U = Σ E·e·e*/(m·ω²), averaged over the mesh's wave vectors and summed over the branches, where E is a mode's energy with its zero-point part and e the atom's part of its eigenvector. These come from the learned potential's harmonic phonons, on a mesh of 12×8×6. A finite mesh misses a little of the longest waves' motion. At 300 K the distinct sites have the following, in Å², with B = 8π²U for the mean.

| Element and Wyckoff letter | x | y | z | Least U | Middle | Greatest | Mean U | B |
| --- | --- | --- | --- | --- | --- | --- | --- | --- |
| O a | 0.3765 | 0.4526 | 0.2755 | 0.0083 | 0.0103 | 0.0201 | 0.0129 | 1.02 |
| O a | 0.1049 | 0.6094 | 0.6452 | 0.0089 | 0.0125 | 0.0346 | 0.0187 | 1.47 |
| O a | 0.7647 | 0.8687 | 0.6249 | 0.0111 | 0.0188 | 0.0353 | 0.0217 | 1.71 |
| O a | 0.8896 | 0.9655 | 0.2928 | 0.0082 | 0.0127 | 0.0360 | 0.0190 | 1.50 |
| O a | 0.7075 | 0.6837 | 0.4786 | 0.0086 | 0.0206 | 0.0257 | 0.0183 | 1.44 |
| O a | 0.3207 | 0.2848 | 0.5492 | 0.0089 | 0.0137 | 0.0223 | 0.0150 | 1.18 |
| O a | 0.6020 | 0.5462 | 0.7309 | 0.0085 | 0.0147 | 0.0292 | 0.0175 | 1.38 |
| O a | 0.8714 | 0.3185 | 0.3814 | 0.0087 | 0.0101 | 0.0268 | 0.0152 | 1.20 |
| O a | 0.2992 | 0.0811 | 0.3928 | 0.0093 | 0.0127 | 0.0255 | 0.0158 | 1.25 |
| O a | 0.9129 | 0.1142 | 0.7037 | 0.0081 | 0.0141 | 0.0314 | 0.0179 | 1.41 |
| O a | 0.4142 | 0.9976 | 0.7525 | 0.0080 | 0.0128 | 0.0254 | 0.0154 | 1.22 |
| O a | 0.3940 | 0.8601 | 0.2820 | 0.0072 | 0.0115 | 0.0237 | 0.0141 | 1.11 |
| O a | 0.8161 | 0.6858 | 0.2430 | 0.0073 | 0.0121 | 0.0219 | 0.0138 | 1.09 |
| O a | 0.2625 | 0.2875 | 0.7825 | 0.0078 | 0.0142 | 0.0277 | 0.0166 | 1.31 |
| O a | 0.1810 | 0.4957 | 0.9015 | 0.0067 | 0.0124 | 0.0223 | 0.0138 | 1.09 |
| O a | 0.8509 | 0.4819 | 0.0994 | 0.0070 | 0.0125 | 0.0199 | 0.0131 | 1.04 |
| O a | 0.2329 | 0.1839 | 0.1377 | 0.0100 | 0.0228 | 0.0290 | 0.0206 | 1.63 |
| O a | 0.8160 | 0.7978 | 0.8770 | 0.0093 | 0.0240 | 0.0340 | 0.0224 | 1.77 |
| Si a | 0.7337 | 0.9406 | 0.7434 | 0.0072 | 0.0098 | 0.0138 | 0.0103 | 0.81 |
| Si a | 0.2074 | 0.0262 | 0.2719 | 0.0072 | 0.0083 | 0.0131 | 0.0095 | 0.75 |
| Si a | 0.2878 | 0.4883 | 0.7635 | 0.0065 | 0.0096 | 0.0097 | 0.0086 | 0.68 |
| Si a | 0.7016 | 0.7989 | 0.3262 | 0.0069 | 0.0075 | 0.0112 | 0.0085 | 0.67 |
| Si a | 0.2285 | 0.1694 | 0.6960 | 0.0071 | 0.0083 | 0.0100 | 0.0085 | 0.67 |
| Si a | 0.7931 | 0.6795 | 0.6190 | 0.0082 | 0.0089 | 0.0115 | 0.0095 | 0.75 |
| Ge a | 0.7304 | 0.4814 | 0.2492 | 0.0061 | 0.0084 | 0.0100 | 0.0082 | 0.64 |
| Ge a | 0.2245 | 0.2810 | 0.4007 | 0.0082 | 0.0085 | 0.0091 | 0.0086 | 0.68 |
| Sn a | 0.1390 | 0.6904 | 0.9924 | 0.0108 | 0.0115 | 0.0136 | 0.0120 | 0.95 |
| Sn a | 0.9102 | 0.2834 | 0.0162 | 0.0107 | 0.0119 | 0.0169 | 0.0132 | 1.04 |

| T (K) | Mean U of O | Mean U of Si | Mean U of Ge | Mean U of Sn |
| --- | --- | --- | --- | --- |
| 0 | 0.0040 | 0.0020 | 0.0015 | 0.0017 |
| 100 | 0.0070 | 0.0038 | 0.0032 | 0.0045 |
| 200 | 0.0117 | 0.0064 | 0.0057 | 0.0085 |
| 300 | 0.0168 | 0.0092 | 0.0084 | 0.0126 |
| 400 | 0.0219 | 0.0120 | 0.0111 | 0.0167 |
| 600 | 0.0324 | 0.0177 | 0.0165 | 0.0250 |
| 900 | 0.0483 | 0.0264 | 0.0247 | 0.0374 |

#### The strongest X-ray line, worked through

For 0 2 2, d = 3.8673 Å, so 2θ = 22.98° and sin θ/λ = 0.1293 per Å. Each element's sum is over its atoms in the calculated cell of 28, and holds their phases and thermal factors.

| Element | f (electrons) | Sum, real part | Imaginary part |
| --- | --- | --- | --- |
| O | 6.81 | −4.515 | 0.107 |
| Si | 11.31 | −3.396 | −0.415 |
| Ge | 28.35 | −1.606 | 0.986 |
| Sn | 44.58 | −1.454 | 0.161 |

Adding f times each sum gives |F| = 182.2 electrons. The line's strength is |F|² times the number of equivalent reflections, 2, times the Lorentz and polarisation factor (1 + cos²2θ)/(sin²θ·cos θ) = 47.5. Neutrons have the same form without the factor 1 + cos²2θ.

#### Lines

From 2θ = 3.1° to 70°, 307 distinct reflections reach 1% of the strongest for X-rays or for neutrons. These are the 150 strongest. Reflections that overlap are listed apart.

| h k l | d (Å) | 2θ (°) | Equivalents | X-ray F (electrons) | X-ray strength (strongest = 100) | Neutron F (fm) | Neutron strength (strongest = 100) |
| --- | --- | --- | --- | --- | --- | --- | --- |
| 0 0 1 | 10.3539 | 8.53 | 2 | 40.4 | 37.1 | 16.3 | 47.2 |
| 0 1 0 | 7.8863 | 11.21 | 2 | 56.9 | 42.5 | 12.8 | 16.9 |
| 0 1 1 | 7.7346 | 11.43 | 2 | 63.9 | 51.5 | 16.3 | 26.5 |
| 0 0 2 | 5.1769 | 17.11 | 2 | 26.6 | 3.9 | 40.6 | 73.8 |
| 1 0 0 | 4.9145 | 18.04 | 2 | 76.6 | 29.2 | 14.8 | 8.8 |
| 1 0 1 | 4.4737 | 19.83 | 2 | 87.6 | 31.4 | 19.2 | 12.4 |
| 1 0 −1 | 4.4066 | 20.13 | 2 | 47.4 | 8.9 | 6.2 | 1.3 |
| 0 2 1 | 4.2160 | 21.06 | 2 | 12.3 | 0.5 | 21.9 | 14.3 |
| 1 1 1 | 4.2029 | 21.12 | 2 | 1.6 | 0.0 | 16.3 | 7.9 |
| 1 1 0 | 4.1981 | 21.15 | 2 | 63.9 | 14.6 | 45.5 | 61.2 |
| 1 −1 0 | 4.1442 | 21.42 | 2 | 26.2 | 2.4 | 38.6 | 42.9 |
| −1 1 1 | 4.0951 | 21.68 | 2 | 70.2 | 16.7 | 5.4 | 0.8 |
| 0 2 0 | 3.9432 | 22.53 | 2 | 57.8 | 10.5 | 2.2 | 0.1 |
| 0 2 2 | 3.8673 | 22.98 | 2 | 182.2 | 100.0 | 63.0 | 100.0 |
| 0 1 −2 | 3.7589 | 23.65 | 2 | 36.1 | 3.7 | 16.1 | 6.2 |
| 0 1 3 | 3.6771 | 24.18 | 2 | 84.1 | 19.2 | 28.6 | 18.6 |
| 1 −1 1 | 3.6399 | 24.44 | 2 | 158.7 | 66.7 | 48.8 | 53.3 |
| 1 1 −1 | 3.6388 | 24.44 | 2 | 145.6 | 56.1 | 48.8 | 53.3 |
| 1 0 2 | 3.5995 | 24.71 | 2 | 120.9 | 37.8 | 29.8 | 19.5 |
| −1 1 2 | 3.5424 | 25.12 | 2 | 73.0 | 13.3 | 11.6 | 2.8 |
| 1 0 −2 | 3.5300 | 25.21 | 2 | 41.4 | 4.3 | 3.6 | 0.3 |
| 0 0 3 | 3.4513 | 25.79 | 2 | 127.8 | 38.6 | 31.7 | 20.3 |
| 0 2 −1 | 3.3145 | 26.88 | 2 | 60.7 | 8.0 | 5.5 | 0.6 |
| 1 2 1 | 3.2374 | 27.53 | 2 | 62.8 | 8.1 | 7.9 | 1.1 |
| 0 2 3 | 3.2255 | 27.63 | 2 | 68.1 | 9.5 | 10.3 | 1.9 |
| 1 2 0 | 3.0974 | 28.80 | 2 | 109.1 | 22.3 | 26.6 | 11.6 |
| 1 2 2 | 3.0825 | 28.94 | 2 | 54.7 | 5.5 | 12.1 | 2.4 |
| 1 −2 0 | 3.0542 | 29.22 | 2 | 48.1 | 4.2 | 12.8 | 2.6 |
| −1 2 2 | 2.9976 | 29.78 | 2 | 39.3 | 2.7 | 22.2 | 7.5 |
| 1 −1 2 | 2.9963 | 29.79 | 2 | 115.3 | 23.1 | 33.2 | 16.9 |
| 1 1 −2 | 2.9752 | 30.01 | 2 | 53.0 | 4.8 | 8.7 | 1.1 |
| −1 1 3 | 2.9061 | 30.74 | 2 | 116.9 | 22.2 | 25.2 | 9.2 |
| 0 1 −3 | 2.8160 | 31.75 | 2 | 72.6 | 8.0 | 47.8 | 31.1 |
| 1 0 −3 | 2.7988 | 31.95 | 2 | 109.7 | 18.0 | 30.3 | 12.4 |
| 0 3 1 | 2.7955 | 31.99 | 2 | 2.8 | 0.0 | 36.8 | 18.2 |
| 0 3 2 | 2.7749 | 32.23 | 2 | 112.7 | 18.7 | 35.6 | 16.8 |
| 1 2 −1 | 2.7554 | 32.47 | 2 | 107.6 | 16.7 | 21.1 | 5.8 |
| 1 2 3 | 2.7345 | 32.72 | 2 | 57.3 | 4.7 | 6.2 | 0.5 |
| 0 2 −2 | 2.7077 | 33.06 | 2 | 96.2 | 12.9 | 19.4 | 4.8 |
| 0 2 4 | 2.6349 | 34.00 | 2 | 58.9 | 4.5 | 50.5 | 30.5 |
| 0 0 4 | 2.5885 | 34.63 | 2 | 94.3 | 11.2 | 18.5 | 4.0 |
| 0 3 3 | 2.5782 | 34.77 | 2 | 105.9 | 14.0 | 19.8 | 4.5 |
| 2 0 0 | 2.4572 | 36.54 | 2 | 117.7 | 15.5 | 71.7 | 53.9 |
| 1 3 1 | 2.4517 | 36.62 | 2 | 56.7 | 3.6 | 25.9 | 7.0 |
| 1 1 4 | 2.4386 | 36.83 | 2 | 69.0 | 5.2 | 31.7 | 10.4 |
| 1 1 −3 | 2.4320 | 36.93 | 2 | 44.0 | 2.1 | 40.8 | 17.2 |
| −1 3 1 | 2.4087 | 37.30 | 2 | 128.0 | 17.5 | 23.6 | 5.6 |
| 2 0 1 | 2.4014 | 37.42 | 2 | 51.9 | 2.9 | 31.3 | 9.9 |
| −1 1 4 | 2.3852 | 37.68 | 2 | 75.2 | 5.9 | 3.1 | 0.1 |
| 1 −2 2 | 2.3719 | 37.90 | 2 | 25.4 | 0.7 | 42.9 | 18.1 |
| 2 1 1 | 2.3615 | 38.07 | 2 | 74.4 | 5.7 | 12.6 | 1.5 |
| 2 1 0 | 2.3557 | 38.17 | 2 | 88.3 | 7.9 | 32.5 | 10.2 |
| 1 2 4 | 2.3512 | 38.25 | 2 | 94.1 | 8.9 | 16.6 | 2.7 |
| 1 3 0 | 2.3320 | 38.58 | 2 | 55.3 | 3.0 | 21.8 | 4.5 |
| −2 1 1 | 2.3227 | 38.74 | 2 | 63.1 | 3.9 | 32.1 | 9.7 |
| 1 0 4 | 2.3089 | 38.98 | 2 | 53.8 | 2.8 | 21.2 | 4.2 |
| 1 −3 0 | 2.3042 | 39.06 | 2 | 71.8 | 5.0 | 5.5 | 0.3 |
| 0 3 4 | 2.2962 | 39.20 | 2 | 41.6 | 1.7 | 25.9 | 6.2 |
| −1 2 4 | 2.2942 | 39.24 | 2 | 25.8 | 0.6 | 41.7 | 16.1 |
| 1 0 −4 | 2.2720 | 39.64 | 2 | 11.5 | 0.1 | 23.1 | 4.8 |
| −1 3 3 | 2.2566 | 39.92 | 2 | 82.6 | 6.3 | 39.8 | 14.2 |
| 2 −1 1 | 2.2379 | 40.27 | 2 | 80.8 | 5.9 | 19.3 | 3.3 |
| 2 0 2 | 2.2368 | 40.29 | 2 | 73.5 | 4.9 | 25.8 | 5.8 |
| 0 2 −3 | 2.2338 | 40.34 | 2 | 81.5 | 6.0 | 14.1 | 1.7 |
| 0 1 5 | 2.2042 | 40.91 | 2 | 41.6 | 1.5 | 22.0 | 4.1 |
| −2 1 2 | 2.2023 | 40.95 | 2 | 91.4 | 7.3 | 22.1 | 4.2 |
| 0 2 5 | 2.1790 | 41.40 | 2 | 89.1 | 6.7 | 36.4 | 11.1 |
| 1 3 −1 | 2.1318 | 42.37 | 2 | 40.3 | 1.3 | 30.2 | 7.3 |
| 0 4 1 | 2.0769 | 43.54 | 2 | 16.4 | 0.2 | 29.5 | 6.7 |
| 2 −2 0 | 2.0721 | 43.65 | 2 | 46.5 | 1.6 | 38.1 | 11.1 |
| 2 1 3 | 2.0695 | 43.70 | 2 | 74.4 | 4.2 | 24.7 | 4.6 |
| 0 3 −2 | 2.0665 | 43.77 | 2 | 83.5 | 5.2 | 14.0 | 1.5 |
| 2 −1 2 | 2.0637 | 43.83 | 2 | 75.8 | 4.3 | 25.2 | 4.8 |
| −1 3 4 | 2.0569 | 43.99 | 2 | 103.4 | 7.9 | 37.0 | 10.3 |
| 0 4 3 | 2.0545 | 44.04 | 2 | 24.9 | 0.5 | 34.8 | 9.1 |
| 2 1 −2 | 2.0499 | 44.14 | 2 | 83.4 | 5.1 | 28.2 | 6.0 |
| −2 2 2 | 2.0476 | 44.20 | 2 | 93.4 | 6.4 | 15.2 | 1.7 |
| 1 2 −3 | 2.0301 | 44.60 | 2 | 115.8 | 9.6 | 59.2 | 25.8 |
| 1 1 −4 | 2.0252 | 44.71 | 2 | 79.7 | 4.5 | 23.5 | 4.0 |
| 1 2 5 | 2.0134 | 44.99 | 2 | 73.9 | 3.8 | 44.9 | 14.6 |
| 0 3 5 | 2.0099 | 45.07 | 2 | 97.9 | 6.7 | 35.4 | 9.0 |
| 2 2 −1 | 1.9795 | 45.80 | 2 | 78.7 | 4.2 | 44.5 | 13.9 |
| 0 4 0 | 1.9716 | 46.00 | 2 | 81.8 | 4.5 | 30.0 | 6.3 |
| 1 4 2 | 1.9539 | 46.44 | 2 | 93.7 | 5.7 | 27.9 | 5.3 |
| 1 4 1 | 1.9263 | 47.14 | 2 | 116.3 | 8.6 | 59.9 | 24.0 |
| 1 0 5 | 1.9218 | 47.26 | 2 | 105.6 | 7.0 | 42.9 | 12.3 |
| −1 4 1 | 1.9001 | 47.83 | 2 | 92.1 | 5.2 | 51.8 | 17.5 |
| 2 3 1 | 1.8647 | 48.80 | 2 | 19.6 | 0.2 | 26.7 | 4.5 |
| 2 3 2 | 1.8635 | 48.83 | 2 | 62.0 | 2.2 | 42.2 | 11.2 |
| 2 −1 3 | 1.8614 | 48.89 | 2 | 124.9 | 9.1 | 58.5 | 21.5 |
| 0 1 −5 | 1.8483 | 49.26 | 2 | 53.3 | 1.6 | 41.1 | 10.5 |
| −1 3 5 | 1.8411 | 49.47 | 2 | 87.1 | 4.3 | 29.8 | 5.5 |
| 0 2 6 | 1.8386 | 49.54 | 2 | 78.7 | 3.5 | 43.9 | 11.8 |
| −2 3 1 | 1.8270 | 49.87 | 2 | 81.1 | 3.7 | 38.5 | 9.0 |
| 2 2 4 | 1.8241 | 49.96 | 2 | 112.5 | 7.0 | 25.9 | 4.1 |
| 2 0 4 | 1.7997 | 50.68 | 2 | 40.8 | 0.9 | 32.0 | 6.0 |
| 1 −2 4 | 1.7598 | 51.92 | 2 | 62.2 | 2.0 | 38.7 | 8.5 |
| 0 0 6 | 1.7256 | 53.02 | 2 | 11.0 | 0.1 | 34.8 | 6.6 |
| −1 2 6 | 1.7067 | 53.66 | 2 | 36.2 | 0.6 | 27.7 | 4.1 |
| 2 3 4 | 1.7033 | 53.78 | 2 | 30.9 | 0.4 | 30.8 | 5.1 |
| 1 −3 3 | 1.6946 | 54.07 | 2 | 90.1 | 3.8 | 38.3 | 7.8 |
| 0 4 −2 | 1.6573 | 55.40 | 2 | 54.1 | 1.3 | 43.8 | 9.8 |
| 2 2 −3 | 1.6492 | 55.69 | 2 | 56.4 | 1.4 | 34.6 | 6.1 |
| 2 1 −4 | 1.6432 | 55.91 | 2 | 113.1 | 5.5 | 40.0 | 8.1 |
| 0 5 4 | 1.6278 | 56.49 | 2 | 82.6 | 2.9 | 30.4 | 4.6 |
| 0 2 −5 | 1.6128 | 57.06 | 2 | 77.8 | 2.5 | 29.7 | 4.3 |
| 0 4 6 | 1.6127 | 57.06 | 2 | 77.7 | 2.5 | 63.4 | 19.7 |
| 3 1 1 | 1.6120 | 57.09 | 2 | 86.1 | 3.0 | 35.4 | 6.1 |
| 3 1 0 | 1.6085 | 57.22 | 2 | 103.6 | 4.4 | 57.9 | 16.3 |
| 1 5 2 | 1.6043 | 57.39 | 2 | 99.7 | 4.0 | 44.5 | 9.6 |
| 1 5 3 | 1.5994 | 57.58 | 2 | 42.2 | 0.7 | 31.9 | 4.9 |
| 3 −1 0 | 1.5993 | 57.58 | 2 | 98.9 | 3.9 | 52.6 | 13.3 |
| −2 4 2 | 1.5818 | 58.28 | 2 | 92.7 | 3.4 | 58.3 | 16.1 |
| 0 5 0 | 1.5773 | 58.47 | 2 | 118.4 | 5.4 | 54.1 | 13.8 |
| 0 1 −6 | 1.5732 | 58.63 | 2 | 73.0 | 2.1 | 40.9 | 7.9 |
| 3 −1 1 | 1.5681 | 58.84 | 2 | 35.8 | 0.5 | 31.1 | 4.5 |
| 3 1 −1 | 1.5679 | 58.85 | 2 | 45.7 | 0.8 | 43.3 | 8.8 |
| 0 1 7 | 1.5573 | 59.29 | 2 | 47.4 | 0.8 | 55.3 | 14.1 |
| 0 5 5 | 1.5469 | 59.73 | 2 | 129.9 | 6.2 | 56.5 | 14.5 |
| −1 4 6 | 1.5189 | 60.95 | 2 | 87.4 | 2.7 | 33.0 | 4.8 |
| 1 2 7 | 1.5175 | 61.01 | 2 | 111.5 | 4.4 | 36.1 | 5.7 |
| 1 1 7 | 1.4947 | 62.04 | 2 | 42.3 | 0.6 | 39.9 | 6.9 |
| −1 2 7 | 1.4941 | 62.07 | 2 | 71.9 | 1.8 | 34.1 | 5.0 |
| 3 0 3 | 1.4912 | 62.20 | 2 | 29.1 | 0.3 | 32.5 | 4.5 |
| 1 5 5 | 1.4878 | 62.36 | 2 | 99.1 | 3.3 | 34.4 | 5.0 |
| 2 −1 5 | 1.4871 | 62.39 | 2 | 29.8 | 0.3 | 31.1 | 4.1 |
| −3 1 3 | 1.4813 | 62.67 | 2 | 27.7 | 0.3 | 36.0 | 5.5 |
| 3 0 −3 | 1.4689 | 63.26 | 2 | 98.5 | 3.2 | 50.2 | 10.5 |
| −2 2 6 | 1.4531 | 64.03 | 2 | 75.6 | 1.8 | 43.9 | 7.9 |
| 0 5 6 | 1.4478 | 64.29 | 2 | 29.4 | 0.3 | 52.6 | 11.3 |
| 3 3 1 | 1.4262 | 65.38 | 2 | 61.9 | 1.2 | 46.8 | 8.7 |
| 3 1 4 | 1.4260 | 65.39 | 2 | 6.7 | 0.0 | 37.7 | 5.7 |
| 2 0 6 | 1.4253 | 65.43 | 2 | 70.0 | 1.5 | 37.2 | 5.5 |
| 3 −1 3 | 1.4227 | 65.56 | 2 | 118.3 | 4.2 | 60.1 | 14.3 |
| 1 −5 1 | 1.4155 | 65.94 | 2 | 66.0 | 1.3 | 41.9 | 6.9 |
| 3 2 4 | 1.4100 | 66.23 | 2 | 41.6 | 0.5 | 33.4 | 4.4 |
| 3 1 −3 | 1.4094 | 66.26 | 2 | 91.2 | 2.4 | 38.1 | 5.7 |
| 0 2 −6 | 1.4080 | 66.33 | 2 | 102.8 | 3.1 | 43.9 | 7.5 |
| 2 5 2 | 1.4037 | 66.56 | 2 | 44.9 | 0.6 | 32.8 | 4.2 |
| 0 3 −5 | 1.4026 | 66.62 | 2 | 79.6 | 1.8 | 54.2 | 11.4 |
| 3 2 −2 | 1.4014 | 66.69 | 2 | 46.3 | 0.6 | 45.4 | 8.0 |
| 3 3 3 | 1.4010 | 66.71 | 2 | 102.3 | 3.0 | 56.0 | 12.2 |
| −3 3 1 | 1.4008 | 66.72 | 2 | 64.8 | 1.2 | 40.8 | 6.4 |
| 0 6 2 | 1.3977 | 66.89 | 2 | 46.7 | 0.6 | 35.0 | 4.7 |
| −3 3 2 | 1.3951 | 67.03 | 2 | 68.2 | 1.3 | 57.1 | 12.6 |
| 2 4 −2 | 1.3777 | 67.99 | 2 | 114.6 | 3.7 | 53.5 | 10.8 |
| 2 4 6 | 1.3672 | 68.58 | 2 | 94.2 | 2.4 | 34.8 | 4.5 |
| 0 1 8 | 1.3564 | 69.21 | 2 | 99.1 | 2.6 | 46.3 | 7.9 |
| 0 4 −4 | 1.3539 | 69.36 | 2 | 79.5 | 1.7 | 48.8 | 8.8 |
| 3 3 −1 | 1.3504 | 69.56 | 2 | 76.1 | 1.5 | 37.3 | 5.1 |

### Limits

Texture, absorption, anomalous scattering and diffuse scattering are left out. Each ordering is periodic, so lines that come only from its order would be weaker, broader or absent in a disordered sample. With the force constants interpolated between the supercell's own wave vectors, ordering F3-24 has imaginary modes down to 0.22i THz, which are left out of any sum that meets them. At q = (−1/8, −1/8, −1/8) in the conventional cell's reciprocal axes, interpolation gives 0.22i THz, and a supercell that holds that wave vector gives 0.46 THz. So that mode is an artefact of the interpolation. No separate long-range electric term is added to the phonons, so the splitting of longitudinal from transverse optical modes is missing at Γ and rough near it.

## Local structure and the atoms' vibrations of polymorph F3

The phonons here are calculated in the learned interatomic potential that was used for the structure search.

Total scattering and X-ray absorption fine structure see distances between atoms, blurred by vibration. Neighbours tend to move together, so the blur is less than their separate motions would give. For two atoms joined by the unit vector d, the mean square relative displacement is σ² = d·U₁·d + d·U₂·d − 2⟨(d·u₁)(d·u₂)⟩, where U is an atom's own mean square displacement and the last term is summed over all the phonons with their phases.

Polymorph F3 is an ensemble of orderings. This covers ordering F3-83 (P1, 56 atoms), ordering F3-24 (P1, 56 atoms) and ordering F3-1 (P1, 28 atoms), which stand for 68%, 24% and 7% of its weight at 300 K, each for itself and for any uncalculated orderings that are assigned to it.

### Ordering F3-83

The phonons are the learned potential's, from a supercell of 2800 atoms and a mesh of 8×8×6 wave vectors. Distances are those of its static structure, with no thermal expansion.

#### Near contacts

Each row is a set of contacts that symmetry makes equal, in the first shell of its two elements. Two elements are listed if their shortest distance is within 1.25 times the larger of their nearest-neighbour distances. A shell ends at the widest gap in their distances that begins within 1.35 times the shortest. σ² is in Å². The last column is the share of the two atoms' separate motion at 300 K that their moving together removes.

| Pair | Length (Å) | In the primitive cell | σ² at 20 K | σ² at 100 K | σ² at 200 K | σ² at 300 K | σ² at 450 K | σ² at 600 K | Correlation |
| --- | --- | --- | --- | --- | --- | --- | --- | --- | --- |
| Si–O | 1.589 | 1 | 0.0016 | 0.0016 | 0.0017 | 0.0017 | 0.0018 | 0.0020 | 91% |
| Si–O | 1.600 | 1 | 0.0016 | 0.0016 | 0.0016 | 0.0017 | 0.0019 | 0.0021 | 89% |
| Si–O | 1.601 | 1 | 0.0016 | 0.0016 | 0.0017 | 0.0017 | 0.0019 | 0.0021 | 89% |
| Si–O | 1.604 | 1 | 0.0016 | 0.0017 | 0.0017 | 0.0017 | 0.0019 | 0.0022 | 90% |
| Si–O | 1.607 | 1 | 0.0017 | 0.0017 | 0.0017 | 0.0018 | 0.0019 | 0.0022 | 92% |
| Si–O | 1.607 | 1 | 0.0016 | 0.0017 | 0.0017 | 0.0017 | 0.0019 | 0.0022 | 91% |
| Si–O | 1.607 | 1 | 0.0017 | 0.0017 | 0.0017 | 0.0018 | 0.0019 | 0.0022 | 89% |
| Si–O | 1.607 | 1 | 0.0017 | 0.0017 | 0.0017 | 0.0018 | 0.0019 | 0.0022 | 89% |
| Si–O | 1.609 | 1 | 0.0017 | 0.0017 | 0.0017 | 0.0018 | 0.0019 | 0.0022 | 89% |
| Si–O | 1.610 | 1 | 0.0017 | 0.0017 | 0.0017 | 0.0018 | 0.0019 | 0.0022 | 88% |
| Si–O | 1.610 | 1 | 0.0017 | 0.0017 | 0.0017 | 0.0018 | 0.0019 | 0.0022 | 89% |
| Si–O | 1.610 | 1 | 0.0017 | 0.0017 | 0.0017 | 0.0018 | 0.0019 | 0.0022 | 88% |
| Si–O | 1.610 | 1 | 0.0017 | 0.0017 | 0.0017 | 0.0018 | 0.0019 | 0.0022 | 90% |
| Si–O | 1.610 | 1 | 0.0017 | 0.0017 | 0.0017 | 0.0018 | 0.0019 | 0.0022 | 90% |
| Si–O | 1.611 | 1 | 0.0017 | 0.0017 | 0.0017 | 0.0018 | 0.0020 | 0.0022 | 88% |
| Si–O | 1.611 | 1 | 0.0017 | 0.0017 | 0.0017 | 0.0018 | 0.0020 | 0.0022 | 88% |
| Si–O | 1.611 | 1 | 0.0017 | 0.0017 | 0.0017 | 0.0018 | 0.0020 | 0.0022 | 91% |
| Si–O | 1.611 | 1 | 0.0017 | 0.0017 | 0.0017 | 0.0018 | 0.0020 | 0.0022 | 90% |
| Si–O | 1.612 | 1 | 0.0017 | 0.0017 | 0.0017 | 0.0018 | 0.0020 | 0.0023 | 90% |
| Si–O | 1.612 | 1 | 0.0017 | 0.0017 | 0.0017 | 0.0018 | 0.0020 | 0.0022 | 89% |
| Si–O | 1.612 | 1 | 0.0017 | 0.0017 | 0.0017 | 0.0018 | 0.0020 | 0.0022 | 87% |
| Si–O | 1.613 | 1 | 0.0017 | 0.0017 | 0.0017 | 0.0018 | 0.0020 | 0.0022 | 88% |
| Si–O | 1.613 | 1 | 0.0017 | 0.0017 | 0.0017 | 0.0018 | 0.0020 | 0.0022 | 89% |
| Si–O | 1.613 | 1 | 0.0017 | 0.0017 | 0.0017 | 0.0018 | 0.0020 | 0.0022 | 90% |
| Si–O | 1.613 | 1 | 0.0017 | 0.0017 | 0.0018 | 0.0018 | 0.0020 | 0.0022 | 90% |
| Si–O | 1.613 | 1 | 0.0017 | 0.0017 | 0.0017 | 0.0018 | 0.0020 | 0.0022 | 87% |
| Si–O | 1.614 | 1 | 0.0017 | 0.0017 | 0.0017 | 0.0018 | 0.0020 | 0.0022 | 89% |
| Si–O | 1.615 | 1 | 0.0017 | 0.0017 | 0.0017 | 0.0018 | 0.0020 | 0.0022 | 88% |
| Si–O | 1.615 | 1 | 0.0017 | 0.0017 | 0.0018 | 0.0018 | 0.0020 | 0.0023 | 89% |
| Si–O | 1.615 | 1 | 0.0017 | 0.0017 | 0.0017 | 0.0018 | 0.0020 | 0.0023 | 88% |
| Si–O | 1.615 | 1 | 0.0017 | 0.0017 | 0.0017 | 0.0018 | 0.0020 | 0.0023 | 89% |
| Si–O | 1.616 | 1 | 0.0017 | 0.0017 | 0.0017 | 0.0018 | 0.0020 | 0.0023 | 90% |
| Si–O | 1.616 | 1 | 0.0017 | 0.0017 | 0.0017 | 0.0018 | 0.0020 | 0.0022 | 90% |
| Si–O | 1.616 | 1 | 0.0017 | 0.0017 | 0.0018 | 0.0018 | 0.0020 | 0.0023 | 90% |
| Si–O | 1.616 | 1 | 0.0017 | 0.0017 | 0.0017 | 0.0018 | 0.0020 | 0.0023 | 88% |
| Si–O | 1.617 | 1 | 0.0017 | 0.0017 | 0.0018 | 0.0018 | 0.0020 | 0.0023 | 89% |
| Si–O | 1.617 | 1 | 0.0017 | 0.0017 | 0.0017 | 0.0018 | 0.0020 | 0.0023 | 88% |
| Si–O | 1.617 | 1 | 0.0017 | 0.0017 | 0.0017 | 0.0018 | 0.0020 | 0.0023 | 89% |
| Si–O | 1.618 | 1 | 0.0018 | 0.0018 | 0.0018 | 0.0018 | 0.0020 | 0.0023 | 85% |
| Si–O | 1.618 | 1 | 0.0017 | 0.0017 | 0.0018 | 0.0018 | 0.0020 | 0.0023 | 89% |
| Si–O | 1.619 | 1 | 0.0018 | 0.0018 | 0.0018 | 0.0018 | 0.0020 | 0.0023 | 85% |
| Si–O | 1.619 | 1 | 0.0017 | 0.0017 | 0.0018 | 0.0018 | 0.0020 | 0.0023 | 88% |
| Si–O | 1.620 | 1 | 0.0018 | 0.0018 | 0.0018 | 0.0019 | 0.0020 | 0.0023 | 85% |
| Si–O | 1.620 | 1 | 0.0018 | 0.0018 | 0.0018 | 0.0019 | 0.0020 | 0.0023 | 86% |
| Si–O | 1.621 | 1 | 0.0018 | 0.0018 | 0.0018 | 0.0019 | 0.0021 | 0.0023 | 90% |
| Si–O | 1.626 | 1 | 0.0018 | 0.0018 | 0.0018 | 0.0019 | 0.0021 | 0.0023 | 92% |
| Si–O | 1.627 | 1 | 0.0018 | 0.0018 | 0.0018 | 0.0019 | 0.0021 | 0.0024 | 90% |
| Si–O | 1.634 | 1 | 0.0018 | 0.0018 | 0.0018 | 0.0019 | 0.0021 | 0.0024 | 88% |
| Ge–O | 1.698 | 1 | 0.0015 | 0.0015 | 0.0016 | 0.0016 | 0.0018 | 0.0021 | 93% |
| Ge–O | 1.708 | 1 | 0.0016 | 0.0016 | 0.0016 | 0.0017 | 0.0019 | 0.0022 | 92% |
| Ge–O | 1.710 | 1 | 0.0016 | 0.0016 | 0.0016 | 0.0017 | 0.0019 | 0.0022 | 92% |
| Ge–O | 1.723 | 1 | 0.0016 | 0.0016 | 0.0016 | 0.0017 | 0.0020 | 0.0023 | 90% |
| Ge–O | 1.726 | 1 | 0.0016 | 0.0016 | 0.0016 | 0.0017 | 0.0020 | 0.0023 | 90% |
| Ge–O | 1.730 | 1 | 0.0016 | 0.0016 | 0.0016 | 0.0018 | 0.0020 | 0.0024 | 89% |
| Ge–O | 1.734 | 1 | 0.0016 | 0.0016 | 0.0017 | 0.0018 | 0.0020 | 0.0024 | 88% |
| Ge–O | 1.734 | 1 | 0.0016 | 0.0016 | 0.0017 | 0.0018 | 0.0020 | 0.0024 | 88% |
| Ge–O | 1.735 | 1 | 0.0016 | 0.0017 | 0.0017 | 0.0018 | 0.0021 | 0.0024 | 89% |
| Ge–O | 1.741 | 1 | 0.0016 | 0.0016 | 0.0017 | 0.0018 | 0.0021 | 0.0024 | 90% |
| Ge–O | 1.743 | 1 | 0.0017 | 0.0017 | 0.0017 | 0.0018 | 0.0021 | 0.0025 | 92% |
| Ge–O | 1.743 | 1 | 0.0017 | 0.0017 | 0.0017 | 0.0018 | 0.0021 | 0.0025 | 92% |
| Ge–O | 1.745 | 1 | 0.0017 | 0.0017 | 0.0017 | 0.0019 | 0.0021 | 0.0025 | 92% |
| Ge–O | 1.747 | 1 | 0.0017 | 0.0017 | 0.0017 | 0.0019 | 0.0022 | 0.0026 | 89% |
| Ge–O | 1.749 | 1 | 0.0017 | 0.0017 | 0.0017 | 0.0019 | 0.0022 | 0.0026 | 89% |
| Ge–O | 1.756 | 1 | 0.0017 | 0.0017 | 0.0018 | 0.0019 | 0.0023 | 0.0027 | 89% |
| Sn–O | 2.031 | 1 | 0.0021 | 0.0022 | 0.0024 | 0.0028 | 0.0036 | 0.0045 | 89% |
| Sn–O | 2.039 | 1 | 0.0021 | 0.0021 | 0.0024 | 0.0029 | 0.0037 | 0.0046 | 88% |
| Sn–O | 2.056 | 1 | 0.0023 | 0.0024 | 0.0027 | 0.0031 | 0.0040 | 0.0050 | 91% |
| Sn–O | 2.061 | 1 | 0.0024 | 0.0024 | 0.0027 | 0.0032 | 0.0041 | 0.0051 | 90% |
| Sn–O | 2.175 | 1 | 0.0027 | 0.0030 | 0.0038 | 0.0049 | 0.0066 | 0.0085 | 77% |
| Sn–O | 2.182 | 1 | 0.0028 | 0.0031 | 0.0040 | 0.0051 | 0.0069 | 0.0089 | 75% |
| Sn–O | 2.189 | 1 | 0.0028 | 0.0031 | 0.0040 | 0.0051 | 0.0070 | 0.0090 | 74% |
| Sn–O | 2.191 | 1 | 0.0028 | 0.0031 | 0.0040 | 0.0052 | 0.0071 | 0.0092 | 76% |
| Sn–O | 2.194 | 1 | 0.0031 | 0.0033 | 0.0041 | 0.0052 | 0.0071 | 0.0091 | 79% |
| Sn–O | 2.197 | 1 | 0.0031 | 0.0033 | 0.0041 | 0.0052 | 0.0071 | 0.0091 | 77% |
| Sn–O | 2.207 | 1 | 0.0032 | 0.0034 | 0.0043 | 0.0056 | 0.0076 | 0.0098 | 76% |
| Sn–O | 2.236 | 1 | 0.0034 | 0.0038 | 0.0049 | 0.0064 | 0.0088 | 0.0114 | 72% |

Where a shell is narrow, a measurement sees its thermal σ² and the static variance of its lengths added together. By kind, and split at any gap of over 0.2 Å, these are:

| Pair | Contacts in the primitive cell | Mean length (Å) | Static variance (Å²) | Thermal σ² at 20 K (Å²) | At 300 K | Range of lengths (Å) | Range of σ² at 300 K |
| --- | --- | --- | --- | --- | --- | --- | --- |
| Si–O | 48 | 1.613 | 0.0000 | 0.0017 | 0.0018 | 1.589 to 1.634 | 0.0017 to 0.0019 |
| Ge–O | 16 | 1.733 | 0.0002 | 0.0016 | 0.0018 | 1.698 to 1.756 | 0.0016 to 0.0019 |
| Sn–O | 12 | 2.147 | 0.0052 | 0.0027 | 0.0045 | 2.031 to 2.236 | 0.0028 to 0.0064 |

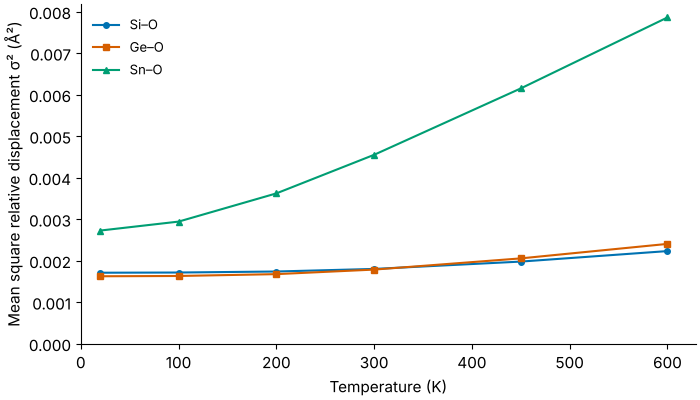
The mean σ² of each kind of near contact in ordering F3-83. A stiff bond has a small value that rises slowly.

#### Pair distribution

Every pair within 13.5 Å adds a Gaussian of variance σ² at its distance. With ρᵢⱼ(r) the pairs of two elements per Å and per atom, each counted from both of its atoms, ρ the atoms per Å³ and w an element's weight, G(r) = Σ wᵢ·wⱼ·ρᵢⱼ(r)/(⟨w⟩²·r) − 4πr·ρ. Here ρ = 1/15.248. For X-rays w is taken as the atomic number, and for neutrons it is the natural element's scattering length in pymatgen's table. At 300 K, in 1/Å²:

| r (Å) | X-rays | neutrons |
| --- | --- | --- |
| 1.20 | −0.99 | −0.99 |
| 1.30 | −1.07 | −1.07 |
| 1.40 | −1.15 | −1.15 |
| 1.50 | −1.05 | −0.99 |
| 1.60 | 4.16 | 5.90 |
| 1.70 | 2.30 | 2.94 |
| 1.80 | −0.28 | −0.11 |
| 1.90 | −1.53 | −1.54 |
| 2.00 | −0.86 | −1.21 |
| 2.10 | −0.45 | −1.02 |
| 2.20 | −0.37 | −1.02 |
| 2.30 | −1.39 | −1.61 |
| 2.40 | −1.92 | −1.90 |
| 2.50 | −1.66 | −0.77 |
| 2.60 | −0.57 | 2.95 |
| 2.70 | −0.87 | 2.15 |
| 2.80 | −1.67 | −0.33 |
| 2.90 | −1.65 | −1.00 |
| 3.00 | 0.06 | −0.64 |
| 3.10 | 0.80 | −0.55 |
| 3.20 | −0.11 | −1.07 |
| 3.30 | 0.19 | −0.71 |
| 3.40 | 0.48 | −0.34 |
| 3.50 | 1.52 | 0.01 |
| 3.60 | 0.03 | −0.15 |
| 3.70 | −1.02 | −0.35 |
| 3.80 | −1.03 | −0.37 |
| 3.90 | −0.60 | −0.20 |
| 4.00 | −0.10 | −0.09 |
| 4.10 | 0.42 | 0.22 |
| 4.20 | 0.81 | 0.59 |
| 4.30 | 0.57 | 0.23 |
| 4.40 | 0.21 | −0.41 |
| 4.50 | 0.46 | −0.48 |
| 4.60 | 0.85 | −0.24 |
| 4.70 | 0.94 | 0.00 |
| 4.80 | 1.15 | 0.55 |
| 4.90 | 1.52 | 1.36 |
| 5.00 | 1.41 | 1.67 |
| 5.10 | 1.13 | 1.46 |
| 5.20 | 0.96 | 1.04 |
| 5.30 | 0.39 | 0.33 |
| 5.40 | −0.37 | −0.35 |
| 5.50 | −0.91 | −0.67 |
| 5.60 | −1.09 | −0.62 |
| 5.70 | −1.03 | −0.43 |
| 5.80 | −0.84 | −0.18 |
| 5.90 | −0.60 | 0.18 |
| 6.00 | −0.48 | 0.42 |
| 6.10 | −0.37 | 0.37 |
| 6.20 | −0.11 | 0.23 |
| 6.30 | 0.12 | 0.08 |
| 6.40 | −0.01 | −0.15 |
| 6.50 | −0.38 | −0.39 |
| 6.60 | −0.68 | −0.53 |
| 6.70 | −0.88 | −0.58 |
| 6.80 | −0.92 | −0.62 |
| 6.90 | −0.73 | −0.57 |
| 7.00 | −0.32 | −0.37 |
| 7.10 | 0.02 | −0.12 |
| 7.20 | −0.07 | −0.03 |
| 7.30 | −0.26 | −0.05 |
| 7.40 | −0.02 | 0.02 |
| 7.50 | 0.44 | 0.11 |
| 7.60 | 0.53 | −0.07 |
| 7.70 | 0.23 | −0.41 |
| 7.80 | −0.14 | −0.60 |
| 7.90 | −0.35 | −0.59 |
| 8.00 | −0.14 | −0.33 |

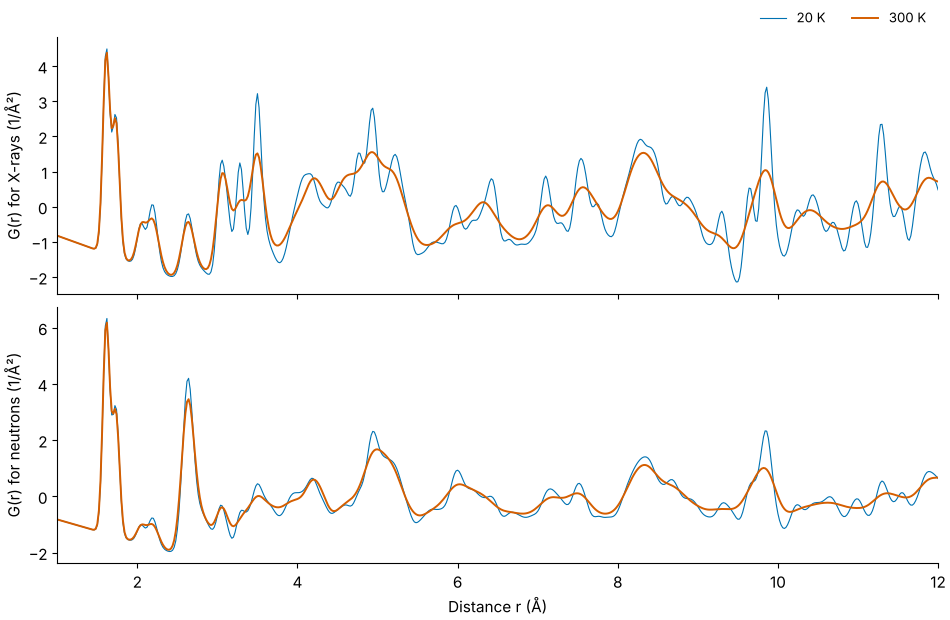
The reduced pair distribution function of ordering F3-83 at 20 and 300 K, weighted for X-rays and for neutrons. The peaks' widths come from harmonic vibration alone, with no instrument's blur.

#### Kinetic energies and isotopes

An atom's kinetic energy K is half of its share of every mode's energy, and its mean force constant is its mass times its mean square angular frequency. K exceeds the classical 3kT/2 by an amount that, when hot, goes as the force constant over the mass, so among one element's sites the stiffest draws the heavy isotopes most. Modes too soft to count elsewhere are given their classical energy here. For a nominal isotope one unit heavier than the element's mean mass m, whether or not it has one, ln β = (K/kT − 3/2)/(m + 1), to first order in the mass. For the first site below at 300 K that is (63.766/25.852 − 1.5)/(16.00 + 1) = 56.86×10⁻³. Between two phases at equilibrium the difference of their 1000 ln β is the vibrational part of the fractionation, per thousand. In the heaviest elements the nucleus's size matters more.

| Element | Atoms | Nearest neighbour (Å) | K at 20 K (meV) | K at 300 K | K at 600 K | Force constant (N/m) | 1000 ln β at 300 K | At 600 K |
| --- | --- | --- | --- | --- | --- | --- | --- | --- |
| O | 1 | 1.610 | 50.816 | 63.766 | 92.675 | 420 | 56.86 | 17.20 |
| O | 1 | 1.614 | 50.831 | 63.852 | 92.659 | 418 | 57.06 | 17.18 |
| O | 1 | 1.607 | 51.023 | 63.978 | 92.674 | 417 | 57.34 | 17.20 |
| O | 1 | 1.612 | 48.769 | 61.864 | 91.233 | 375 | 52.53 | 15.56 |
| O | 1 | 1.600 | 50.549 | 64.157 | 93.104 | 435 | 57.75 | 17.69 |
| O | 1 | 1.612 | 49.978 | 62.577 | 91.683 | 388 | 54.15 | 16.07 |
| O | 1 | 1.604 | 50.519 | 63.842 | 92.789 | 424 | 57.03 | 17.33 |
| O | 1 | 1.610 | 50.894 | 64.089 | 92.888 | 426 | 57.60 | 17.44 |
| O | 1 | 1.616 | 49.712 | 62.236 | 91.318 | 375 | 53.38 | 15.66 |
| O | 1 | 1.615 | 49.673 | 62.260 | 91.386 | 378 | 53.43 | 15.73 |
| O | 1 | 1.735 | 47.475 | 60.104 | 89.841 | 331 | 48.53 | 13.98 |
| O | 1 | 1.613 | 50.245 | 62.656 | 91.658 | 386 | 54.33 | 16.04 |
| O | 1 | 1.615 | 51.429 | 63.861 | 92.644 | 417 | 57.08 | 17.17 |
| O | 1 | 1.621 | 49.928 | 62.462 | 91.544 | 382 | 53.89 | 15.92 |
| O | 1 | 1.619 | 44.848 | 57.820 | 88.448 | 293 | 43.33 | 12.39 |
| O | 1 | 1.618 | 45.095 | 57.941 | 88.516 | 295 | 43.61 | 12.47 |
| O | 1 | 1.710 | 41.663 | 56.154 | 87.380 | 262 | 39.54 | 11.18 |
| O | 1 | 1.589 | 42.646 | 57.985 | 88.862 | 309 | 43.71 | 12.86 |
| O | 1 | 1.611 | 50.403 | 63.513 | 92.531 | 416 | 56.28 | 17.04 |
| O | 1 | 1.613 | 50.826 | 63.904 | 92.722 | 420 | 57.18 | 17.25 |
| O | 1 | 1.611 | 49.367 | 62.336 | 91.438 | 379 | 53.61 | 15.79 |
| O | 1 | 1.611 | 48.746 | 61.828 | 91.208 | 374 | 52.45 | 15.53 |
| O | 1 | 1.601 | 50.389 | 63.964 | 92.953 | 430 | 57.31 | 17.52 |
| O | 1 | 1.607 | 51.429 | 64.157 | 92.933 | 427 | 57.75 | 17.50 |
| O | 1 | 1.607 | 50.681 | 63.787 | 92.721 | 422 | 56.91 | 17.25 |
| O | 1 | 1.609 | 50.549 | 63.985 | 92.869 | 426 | 57.36 | 17.42 |
| O | 1 | 1.613 | 49.713 | 62.314 | 91.399 | 378 | 53.56 | 15.75 |
| O | 1 | 1.627 | 49.390 | 62.302 | 91.459 | 380 | 53.53 | 15.82 |
| O | 1 | 1.619 | 51.275 | 63.363 | 92.189 | 402 | 55.94 | 16.65 |
| O | 1 | 1.613 | 50.097 | 62.597 | 91.638 | 385 | 54.20 | 16.02 |
| O | 1 | 1.616 | 51.591 | 63.916 | 92.654 | 417 | 57.20 | 17.18 |
| O | 1 | 1.612 | 50.784 | 63.734 | 92.667 | 420 | 56.79 | 17.19 |
| O | 1 | 1.620 | 45.016 | 57.829 | 88.437 | 292 | 43.35 | 12.38 |
| O | 1 | 1.620 | 44.326 | 57.430 | 88.208 | 286 | 42.44 | 12.12 |
| O | 1 | 1.708 | 41.944 | 56.366 | 87.513 | 266 | 40.02 | 11.33 |
| O | 1 | 1.698 | 40.769 | 56.447 | 87.743 | 275 | 40.21 | 11.59 |
| Si | 1 | 1.589 | 55.805 | 66.319 | 93.732 | 773 | 36.63 | 10.76 |
| Si | 1 | 1.610 | 56.704 | 66.821 | 94.049 | 789 | 37.30 | 10.97 |
| Si | 1 | 1.604 | 56.538 | 66.673 | 93.952 | 784 | 37.10 | 10.90 |
| Si | 1 | 1.607 | 56.985 | 67.017 | 94.177 | 796 | 37.56 | 11.05 |
| Si | 1 | 1.600 | 57.148 | 67.301 | 94.385 | 807 | 37.93 | 11.19 |
| Si | 1 | 1.610 | 56.698 | 66.869 | 94.088 | 792 | 37.36 | 10.99 |
| Si | 1 | 1.609 | 56.553 | 66.685 | 93.953 | 784 | 37.11 | 10.90 |
| Si | 1 | 1.607 | 56.660 | 66.750 | 94.000 | 787 | 37.20 | 10.93 |
| Si | 1 | 1.610 | 56.920 | 66.955 | 94.133 | 794 | 37.47 | 11.02 |
| Si | 1 | 1.610 | 56.780 | 66.872 | 94.080 | 791 | 37.36 | 10.99 |
| Si | 1 | 1.601 | 56.969 | 67.125 | 94.262 | 801 | 37.70 | 11.11 |
| Si | 1 | 1.607 | 56.796 | 66.969 | 94.153 | 795 | 37.49 | 11.04 |
| Ge | 1 | 1.710 | 28.634 | 48.686 | 83.052 | 661 | 5.21 | 1.44 |
| Ge | 1 | 1.723 | 29.331 | 48.887 | 83.166 | 675 | 5.31 | 1.47 |
| Ge | 1 | 1.698 | 28.618 | 48.616 | 83.008 | 655 | 5.17 | 1.43 |
| Ge | 1 | 1.708 | 28.650 | 48.698 | 83.060 | 662 | 5.21 | 1.45 |
| Sn | 1 | 2.031 | 11.819 | 40.591 | 78.496 | 180 | 0.59 | 0.15 |
| Sn | 1 | 2.056 | 11.792 | 40.619 | 78.510 | 182 | 0.59 | 0.15 |
| Sn | 1 | 2.039 | 11.744 | 40.549 | 78.474 | 175 | 0.57 | 0.15 |
| Sn | 1 | 2.061 | 11.766 | 40.588 | 78.494 | 179 | 0.58 | 0.15 |

### Ordering F3-24

The phonons are the learned potential's, from a supercell of 2800 atoms and a mesh of 8×6×6 wave vectors. Distances are those of its static structure, with no thermal expansion.

#### Near contacts

Each row is a set of contacts that symmetry makes equal, in the first shell of its two elements. Two elements are listed if their shortest distance is within 1.25 times the larger of their nearest-neighbour distances. A shell ends at the widest gap in their distances that begins within 1.35 times the shortest. σ² is in Å². The last column is the share of the two atoms' separate motion at 300 K that their moving together removes.

| Pair | Length (Å) | In the primitive cell | σ² at 20 K | σ² at 100 K | σ² at 200 K | σ² at 300 K | σ² at 450 K | σ² at 600 K | Correlation |
| --- | --- | --- | --- | --- | --- | --- | --- | --- | --- |
| Si–O | 1.585 | 1 | 0.0016 | 0.0016 | 0.0016 | 0.0017 | 0.0018 | 0.0020 | 92% |
| Si–O | 1.586 | 1 | 0.0016 | 0.0016 | 0.0016 | 0.0017 | 0.0018 | 0.0020 | 91% |
| Si–O | 1.593 | 1 | 0.0017 | 0.0017 | 0.0017 | 0.0017 | 0.0019 | 0.0021 | 91% |
| Si–O | 1.594 | 1 | 0.0017 | 0.0017 | 0.0017 | 0.0017 | 0.0019 | 0.0021 | 92% |
| Si–O | 1.600 | 1 | 0.0016 | 0.0016 | 0.0017 | 0.0017 | 0.0019 | 0.0021 | 90% |
| Si–O | 1.601 | 1 | 0.0016 | 0.0016 | 0.0017 | 0.0017 | 0.0019 | 0.0021 | 90% |
| Si–O | 1.603 | 1 | 0.0017 | 0.0017 | 0.0017 | 0.0017 | 0.0019 | 0.0021 | 90% |
| Si–O | 1.604 | 1 | 0.0017 | 0.0017 | 0.0017 | 0.0017 | 0.0019 | 0.0021 | 93% |
| Si–O | 1.604 | 1 | 0.0016 | 0.0017 | 0.0017 | 0.0017 | 0.0019 | 0.0021 | 90% |
| Si–O | 1.605 | 1 | 0.0017 | 0.0017 | 0.0017 | 0.0018 | 0.0019 | 0.0022 | 92% |
| Si–O | 1.605 | 1 | 0.0017 | 0.0017 | 0.0017 | 0.0017 | 0.0019 | 0.0021 | 90% |
| Si–O | 1.605 | 1 | 0.0017 | 0.0017 | 0.0017 | 0.0017 | 0.0019 | 0.0021 | 88% |
| Si–O | 1.606 | 1 | 0.0017 | 0.0017 | 0.0017 | 0.0018 | 0.0019 | 0.0022 | 88% |
| Si–O | 1.607 | 1 | 0.0017 | 0.0017 | 0.0017 | 0.0018 | 0.0019 | 0.0022 | 89% |
| Si–O | 1.610 | 1 | 0.0017 | 0.0017 | 0.0017 | 0.0018 | 0.0019 | 0.0022 | 92% |
| Si–O | 1.611 | 1 | 0.0017 | 0.0017 | 0.0017 | 0.0018 | 0.0019 | 0.0022 | 92% |
| Si–O | 1.611 | 1 | 0.0017 | 0.0017 | 0.0017 | 0.0018 | 0.0020 | 0.0022 | 89% |
| Si–O | 1.611 | 1 | 0.0017 | 0.0017 | 0.0017 | 0.0018 | 0.0020 | 0.0022 | 89% |
| Si–O | 1.612 | 1 | 0.0017 | 0.0017 | 0.0017 | 0.0018 | 0.0020 | 0.0022 | 90% |
| Si–O | 1.613 | 1 | 0.0017 | 0.0017 | 0.0017 | 0.0018 | 0.0020 | 0.0022 | 90% |
| Si–O | 1.615 | 1 | 0.0017 | 0.0017 | 0.0017 | 0.0018 | 0.0020 | 0.0022 | 88% |
| Si–O | 1.616 | 1 | 0.0017 | 0.0017 | 0.0017 | 0.0018 | 0.0020 | 0.0023 | 90% |
| Si–O | 1.616 | 1 | 0.0017 | 0.0017 | 0.0017 | 0.0018 | 0.0020 | 0.0022 | 89% |
| Si–O | 1.617 | 1 | 0.0017 | 0.0017 | 0.0017 | 0.0018 | 0.0020 | 0.0022 | 90% |
| Si–O | 1.617 | 1 | 0.0017 | 0.0017 | 0.0017 | 0.0018 | 0.0020 | 0.0023 | 88% |
| Si–O | 1.617 | 1 | 0.0017 | 0.0017 | 0.0017 | 0.0018 | 0.0020 | 0.0023 | 89% |
| Si–O | 1.617 | 1 | 0.0017 | 0.0017 | 0.0017 | 0.0018 | 0.0020 | 0.0023 | 88% |
| Si–O | 1.617 | 1 | 0.0017 | 0.0017 | 0.0018 | 0.0018 | 0.0020 | 0.0023 | 90% |
| Si–O | 1.618 | 1 | 0.0017 | 0.0017 | 0.0018 | 0.0018 | 0.0020 | 0.0023 | 90% |
| Si–O | 1.618 | 1 | 0.0017 | 0.0018 | 0.0018 | 0.0018 | 0.0020 | 0.0023 | 89% |
| Si–O | 1.618 | 1 | 0.0017 | 0.0017 | 0.0018 | 0.0018 | 0.0020 | 0.0023 | 89% |
| Si–O | 1.619 | 1 | 0.0017 | 0.0017 | 0.0017 | 0.0018 | 0.0020 | 0.0023 | 92% |
| Si–O | 1.619 | 1 | 0.0017 | 0.0018 | 0.0018 | 0.0018 | 0.0020 | 0.0023 | 89% |
| Si–O | 1.619 | 1 | 0.0017 | 0.0017 | 0.0018 | 0.0018 | 0.0020 | 0.0023 | 90% |
| Si–O | 1.620 | 1 | 0.0017 | 0.0017 | 0.0018 | 0.0018 | 0.0020 | 0.0023 | 90% |
| Si–O | 1.620 | 1 | 0.0017 | 0.0017 | 0.0018 | 0.0018 | 0.0020 | 0.0023 | 90% |
| Si–O | 1.620 | 1 | 0.0018 | 0.0018 | 0.0018 | 0.0019 | 0.0020 | 0.0023 | 87% |
| Si–O | 1.620 | 1 | 0.0017 | 0.0018 | 0.0018 | 0.0018 | 0.0020 | 0.0023 | 89% |
| Si–O | 1.621 | 1 | 0.0018 | 0.0018 | 0.0018 | 0.0018 | 0.0020 | 0.0023 | 88% |
| Si–O | 1.621 | 1 | 0.0017 | 0.0018 | 0.0018 | 0.0019 | 0.0020 | 0.0023 | 92% |
| Si–O | 1.621 | 1 | 0.0018 | 0.0018 | 0.0018 | 0.0019 | 0.0020 | 0.0023 | 87% |
| Si–O | 1.622 | 1 | 0.0017 | 0.0017 | 0.0018 | 0.0018 | 0.0020 | 0.0023 | 90% |
| Si–O | 1.624 | 1 | 0.0017 | 0.0018 | 0.0018 | 0.0018 | 0.0020 | 0.0023 | 93% |
| Si–O | 1.625 | 1 | 0.0018 | 0.0018 | 0.0018 | 0.0019 | 0.0021 | 0.0023 | 93% |
| Si–O | 1.628 | 1 | 0.0018 | 0.0018 | 0.0018 | 0.0019 | 0.0021 | 0.0024 | 88% |
| Si–O | 1.629 | 1 | 0.0018 | 0.0018 | 0.0018 | 0.0019 | 0.0021 | 0.0024 | 89% |
| Si–O | 1.633 | 1 | 0.0018 | 0.0018 | 0.0018 | 0.0019 | 0.0021 | 0.0024 | 92% |
| Si–O | 1.637 | 1 | 0.0018 | 0.0018 | 0.0019 | 0.0019 | 0.0021 | 0.0024 | 92% |
| Ge–O | 1.720 | 1 | 0.0015 | 0.0015 | 0.0016 | 0.0017 | 0.0019 | 0.0023 | 90% |
| Ge–O | 1.721 | 1 | 0.0015 | 0.0016 | 0.0016 | 0.0017 | 0.0020 | 0.0023 | 91% |
| Ge–O | 1.725 | 1 | 0.0016 | 0.0016 | 0.0016 | 0.0017 | 0.0020 | 0.0023 | 90% |
| Ge–O | 1.726 | 1 | 0.0016 | 0.0016 | 0.0016 | 0.0017 | 0.0020 | 0.0023 | 90% |
| Ge–O | 1.728 | 1 | 0.0016 | 0.0016 | 0.0016 | 0.0017 | 0.0020 | 0.0023 | 90% |
| Ge–O | 1.730 | 1 | 0.0016 | 0.0016 | 0.0016 | 0.0018 | 0.0020 | 0.0024 | 91% |
| Ge–O | 1.730 | 1 | 0.0016 | 0.0016 | 0.0016 | 0.0018 | 0.0020 | 0.0024 | 92% |
| Ge–O | 1.732 | 1 | 0.0016 | 0.0017 | 0.0017 | 0.0018 | 0.0020 | 0.0024 | 88% |
| Ge–O | 1.733 | 1 | 0.0016 | 0.0016 | 0.0017 | 0.0018 | 0.0020 | 0.0024 | 89% |
| Ge–O | 1.733 | 1 | 0.0016 | 0.0016 | 0.0017 | 0.0018 | 0.0020 | 0.0024 | 89% |
| Ge–O | 1.734 | 1 | 0.0016 | 0.0016 | 0.0017 | 0.0018 | 0.0021 | 0.0024 | 90% |
| Ge–O | 1.735 | 1 | 0.0017 | 0.0017 | 0.0017 | 0.0018 | 0.0020 | 0.0024 | 88% |
| Ge–O | 1.737 | 1 | 0.0016 | 0.0016 | 0.0017 | 0.0018 | 0.0021 | 0.0024 | 89% |
| Ge–O | 1.738 | 1 | 0.0016 | 0.0017 | 0.0017 | 0.0018 | 0.0021 | 0.0024 | 89% |
| Ge–O | 1.739 | 1 | 0.0016 | 0.0016 | 0.0017 | 0.0018 | 0.0021 | 0.0025 | 89% |
| Ge–O | 1.741 | 1 | 0.0017 | 0.0017 | 0.0017 | 0.0018 | 0.0021 | 0.0025 | 89% |
| Sn–O | 2.023 | 1 | 0.0020 | 0.0021 | 0.0023 | 0.0027 | 0.0034 | 0.0043 | 89% |
| Sn–O | 2.030 | 1 | 0.0020 | 0.0021 | 0.0024 | 0.0028 | 0.0036 | 0.0044 | 89% |
| Sn–O | 2.040 | 1 | 0.0022 | 0.0022 | 0.0025 | 0.0029 | 0.0037 | 0.0046 | 90% |
| Sn–O | 2.044 | 1 | 0.0022 | 0.0023 | 0.0025 | 0.0030 | 0.0038 | 0.0048 | 91% |
| Sn–O | 2.173 | 1 | 0.0027 | 0.0030 | 0.0038 | 0.0048 | 0.0065 | 0.0083 | 78% |
| Sn–O | 2.179 | 1 | 0.0030 | 0.0032 | 0.0038 | 0.0048 | 0.0064 | 0.0082 | 81% |
| Sn–O | 2.184 | 1 | 0.0028 | 0.0031 | 0.0040 | 0.0051 | 0.0070 | 0.0090 | 75% |
| Sn–O | 2.195 | 1 | 0.0031 | 0.0033 | 0.0041 | 0.0052 | 0.0070 | 0.0090 | 77% |
| Sn–O | 2.195 | 1 | 0.0028 | 0.0031 | 0.0041 | 0.0052 | 0.0072 | 0.0092 | 77% |
| Sn–O | 2.198 | 1 | 0.0028 | 0.0032 | 0.0041 | 0.0053 | 0.0073 | 0.0094 | 73% |
| Sn–O | 2.205 | 1 | 0.0032 | 0.0034 | 0.0042 | 0.0054 | 0.0074 | 0.0095 | 77% |
| Sn–O | 2.214 | 1 | 0.0032 | 0.0035 | 0.0044 | 0.0057 | 0.0079 | 0.0101 | 75% |

Where a shell is narrow, a measurement sees its thermal σ² and the static variance of its lengths added together. By kind, and split at any gap of over 0.2 Å, these are:

| Pair | Contacts in the primitive cell | Mean length (Å) | Static variance (Å²) | Thermal σ² at 20 K (Å²) | At 300 K | Range of lengths (Å) | Range of σ² at 300 K |
| --- | --- | --- | --- | --- | --- | --- | --- |
| Si–O | 48 | 1.614 | 0.0001 | 0.0017 | 0.0018 | 1.585 to 1.637 | 0.0017 to 0.0019 |
| Ge–O | 16 | 1.731 | 0.0000 | 0.0016 | 0.0018 | 1.720 to 1.741 | 0.0017 to 0.0018 |
| Sn–O | 12 | 2.140 | 0.0057 | 0.0027 | 0.0044 | 2.023 to 2.214 | 0.0027 to 0.0057 |

#### Pair distribution

Every pair within 13.5 Å adds a Gaussian of variance σ² at its distance. With ρᵢⱼ(r) the pairs of two elements per Å and per atom, each counted from both of its atoms, ρ the atoms per Å³ and w an element's weight, G(r) = Σ wᵢ·wⱼ·ρᵢⱼ(r)/(⟨w⟩²·r) − 4πr·ρ. Here ρ = 1/15.398. For X-rays w is taken as the atomic number, and for neutrons it is the natural element's scattering length in pymatgen's table. At 300 K, in 1/Å²:

| r (Å) | X-rays | neutrons |
| --- | --- | --- |
| 1.20 | −0.98 | −0.98 |
| 1.30 | −1.06 | −1.06 |
| 1.40 | −1.14 | −1.14 |
| 1.50 | −1.02 | −0.96 |
| 1.60 | 4.05 | 5.77 |
| 1.70 | 2.52 | 3.20 |
| 1.80 | −0.42 | −0.27 |
| 1.90 | −1.50 | −1.52 |
| 2.00 | −0.70 | −1.12 |
| 2.10 | −0.55 | −1.07 |
| 2.20 | −0.35 | −0.99 |
| 2.30 | −1.41 | −1.62 |
| 2.40 | −1.91 | −1.88 |
| 2.50 | −1.63 | −0.70 |
| 2.60 | −0.56 | 2.94 |
| 2.70 | −0.87 | 2.10 |
| 2.80 | −1.64 | −0.28 |
| 2.90 | −1.58 | −0.86 |
| 3.00 | −0.17 | −0.75 |
| 3.10 | 1.01 | −0.47 |
| 3.20 | −0.25 | −1.04 |
| 3.30 | 0.11 | −0.69 |
| 3.40 | 0.78 | −0.24 |
| 3.50 | 1.43 | −0.04 |
| 3.60 | 0.32 | −0.18 |
| 3.70 | −0.69 | −0.35 |
| 3.80 | −1.06 | −0.49 |
| 3.90 | −0.90 | −0.51 |
| 4.00 | −0.33 | −0.30 |
| 4.10 | 0.36 | 0.18 |
| 4.20 | 0.87 | 0.69 |
| 4.30 | 0.73 | 0.42 |
| 4.40 | 0.56 | −0.11 |
| 4.50 | 0.74 | −0.29 |
| 4.60 | 0.77 | −0.22 |
| 4.70 | 0.68 | 0.09 |
| 4.80 | 1.14 | 0.75 |
| 4.90 | 1.81 | 1.50 |
| 5.00 | 1.60 | 1.65 |
| 5.10 | 0.88 | 1.31 |
| 5.20 | 0.55 | 0.89 |
| 5.30 | 0.24 | 0.32 |
| 5.40 | −0.32 | −0.23 |
| 5.50 | −0.71 | −0.53 |
| 5.60 | −0.92 | −0.67 |
| 5.70 | −1.07 | −0.67 |
| 5.80 | −1.03 | −0.44 |
| 5.90 | −0.70 | 0.04 |
| 6.00 | −0.48 | 0.45 |
| 6.10 | −0.42 | 0.52 |
| 6.20 | −0.37 | 0.31 |
| 6.30 | −0.20 | 0.05 |
| 6.40 | 0.09 | −0.05 |
| 6.50 | 0.24 | −0.15 |
| 6.60 | −0.05 | −0.41 |
| 6.70 | −0.76 | −0.76 |
| 6.80 | −1.23 | −0.91 |
| 6.90 | −1.12 | −0.75 |
| 7.00 | −0.65 | −0.42 |
| 7.10 | −0.23 | −0.12 |
| 7.20 | −0.21 | −0.06 |
| 7.30 | −0.43 | −0.13 |
| 7.40 | −0.48 | −0.07 |
| 7.50 | −0.26 | 0.03 |
| 7.60 | −0.12 | −0.10 |
| 7.70 | −0.40 | −0.56 |
| 7.80 | −0.79 | −1.02 |
| 7.90 | −0.71 | −1.09 |
| 8.00 | −0.13 | −0.68 |

#### Kinetic energies and isotopes

An atom's kinetic energy K is half of its share of every mode's energy, and its mean force constant is its mass times its mean square angular frequency. K exceeds the classical 3kT/2 by an amount that, when hot, goes as the force constant over the mass, so among one element's sites the stiffest draws the heavy isotopes most. Modes too soft to count elsewhere are given their classical energy here. For a nominal isotope one unit heavier than the element's mean mass m, whether or not it has one, ln β = (K/kT − 3/2)/(m + 1), to first order in the mass. For the first site below at 300 K that is (60.300/25.852 − 1.5)/(16.00 + 1) = 48.97×10⁻³. Between two phases at equilibrium the difference of their 1000 ln β is the vibrational part of the fractionation, per thousand. In the heaviest elements the nucleus's size matters more.

| Element | Atoms | Nearest neighbour (Å) | K at 20 K (meV) | K at 300 K | K at 600 K | Force constant (N/m) | 1000 ln β at 300 K | At 600 K |
| --- | --- | --- | --- | --- | --- | --- | --- | --- |
| O | 1 | 1.737 | 47.408 | 60.300 | 90.012 | 336 | 48.97 | 14.17 |
| O | 1 | 1.616 | 50.970 | 63.816 | 92.602 | 416 | 56.97 | 17.12 |
| O | 1 | 1.605 | 50.686 | 63.934 | 92.707 | 419 | 57.24 | 17.24 |
| O | 1 | 1.601 | 50.195 | 63.784 | 92.784 | 424 | 56.90 | 17.33 |
| O | 1 | 1.605 | 51.293 | 64.205 | 92.984 | 429 | 57.86 | 17.55 |
| O | 1 | 1.613 | 49.637 | 62.667 | 91.798 | 392 | 54.36 | 16.20 |
| O | 1 | 1.611 | 50.853 | 63.693 | 92.581 | 416 | 56.70 | 17.10 |
| O | 1 | 1.733 | 47.419 | 60.550 | 90.179 | 341 | 49.54 | 14.36 |
| O | 1 | 1.633 | 49.851 | 62.330 | 91.345 | 375 | 53.59 | 15.69 |
| O | 1 | 1.603 | 50.775 | 64.040 | 92.875 | 426 | 57.48 | 17.43 |
| O | 1 | 1.611 | 50.664 | 63.427 | 92.383 | 410 | 56.09 | 16.87 |
| O | 1 | 1.606 | 51.975 | 64.387 | 92.995 | 428 | 58.27 | 17.57 |
| O | 1 | 1.619 | 49.706 | 62.244 | 91.415 | 379 | 53.40 | 15.77 |
| O | 1 | 1.617 | 50.850 | 63.598 | 92.517 | 414 | 56.48 | 17.02 |
| O | 1 | 1.620 | 45.017 | 57.819 | 88.430 | 292 | 43.33 | 12.37 |
| O | 1 | 1.732 | 43.083 | 56.238 | 87.340 | 260 | 39.73 | 11.13 |
| O | 1 | 1.594 | 44.083 | 58.416 | 88.975 | 310 | 44.69 | 12.99 |
| O | 1 | 1.585 | 42.997 | 58.469 | 89.210 | 319 | 44.81 | 13.26 |
| O | 1 | 1.621 | 49.247 | 61.891 | 91.166 | 371 | 52.59 | 15.49 |
| O | 1 | 1.620 | 49.107 | 62.150 | 91.377 | 378 | 53.18 | 15.73 |
| O | 1 | 1.604 | 50.951 | 64.066 | 92.770 | 421 | 57.54 | 17.31 |
| O | 1 | 1.600 | 49.564 | 63.599 | 92.754 | 425 | 56.48 | 17.29 |
| O | 1 | 1.604 | 50.953 | 64.126 | 92.979 | 430 | 57.68 | 17.55 |
| O | 1 | 1.618 | 49.927 | 62.521 | 91.596 | 384 | 54.03 | 15.97 |
| O | 1 | 1.621 | 49.109 | 62.313 | 91.562 | 385 | 53.56 | 15.94 |
| O | 1 | 1.618 | 49.464 | 62.310 | 91.454 | 380 | 53.55 | 15.81 |
| O | 1 | 1.637 | 49.649 | 62.103 | 91.183 | 370 | 53.08 | 15.50 |
| O | 1 | 1.607 | 50.582 | 63.704 | 92.618 | 418 | 56.72 | 17.14 |
| O | 1 | 1.612 | 51.138 | 63.591 | 92.429 | 411 | 56.46 | 16.92 |
| O | 1 | 1.605 | 51.613 | 64.235 | 92.951 | 427 | 57.93 | 17.52 |
| O | 1 | 1.617 | 51.273 | 63.734 | 92.565 | 415 | 56.79 | 17.08 |
| O | 1 | 1.617 | 49.451 | 62.330 | 91.526 | 383 | 53.59 | 15.89 |
| O | 1 | 1.735 | 43.000 | 56.209 | 87.321 | 260 | 39.67 | 11.11 |
| O | 1 | 1.621 | 44.730 | 57.622 | 88.307 | 289 | 42.88 | 12.23 |
| O | 1 | 1.593 | 44.001 | 58.431 | 89.012 | 311 | 44.72 | 13.03 |
| O | 1 | 1.586 | 42.927 | 58.342 | 89.122 | 317 | 44.52 | 13.16 |
| Si | 1 | 1.585 | 56.224 | 66.656 | 93.958 | 785 | 37.08 | 10.91 |
| Si | 1 | 1.594 | 56.187 | 66.670 | 93.978 | 786 | 37.10 | 10.92 |
| Si | 1 | 1.611 | 56.384 | 66.535 | 93.856 | 779 | 36.92 | 10.84 |
| Si | 1 | 1.601 | 57.230 | 67.287 | 94.370 | 806 | 37.92 | 11.18 |
| Si | 1 | 1.607 | 57.017 | 67.022 | 94.175 | 796 | 37.56 | 11.05 |
| Si | 1 | 1.605 | 56.778 | 66.974 | 94.163 | 796 | 37.50 | 11.04 |
| Si | 1 | 1.586 | 56.294 | 66.736 | 94.013 | 788 | 37.18 | 10.94 |
| Si | 1 | 1.593 | 56.198 | 66.649 | 93.961 | 785 | 37.07 | 10.91 |
| Si | 1 | 1.618 | 56.043 | 66.211 | 93.635 | 768 | 36.49 | 10.69 |
| Si | 1 | 1.600 | 57.369 | 67.358 | 94.406 | 808 | 38.01 | 11.21 |
| Si | 1 | 1.603 | 56.977 | 67.028 | 94.190 | 797 | 37.57 | 11.06 |
| Si | 1 | 1.604 | 56.891 | 67.073 | 94.233 | 799 | 37.63 | 11.09 |
| Ge | 1 | 1.732 | 29.111 | 48.638 | 83.010 | 655 | 5.18 | 1.43 |
| Ge | 1 | 1.720 | 29.096 | 48.828 | 83.132 | 671 | 5.28 | 1.46 |
| Ge | 1 | 1.721 | 29.288 | 48.813 | 83.119 | 669 | 5.27 | 1.46 |
| Ge | 1 | 1.726 | 28.962 | 48.735 | 83.075 | 663 | 5.23 | 1.45 |
| Sn | 1 | 2.030 | 11.885 | 40.604 | 78.503 | 181 | 0.59 | 0.15 |
| Sn | 1 | 2.040 | 11.925 | 40.663 | 78.534 | 187 | 0.61 | 0.16 |
| Sn | 1 | 2.023 | 11.846 | 40.604 | 78.504 | 181 | 0.59 | 0.15 |
| Sn | 1 | 2.044 | 11.853 | 40.663 | 78.535 | 187 | 0.61 | 0.16 |

### Ordering F3-1

The phonons are the learned potential's, from a supercell of 2856 atoms and a mesh of 12×8×6 wave vectors. Distances are those of its static structure, with no thermal expansion.

#### Near contacts

Each row is a set of contacts that symmetry makes equal, in the first shell of its two elements. Two elements are listed if their shortest distance is within 1.25 times the larger of their nearest-neighbour distances. A shell ends at the widest gap in their distances that begins within 1.35 times the shortest. σ² is in Å². The last column is the share of the two atoms' separate motion at 300 K that their moving together removes.

| Pair | Length (Å) | In the primitive cell | σ² at 20 K | σ² at 100 K | σ² at 200 K | σ² at 300 K | σ² at 450 K | σ² at 600 K | Correlation |
| --- | --- | --- | --- | --- | --- | --- | --- | --- | --- |
| Si–O | 1.585 | 1 | 0.0016 | 0.0016 | 0.0016 | 0.0017 | 0.0018 | 0.0020 | 92% |
| Si–O | 1.594 | 1 | 0.0017 | 0.0017 | 0.0017 | 0.0017 | 0.0019 | 0.0021 | 92% |
| Si–O | 1.602 | 1 | 0.0016 | 0.0016 | 0.0017 | 0.0017 | 0.0019 | 0.0022 | 90% |
| Si–O | 1.604 | 1 | 0.0017 | 0.0017 | 0.0017 | 0.0017 | 0.0019 | 0.0021 | 89% |
| Si–O | 1.605 | 1 | 0.0017 | 0.0017 | 0.0017 | 0.0017 | 0.0019 | 0.0021 | 90% |
| Si–O | 1.606 | 1 | 0.0017 | 0.0017 | 0.0017 | 0.0018 | 0.0019 | 0.0022 | 92% |
| Si–O | 1.606 | 1 | 0.0017 | 0.0017 | 0.0017 | 0.0018 | 0.0019 | 0.0022 | 90% |
| Si–O | 1.607 | 1 | 0.0017 | 0.0017 | 0.0017 | 0.0018 | 0.0019 | 0.0022 | 88% |
| Si–O | 1.611 | 1 | 0.0017 | 0.0017 | 0.0017 | 0.0018 | 0.0019 | 0.0022 | 92% |
| Si–O | 1.611 | 1 | 0.0017 | 0.0017 | 0.0017 | 0.0018 | 0.0020 | 0.0022 | 90% |
| Si–O | 1.613 | 1 | 0.0017 | 0.0017 | 0.0017 | 0.0018 | 0.0020 | 0.0022 | 91% |
| Si–O | 1.614 | 1 | 0.0017 | 0.0017 | 0.0017 | 0.0018 | 0.0020 | 0.0022 | 91% |
| Si–O | 1.615 | 1 | 0.0017 | 0.0017 | 0.0017 | 0.0018 | 0.0020 | 0.0022 | 90% |
| Si–O | 1.615 | 1 | 0.0017 | 0.0017 | 0.0017 | 0.0018 | 0.0020 | 0.0022 | 88% |
| Si–O | 1.616 | 1 | 0.0017 | 0.0017 | 0.0017 | 0.0018 | 0.0020 | 0.0023 | 91% |
| Si–O | 1.616 | 1 | 0.0017 | 0.0017 | 0.0017 | 0.0018 | 0.0020 | 0.0022 | 88% |
| Si–O | 1.617 | 1 | 0.0017 | 0.0017 | 0.0018 | 0.0018 | 0.0020 | 0.0023 | 90% |
| Si–O | 1.619 | 1 | 0.0017 | 0.0017 | 0.0018 | 0.0018 | 0.0020 | 0.0023 | 89% |
| Si–O | 1.619 | 1 | 0.0017 | 0.0018 | 0.0018 | 0.0018 | 0.0020 | 0.0023 | 88% |
| Si–O | 1.620 | 1 | 0.0017 | 0.0017 | 0.0017 | 0.0018 | 0.0020 | 0.0023 | 91% |
| Si–O | 1.621 | 1 | 0.0018 | 0.0018 | 0.0018 | 0.0019 | 0.0020 | 0.0023 | 87% |
| Si–O | 1.626 | 1 | 0.0018 | 0.0018 | 0.0018 | 0.0019 | 0.0021 | 0.0023 | 93% |
| Si–O | 1.628 | 1 | 0.0018 | 0.0018 | 0.0018 | 0.0019 | 0.0021 | 0.0024 | 89% |
| Si–O | 1.635 | 1 | 0.0018 | 0.0018 | 0.0019 | 0.0019 | 0.0021 | 0.0024 | 91% |
| Ge–O | 1.721 | 1 | 0.0016 | 0.0016 | 0.0016 | 0.0017 | 0.0020 | 0.0023 | 90% |
| Ge–O | 1.726 | 1 | 0.0016 | 0.0016 | 0.0016 | 0.0017 | 0.0020 | 0.0023 | 91% |
| Ge–O | 1.733 | 1 | 0.0016 | 0.0016 | 0.0017 | 0.0018 | 0.0021 | 0.0024 | 90% |
| Ge–O | 1.734 | 1 | 0.0017 | 0.0017 | 0.0017 | 0.0018 | 0.0020 | 0.0024 | 87% |
| Ge–O | 1.736 | 1 | 0.0016 | 0.0017 | 0.0017 | 0.0018 | 0.0021 | 0.0024 | 90% |
| Ge–O | 1.738 | 1 | 0.0016 | 0.0017 | 0.0017 | 0.0018 | 0.0021 | 0.0024 | 89% |
| Ge–O | 1.739 | 1 | 0.0017 | 0.0017 | 0.0017 | 0.0018 | 0.0021 | 0.0024 | 89% |
| Ge–O | 1.744 | 1 | 0.0017 | 0.0017 | 0.0017 | 0.0019 | 0.0021 | 0.0025 | 90% |
| Sn–O | 2.024 | 1 | 0.0020 | 0.0021 | 0.0023 | 0.0027 | 0.0035 | 0.0043 | 89% |
| Sn–O | 2.042 | 1 | 0.0022 | 0.0023 | 0.0025 | 0.0029 | 0.0038 | 0.0047 | 91% |
| Sn–O | 2.175 | 1 | 0.0027 | 0.0030 | 0.0038 | 0.0048 | 0.0065 | 0.0084 | 77% |
| Sn–O | 2.186 | 1 | 0.0030 | 0.0032 | 0.0039 | 0.0050 | 0.0068 | 0.0087 | 79% |
| Sn–O | 2.198 | 1 | 0.0028 | 0.0032 | 0.0041 | 0.0053 | 0.0073 | 0.0094 | 74% |
| Sn–O | 2.208 | 1 | 0.0032 | 0.0034 | 0.0043 | 0.0054 | 0.0074 | 0.0096 | 77% |

Where a shell is narrow, a measurement sees its thermal σ² and the static variance of its lengths added together. By kind, and split at any gap of over 0.2 Å, these are:

| Pair | Contacts in the primitive cell | Mean length (Å) | Static variance (Å²) | Thermal σ² at 20 K (Å²) | At 300 K | Range of lengths (Å) | Range of σ² at 300 K |
| --- | --- | --- | --- | --- | --- | --- | --- |
| Si–O | 24 | 1.613 | 0.0001 | 0.0017 | 0.0018 | 1.585 to 1.635 | 0.0017 to 0.0019 |
| Ge–O | 8 | 1.734 | 0.0000 | 0.0016 | 0.0018 | 1.721 to 1.744 | 0.0017 to 0.0019 |
| Sn–O | 6 | 2.139 | 0.0057 | 0.0027 | 0.0044 | 2.024 to 2.208 | 0.0027 to 0.0054 |

#### Pair distribution

Every pair within 13.5 Å adds a Gaussian of variance σ² at its distance. With ρᵢⱼ(r) the pairs of two elements per Å and per atom, each counted from both of its atoms, ρ the atoms per Å³ and w an element's weight, G(r) = Σ wᵢ·wⱼ·ρᵢⱼ(r)/(⟨w⟩²·r) − 4πr·ρ. Here ρ = 1/15.429. For X-rays w is taken as the atomic number, and for neutrons it is the natural element's scattering length in pymatgen's table. At 300 K, in 1/Å²:

| r (Å) | X-rays | neutrons |
| --- | --- | --- |
| 1.20 | −0.98 | −0.98 |
| 1.30 | −1.06 | −1.06 |
| 1.40 | −1.14 | −1.14 |
| 1.50 | −1.01 | −0.95 |
| 1.60 | 4.10 | 5.83 |
| 1.70 | 2.33 | 2.98 |
| 1.80 | −0.29 | −0.13 |
| 1.90 | −1.49 | −1.52 |
| 2.00 | −0.68 | −1.10 |
| 2.10 | −0.55 | −1.07 |
| 2.20 | −0.34 | −0.99 |
| 2.30 | −1.42 | −1.62 |
| 2.40 | −1.91 | −1.88 |
| 2.50 | −1.63 | −0.72 |
| 2.60 | −0.51 | 3.08 |
| 2.70 | −0.88 | 2.07 |
| 2.80 | −1.68 | −0.42 |
| 2.90 | −1.59 | −0.85 |
| 3.00 | −0.28 | −0.77 |
| 3.10 | 1.50 | −0.26 |
| 3.20 | −0.20 | −0.98 |
| 3.30 | −0.06 | −0.75 |
| 3.40 | 0.75 | −0.34 |
| 3.50 | 1.57 | −0.07 |
| 3.60 | 0.48 | −0.14 |
| 3.70 | −0.71 | −0.32 |
| 3.80 | −1.07 | −0.50 |
| 3.90 | −0.88 | −0.54 |
| 4.00 | −0.31 | −0.32 |
| 4.10 | 0.33 | 0.16 |
| 4.20 | 0.70 | 0.53 |
| 4.30 | 0.54 | 0.24 |
| 4.40 | 0.47 | −0.07 |
| 4.50 | 0.70 | −0.21 |
| 4.60 | 0.87 | −0.15 |
| 4.70 | 0.73 | 0.14 |
| 4.80 | 1.32 | 0.90 |
| 4.90 | 2.21 | 1.77 |
| 5.00 | 1.69 | 1.73 |
| 5.10 | 0.69 | 1.23 |
| 5.20 | 0.46 | 0.82 |
| 5.30 | 0.28 | 0.20 |
| 5.40 | −0.33 | −0.39 |
| 5.50 | −0.79 | −0.64 |
| 5.60 | −0.96 | −0.67 |
| 5.70 | −1.04 | −0.60 |
| 5.80 | −0.94 | −0.34 |
| 5.90 | −0.64 | 0.11 |
| 6.00 | −0.53 | 0.45 |
| 6.10 | −0.56 | 0.50 |
| 6.20 | −0.60 | 0.30 |
| 6.30 | −0.38 | 0.01 |
| 6.40 | 0.15 | −0.05 |
| 6.50 | 0.26 | −0.15 |
| 6.60 | −0.18 | −0.49 |
| 6.70 | −0.77 | −0.78 |
| 6.80 | −1.12 | −0.85 |
| 6.90 | −1.08 | −0.74 |
| 7.00 | −0.72 | −0.50 |
| 7.10 | −0.45 | −0.28 |
| 7.20 | −0.49 | −0.22 |
| 7.30 | −0.56 | −0.14 |
| 7.40 | −0.28 | 0.10 |
| 7.50 | 0.04 | 0.22 |
| 7.60 | 0.04 | −0.04 |
| 7.70 | −0.33 | −0.58 |
| 7.80 | −0.66 | −0.99 |
| 7.90 | −0.62 | −1.02 |
| 8.00 | −0.16 | −0.68 |

#### Kinetic energies and isotopes

An atom's kinetic energy K is half of its share of every mode's energy, and its mean force constant is its mass times its mean square angular frequency. K exceeds the classical 3kT/2 by an amount that, when hot, goes as the force constant over the mass, so among one element's sites the stiffest draws the heavy isotopes most. Modes too soft to count elsewhere are given their classical energy here. For a nominal isotope one unit heavier than the element's mean mass m, whether or not it has one, ln β = (K/kT − 3/2)/(m + 1), to first order in the mass. For the first site below at 300 K that is (60.227/25.852 − 1.5)/(16.00 + 1) = 48.81×10⁻³. Between two phases at equilibrium the difference of their 1000 ln β is the vibrational part of the fractionation, per thousand. In the heaviest elements the nucleus's size matters more.

| Element | Atoms | Nearest neighbour (Å) | K at 20 K (meV) | K at 300 K | K at 600 K | Force constant (N/m) | 1000 ln β at 300 K | At 600 K |
| --- | --- | --- | --- | --- | --- | --- | --- | --- |
| O | 1 | 1.738 | 47.499 | 60.227 | 89.928 | 334 | 48.81 | 14.08 |
| O | 1 | 1.613 | 50.645 | 63.801 | 92.664 | 419 | 56.94 | 17.19 |
| O | 1 | 1.606 | 50.900 | 63.960 | 92.690 | 418 | 57.30 | 17.22 |
| O | 1 | 1.602 | 49.982 | 63.677 | 92.735 | 423 | 56.66 | 17.27 |
| O | 1 | 1.605 | 50.889 | 64.043 | 92.919 | 428 | 57.49 | 17.48 |
| O | 1 | 1.614 | 49.754 | 62.656 | 91.756 | 390 | 54.33 | 16.16 |
| O | 1 | 1.606 | 50.523 | 63.763 | 92.727 | 422 | 56.85 | 17.26 |
| O | 1 | 1.736 | 47.508 | 60.494 | 90.110 | 339 | 49.41 | 14.28 |
| O | 1 | 1.635 | 49.817 | 62.262 | 91.293 | 373 | 53.44 | 15.63 |
| O | 1 | 1.604 | 50.667 | 63.884 | 92.766 | 423 | 57.13 | 17.30 |
| O | 1 | 1.611 | 50.943 | 63.542 | 92.428 | 411 | 56.35 | 16.92 |
| O | 1 | 1.607 | 51.887 | 64.314 | 92.950 | 426 | 58.11 | 17.51 |
| O | 1 | 1.619 | 49.584 | 62.193 | 91.405 | 379 | 53.28 | 15.76 |
| O | 1 | 1.615 | 51.073 | 63.792 | 92.648 | 418 | 56.92 | 17.17 |
| O | 1 | 1.621 | 45.047 | 57.873 | 88.462 | 293 | 43.45 | 12.41 |
| O | 1 | 1.734 | 42.993 | 56.131 | 87.270 | 258 | 39.49 | 11.05 |
| O | 1 | 1.594 | 44.032 | 58.402 | 88.975 | 310 | 44.66 | 12.99 |
| O | 1 | 1.585 | 42.996 | 58.465 | 89.212 | 319 | 44.80 | 13.26 |
| Si | 1 | 1.585 | 56.256 | 66.688 | 93.981 | 786 | 37.12 | 10.92 |
| Si | 1 | 1.594 | 56.160 | 66.642 | 93.958 | 785 | 37.06 | 10.91 |
| Si | 1 | 1.606 | 56.643 | 66.740 | 93.993 | 786 | 37.19 | 10.93 |
| Si | 1 | 1.602 | 57.188 | 67.213 | 94.313 | 803 | 37.82 | 11.14 |
| Si | 1 | 1.604 | 57.111 | 67.132 | 94.256 | 800 | 37.71 | 11.11 |
| Si | 1 | 1.605 | 57.007 | 67.167 | 94.291 | 802 | 37.76 | 11.13 |
| Ge | 1 | 1.733 | 29.027 | 48.591 | 82.981 | 651 | 5.16 | 1.42 |
| Ge | 1 | 1.721 | 28.967 | 48.736 | 83.076 | 664 | 5.23 | 1.45 |
| Sn | 1 | 2.024 | 11.891 | 40.615 | 78.509 | 182 | 0.59 | 0.15 |
| Sn | 1 | 2.042 | 11.888 | 40.669 | 78.538 | 188 | 0.61 | 0.16 |

### Limits

The motion is harmonic, so the peaks are symmetric. These values have no error bar of their own. With the force constants interpolated between the supercell's own wave vectors, ordering F3-24 has imaginary modes down to 0.22i THz, which are left out of any sum that meets them. At q = (−1/8, −1/8, −1/8) in the conventional cell's reciprocal axes, interpolation gives 0.22i THz, and a supercell that holds that wave vector gives 0.46 THz. So that mode is an artefact of the interpolation. No separate long-range electric term is added to the phonons, so the splitting of longitudinal from transverse optical modes is missing at Γ and rough near it.

## Optical properties of Si3SnGeO9 in polymorph F3

Values are weighted means over 2 orderings of this polymorph, ordering F3-83 (P1) (68%) and ordering F3-24 (P1) (24%), which together stand for 91% of its weight at 300 K. Each one's share includes the orderings that it stands for, which have no DFT of their own.

### Ordering F3-83 (P1)

#### Set-up

The cell has 56 atoms, and these vectors in Å, which fix the axes x, y and z and all fractional coordinates: a₁ = (9.5835, 0.0001, 0.0106); a₂ = (4.7424, 8.5032, -0.0066); a₃ = (4.0251, 1.8936, 10.2991). The ground state is that of r²SCAN+rVV10 in VASP, at 600 eV on a 2×2×2 mesh, with 376 valence electrons.

```
       N       E                     dE             d eps       ncg     rms          rms(c)
DAV:   1    -0.603391114234E+03   -0.60339E+03   -0.11143E+01  7384   0.280E+01    0.712E+00
DAV:   2    -0.603499747547E+03   -0.10863E+00   -0.13956E+00  7600   0.732E+00    0.625E+00
DAV:   3    -0.603507865119E+03   -0.81176E-02   -0.30320E-01  7680   0.409E+00    0.156E+00
DAV:   4    -0.603511184095E+03   -0.33190E-02   -0.51419E-02  7680   0.191E+00    0.698E-01
DAV:   5    -0.603510493536E+03    0.69056E-03   -0.93239E-03  7656   0.834E-01    0.477E-01
DAV:   6    -0.603510584575E+03   -0.91039E-04   -0.33789E-03  7608   0.430E-01    0.144E-01
DAV:   7    -0.603510532951E+03    0.51625E-04   -0.93310E-04  7440   0.194E-01    0.683E-02
DAV:   8    -0.603510513556E+03    0.19395E-04   -0.14736E-04  4248   0.115E-01    0.305E-02
DAV:   9    -0.603510538047E+03   -0.24491E-04   -0.57903E-05  3800   0.733E-02    0.141E-02
DAV:  10    -0.603510526252E+03    0.11795E-04   -0.23213E-05  3184   0.617E-02
   1 F= -.60351053E+03 E0= -.60351053E+03  d E =-.133398E-10
```

Its density was then held while many empty bands were found on other meshes. ε₂ is the sum of the squared dipoles of all the vertical transitions at each energy, integrated by tetrahedra, and ε₁ follows from it by the Kramers–Kronig relation. This treats electrons and holes as independent, so it has no excitons, no local fields and no transitions that need a phonon. These are the optical run's main settings.

```
ENCUT = 600
NBANDS = 426
ISMEAR = -5
SIGMA = 0.03
METAGGA = R2SCAN
LUSE_VDW = True
BPARAM = 11.95
CPARAM = 0.0093
ICHARG = 11
LOPTICS = True
OMEGAMAX = 120
NEDOS = 12001
CSHIFT = 1e-06
```

#### Convergence

On the 2×2×2 mesh VASP's real part begins with the static tensor:

```
  frequency dependent      REAL DIELECTRIC FUNCTION (independent particle, no local field effects) density-density
     E(ev)        X           Y           Z          XY          YZ          ZX
    0.000000    2.761144    2.709844    2.775896   -0.009113    0.028770    0.056443
```

On the 3×3×2 mesh VASP's real part begins with the static tensor:

```
  frequency dependent      REAL DIELECTRIC FUNCTION (independent particle, no local field effects) density-density
     E(ev)        X           Y           Z          XY          YZ          ZX
    0.000000    2.762195    2.711721    2.776999   -0.009658    0.028847    0.056110
```

| Mesh | Distinct points | Bands | Complete to (eV) | Least direct gap (eV) | ε₁(0) along x | Along y | Along z | Mean |
| --- | --- | --- | --- | --- | --- | --- | --- | --- |
| 2×2×2 | 8 | 432 | 24.65 | 3.574 | 2.761 | 2.710 | 2.776 | 2.749 |
| 3×3×2 | 10 | 432 | 24.62 | 3.574 | 2.762 | 2.712 | 2.777 | 2.750 |

A run is complete up to its top band's lowest level, measured from the valence top. VASP rounds the number of bands up to suit its processors, so two meshes can have unlike numbers. The finer mesh is the one used from here on. As a check, the static limit was also summed directly from the dipoles at the mesh's points, as ε = 1 + (8π e²/V) Σ w r²/ΔE, where r² is the squared dipole as a mean over x, y and z, with e² = 14.400 eV Å, V = 839.12 Å³ and w each point's weight with its spins. That gives 2.750, against 2.750 from VASP. Up to 22 eV, where both runs are complete, this sum is 2.656 on the coarser mesh and 2.655 on the finer. The table shows how this sum and the oscillator strengths build up with the transitions' energy.

| Up to (eV) | ε₁(0) so far | Electrons' worth of strength |
| --- | --- | --- |
| 4 | 1.000 | 0.00 |
| 5 | 1.101 | 1.40 |
| 6 | 1.270 | 4.53 |
| 7 | 1.392 | 7.68 |
| 8 | 1.534 | 12.53 |
| 9 | 1.653 | 17.76 |
| 10 | 1.758 | 23.52 |
| 11 | 1.886 | 32.17 |
| 12 | 2.022 | 43.08 |
| 14 | 2.234 | 64.72 |
| 16 | 2.390 | 86.02 |
| 18 | 2.511 | 107.23 |
| 20 | 2.601 | 126.83 |
| 22 | 2.655 | 141.30 |
| 24 | 2.689 | 152.21 |
| 26 | 2.714 | 161.69 |
| 28 | 2.729 | 168.11 |
| 30 | 2.735 | 170.94 |
| all | 2.750 | 183.86 |

A complete set of bands would give about the cell's 376 electrons, so 192 are missing, all in transitions above 24.62 eV. One electron's strength at the energy ΔE adds (4π e² ħ²/mV)/ΔE² = 1.64 eV²/ΔE² to the static permittivity. So the permittivity here is too low, by at most 192 × 1.64/24.62² = 0.52, and by less as far as those transitions lie higher.

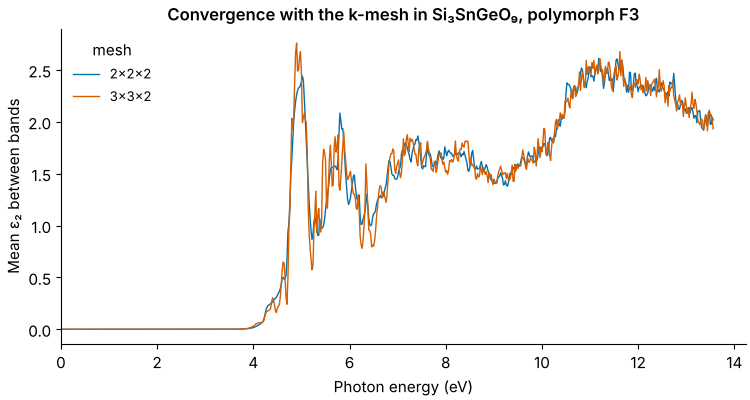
Ordering F3-83 (P1). The mean ε₂ of transitions between bands on each k-mesh, as calculated, with no shift and no further smoothing.

#### The gap

The band edges were sought on the finer mesh and in a further run at the held density, at Γ and at the band edges' own points. These are VASP's levels in eV round the gap, where the edges and the least direct gap lie.

```
 k-point     2 :       0.3333    0.3333    0.3333
  band No.  band energies     occupation
    187       1.4405      2.00000
    188       1.8704      2.00000
    189       5.8603      0.00000
    190       6.1104      0.00000
 k-point     1 :       0.0000    0.0000    0.5000
  band No.  band energies     occupation
    187       1.4836      2.00000
    188       1.8353      2.00000
    189       5.4090      0.00000
    190       6.0937      0.00000
```

So r²SCAN+rVV10 has the valence top at (0.333, 0.333, 0.333) and the conduction bottom at (0, 0, 0.5), and its gap is 5.4090 − 1.8704 = 3.539 eV. The least direct gap is 3.574 eV, at (0, 0, 0.5).

A semilocal functional tends to make gaps too narrow, so the levels were calculated again in the hybrid HSE06. A gap needs fewer k-points than a spectrum does. It was run at 500 eV on a 2×2×2 mesh, with the band edges' own points added at no weight where the mesh lacks them. r²SCAN was run first with the same settings and no rVV10, to give the starting orbitals and a gap to compare with.

```
 k-point     8 :       0.5000    0.5000    0.5000
  band No.  band energies     occupation
    187       1.4521      2.00000
    188       1.8985      2.00000
    189       6.0110      0.00000
    190       6.1828      0.00000
 k-point     5 :       0.0000    0.0000    0.5000
  band No.  band energies     occupation
    187       1.5024      2.00000
    188       1.8546      2.00000
    189       5.4833      0.00000
    190       6.1667      0.00000
```

Its gap is 5.4833 − 1.8985 = 3.585 eV, and its least direct gap among these few points 3.629 eV. The hybrid then took these settings and cycles.

```
ENCUT = 500
NBANDS = 208
GGA = PE
LHFCALC = True
HFSCREEN = 0.20787
PRECFOCK = Fast
```

```
       N       E                     dE             d eps       ncg     rms          rms(c)
DAV:   1    -0.503868986523E+03   -0.50387E+03   -0.65669E+00  7216   0.224E+01    0.520E+00
DAV:   2    -0.504032088481E+03   -0.16310E+00   -0.13903E+00  7976   0.644E+00    0.386E+00
DAV:   3    -0.504035487546E+03   -0.33991E-02   -0.96598E-02  8312   0.214E+00    0.320E+00
DAV:   4    -0.504035133516E+03    0.35403E-03   -0.22160E-02  7016   0.897E-01    0.249E+00
DAV:   5    -0.504035165572E+03   -0.32056E-04   -0.40838E-03  3744   0.488E-01    0.191E+00
DAV:   6    -0.504034963961E+03    0.20161E-03   -0.13147E-03  2800   0.575E-01    0.144E+00
DAV:   7    -0.504034900920E+03    0.63042E-04   -0.19935E-03  2720   0.428E-01
   1 F= -.50403490E+03 E0= -.50403490E+03  d E =-.476333E-20
```

These are its levels at every point that was run.

```
 k-point     1 :       0.0000    0.0000    0.0000
  band No.  band energies     occupation
    187       1.0797      2.00000
    188       1.4519      2.00000
    189       6.0907      0.00000
    190       6.4533      0.00000
 k-point     2 :       0.5000    0.0000    0.0000
  band No.  band energies     occupation
    187       1.2646      2.00000
    188       1.2772      2.00000
    189       6.2575      0.00000
    190       6.4526      0.00000
 k-point     3 :       0.0000    0.5000    0.0000
  band No.  band energies     occupation
    187       1.2456      2.00000
    188       1.2545      2.00000
    189       6.4945      0.00000
    190       6.5701      0.00000
 k-point     4 :       0.5000    0.5000    0.0000
  band No.  band energies     occupation
    187       1.0178      2.00000
    188       1.4976      2.00000
    189       6.4002      0.00000
    190       6.4011      0.00000
 k-point     5 :       0.0000    0.0000    0.5000
  band No.  band energies     occupation
    187       1.0901      2.00000
    188       1.4480      2.00000
    189       5.7836      0.00000
    190       6.4458      0.00000
 k-point     6 :       0.5000    0.0000    0.5000
  band No.  band energies     occupation
    187       1.2634      2.00000
    188       1.2777      2.00000
    189       6.3349      0.00000
    190       6.4894      0.00000
 k-point     7 :       0.0000    0.5000    0.5000
  band No.  band energies     occupation
    187       1.2466      2.00000
    188       1.2545      2.00000
    189       6.3682      0.00000
    190       6.5199      0.00000
 k-point     8 :       0.5000    0.5000    0.5000
  band No.  band energies     occupation
    187       1.0240      2.00000
    188       1.4985      2.00000
    189       6.3209      0.00000
    190       6.4905      0.00000
 k-point     9 :       0.3333    0.3333    0.3333
  band No.  band energies     occupation
    187       1.0386      2.00000
    188       1.4871      2.00000
    189       6.2285      0.00000
    190       6.4819      0.00000
 k-point    10 :       0.0000    0.0000    0.3333
  band No.  band energies     occupation
    187       1.0875      2.00000
    188       1.4490      2.00000
    189       5.8411      0.00000
    190       6.4517      0.00000
```

The valence top lies at (0.5, 0.5, 0.5) and the conduction bottom at (0, 0, 0.5), so the gap is 5.7836 − 1.4985 = 4.285 eV. Among these points the least direct gap is 4.336 eV, at (0, 0, 0.5). At the same settings the hybrid thus changes the gap by +0.700 eV. Those settings, with no rVV10, a lower cutoff and fewer points, take the gap from r²SCAN+rVV10's 3.539 to 3.585 eV, which no error bar here covers. Against the gap of the spectrum's own bands, HSE06's lies 4.2851 − 3.5386 = 0.7465 eV higher. Moving all their empty levels up by that puts their least direct gap at 3.574 + 0.747 = 4.32 eV.

For an error bar both were run again on a 1×1×1 mesh. First r²SCAN, then HSE06:

```
 k-point     2 :       0.3333    0.3333    0.3333
  band No.  band energies     occupation
    187       1.4620      2.00000
    188       1.8892      2.00000
    189       5.9263      0.00000
    190       6.1758      0.00000
 k-point     3 :       0.0000    0.0000    0.3333
  band No.  band energies     occupation
    187       1.5000      2.00000
    188       1.8560      2.00000
    189       5.5418      0.00000
    190       6.1732      0.00000
```

```
 k-point     2 :       0.3333    0.3333    0.3333
  band No.  band energies     occupation
    187       1.0414      2.00000
    188       1.4826      2.00000
    189       6.2294      0.00000
    190       6.4836      0.00000
 k-point     3 :       0.0000    0.0000    0.3333
  band No.  band energies     occupation
    187       1.0702      2.00000
    188       1.4276      2.00000
    189       5.8439      0.00000
    190       6.4584      0.00000
```

Here the gaps are 5.5418 − 1.8892 = 3.653 eV and 5.8439 − 1.4826 = 4.361 eV, so the hybrid's change is +0.709 eV. HSE06's gaps on the two meshes differ by |4.2851 − 4.3613| = 0.0762 eV.

Heavy atoms' orbitals make up part of the band edges, so r²SCAN was also run with spinors and spin–orbit coupling, self-consistently on a 2×2×1 mesh with the band edges' own points added. These are the edges without the coupling, and then with it, where each level holds one electron.

```
 k-point     4 :       0.5000    0.5000    0.0000
  band No.  band energies     occupation
    187       1.4473      2.00000
    188       1.8983      2.00000
    189       6.0617      0.00000
    190       6.1317      0.00000
 k-point     6 :       0.0000    0.0000    0.3333
  band No.  band energies     occupation
    187       1.5002      2.00000
    188       1.8564      2.00000
    189       5.5405      0.00000
    190       6.1731      0.00000
```

```
 k-point     4 :       0.5000    0.5000    0.0000
  band No.  band energies     occupation
    373       1.4455      1.00000
    374       1.4455      1.00000
    375       1.8961      1.00000
    376       1.8962      1.00000
    377       6.0421      0.00000
    378       6.0421      0.00000
    379       6.1031      0.00000
    380       6.1031      0.00000
 k-point     6 :       0.0000    0.0000    0.3333
  band No.  band energies     occupation
    373       1.4984      1.00000
    374       1.4986      1.00000
    375       1.8542      1.00000
    376       1.8544      1.00000
    377       5.5287      0.00000
    378       5.5299      0.00000
    379       6.1469      0.00000
    380       6.1478      0.00000
```

The gap goes from 5.5405 − 1.8983 = 3.642 eV to 5.5287 − 1.8962 = 3.632 eV, a change of -0.010 eV. Added to HSE06's gap, that gives 4.28 eV. The spectrum below leaves the coupling out.

#### Which transitions are allowed

A transition's oscillator strength along an axis is f = ΔE |r|² / (ħ²/2m), with r the dipole between its two states, read from VASP's file WAVEDER. It is added up over degenerate levels, for one spin. ħ²/2m is 3.810 eV Å². Here and below, physical constants are CODATA's. V1 is the highest filled band and C1 the lowest empty one. Here a transition counts as allowed if f reaches 0.05 along some axis, as forbidden if it stays under 0.001, and as weak in between. These are the lowest at the points of the further run, among those from at most the 11 highest filled bands to at most the 7 lowest empty ones, with r²SCAN+rVV10's own energies.

At (0, 0, 0.5):

| ΔE (eV) | From | To | r² along x, y, z (Å²) | f along x | f along y | f along z | Kind |
| --- | --- | --- | --- | --- | --- | --- | --- |
| 3.574 | V1 (O p 56%, Sn s 24% and Sn p 17%) | C1 (Sn p 37%, O s 27%, O p 15% and Ge s 13%) | 0.0025, 0.0186, 0.0009 | 0.0024 | 0.0174 | 0.0009 | weak |
| 3.925 | V2 (O p 51%, Sn s 27% and Sn p 18%) | C1 (Sn p 37%, O s 27%, O p 15% and Ge s 13%) | 0.0003, 0.0007, 0.0001 | 0.0003 | 0.0007 | 0.0001 | forbidden |
| 4.083 | V3 (O p 53%, Sn s 26% and Sn p 15%) | C1 (Sn p 37%, O s 27%, O p 15% and Ge s 13%) | 0.0010, 0.0075, 0.0003 | 0.0010 | 0.0081 | 0.0003 | weak |
| 4.258 | V1 (O p 56%, Sn s 24% and Sn p 17%) | C2 (Sn p 56%, O p 20% and O s 12%) | 0.0093, 0.0146, 0.0001 | 0.0104 | 0.0163 | 0.0001 | weak |
| 4.437 | V1 (O p 56%, Sn s 24% and Sn p 17%) | C3 (Sn p 39%, O p 27% and O s 13%) | 0.0036, 0.0257, 0.0002 | 0.0042 | 0.0300 | 0.0002 | weak |
| 4.610 | V2 (O p 51%, Sn s 27% and Sn p 18%) | C2 (Sn p 56%, O p 20% and O s 12%) | 0.0129, 0.0002, 0.0010 | 0.0156 | 0.0003 | 0.0012 | weak |
| 4.660 | V4 (O p 60%, Sn s 21% and Sn p 10%) | C1 (Sn p 37%, O s 27%, O p 15% and Ge s 13%) | 0.0066, 0.0020, 0.8527 | 0.0080 | 0.0025 | 1.0430 | allowed |
| 4.768 | V3 (O p 53%, Sn s 26% and Sn p 15%) | C2 (Sn p 56%, O p 20% and O s 12%) | 0.3820, 0.3264, 0.0575 | 0.4781 | 0.4084 | 0.0720 | allowed |
| 4.788 | V2 (O p 51%, Sn s 27% and Sn p 18%) | C3 (Sn p 39%, O p 27% and O s 13%) | 0.5842, 0.1178, 0.1028 | 0.7342 | 0.1481 | 0.1292 | allowed |
| 4.866 | V1 (O p 56%, Sn s 24% and Sn p 17%) | C4 (Sn p 30%, O p 26%, Ge s 20% and O s 14%) | 0.0240, 0.3429, 0.0022 | 0.0307 | 0.4379 | 0.0029 | allowed |
| 4.947 | V3 (O p 53%, Sn s 26% and Sn p 15%) | C3 (Sn p 39%, O p 27% and O s 13%) | 0.0173, 0.0006, 0.0000 | 0.0224 | 0.0008 | 0.0000 | weak |
| 5.045 | V5 (O p 96%) | C1 (Sn p 37%, O s 27%, O p 15% and Ge s 13%) | 0.0001, 0.0001, 0.0126 | 0.0001 | 0.0002 | 0.0167 | weak |

At (0.333, 0.333, 0.333):

| ΔE (eV) | From | To | r² along x, y, z (Å²) | f along x | f along y | f along z | Kind |
| --- | --- | --- | --- | --- | --- | --- | --- |
| 3.990 | V1 (O p 55%, Sn s 25% and Sn p 17%) | C1 (Sn p 43%, O p 20%, O s 18% and Ge s 12%) | 0.0025, 0.0084, 0.0006 | 0.0026 | 0.0089 | 0.0006 | weak |
| 4.240 | V1 (O p 55%, Sn s 25% and Sn p 17%) | C2 (Sn p 47%, O p 21%, O s 14% and Ge s 11%) | 0.0220, 0.0048, 0.0004 | 0.0244 | 0.0053 | 0.0004 | weak |
| 4.420 | V2 (O p 54%, Sn s 24% and Sn p 17%) | C1 (Sn p 43%, O p 20%, O s 18% and Ge s 12%) | 0.0072, 0.0002, 0.0168 | 0.0084 | 0.0002 | 0.0195 | weak |
| 4.452 | V1 (O p 55%, Sn s 25% and Sn p 17%) | C3 (Sn p 45%, O p 22% and O s 14%) | 0.0648, 0.0244, 0.0006 | 0.0757 | 0.0286 | 0.0007 | allowed |
| 4.534 | V3 (O p 55%, Sn s 25% and Sn p 15%) | C1 (Sn p 43%, O p 20%, O s 18% and Ge s 12%) | 0.0234, 0.0463, 0.0060 | 0.0278 | 0.0551 | 0.0072 | allowed |
| 4.670 | V2 (O p 54%, Sn s 24% and Sn p 17%) | C2 (Sn p 47%, O p 21%, O s 14% and Ge s 11%) | 0.0625, 0.0002, 0.0449 | 0.0766 | 0.0003 | 0.0551 | allowed |
| 4.731 | V1 (O p 55%, Sn s 25% and Sn p 17%) | C4 (Sn p 39%, O p 24%, O s 14% and Ge s 13%) | 0.0557, 0.0182, 0.0002 | 0.0692 | 0.0226 | 0.0003 | allowed |
| 4.784 | V3 (O p 55%, Sn s 25% and Sn p 15%) | C2 (Sn p 47%, O p 21%, O s 14% and Ge s 11%) | 0.1114, 0.1921, 0.0663 | 0.1399 | 0.2412 | 0.0833 | allowed |
| 4.882 | V2 (O p 54%, Sn s 24% and Sn p 17%) | C3 (Sn p 45%, O p 22% and O s 14%) | 0.0659, 0.0204, 0.0640 | 0.0845 | 0.0261 | 0.0820 | allowed |
| 4.925 | V1 (O p 55%, Sn s 25% and Sn p 17%) | C5 (Sn p 46%, O p 25% and O s 11%) | 0.3981, 0.0639, 0.0094 | 0.5146 | 0.0826 | 0.0121 | allowed |
| 4.995 | V3 (O p 55%, Sn s 25% and Sn p 15%) | C3 (Sn p 45%, O p 22% and O s 14%) | 0.1138, 0.1037, 0.0361 | 0.1491 | 0.1360 | 0.0474 | allowed |
| 5.080 | V1 (O p 55%, Sn s 25% and Sn p 17%) | C6 (Sn p 31%, O p 29%, O s 15% and Ge s 13%) | 0.0558, 0.0185, 0.0100 | 0.0744 | 0.0247 | 0.0134 | allowed |

At (0, 0, 0.333):

| ΔE (eV) | From | To | r² along x, y, z (Å²) | f along x | f along y | f along z | Kind |
| --- | --- | --- | --- | --- | --- | --- | --- |
| 3.631 | V1 (O p 56%, Sn s 24% and Sn p 17%) | C1 (Sn p 38%, O s 26%, O p 16% and Ge s 13%) | 0.0024, 0.0187, 0.0008 | 0.0023 | 0.0178 | 0.0007 | weak |
| 3.987 | V2 (O p 51%, Sn s 27% and Sn p 18%) | C1 (Sn p 38%, O s 26%, O p 16% and Ge s 13%) | 0.0005, 0.0006, 0.0017 | 0.0005 | 0.0007 | 0.0018 | weak |
| 4.141 | V3 (O p 53%, Sn s 26% and Sn p 15%) | C1 (Sn p 38%, O s 26%, O p 16% and Ge s 13%) | 0.0012, 0.0090, 0.0004 | 0.0014 | 0.0097 | 0.0004 | weak |
| 4.263 | V1 (O p 56%, Sn s 24% and Sn p 17%) | C2 (Sn p 56%, O p 20% and O s 12%) | 0.0087, 0.0122, 0.0003 | 0.0098 | 0.0136 | 0.0003 | weak |
| 4.427 | V1 (O p 56%, Sn s 24% and Sn p 17%) | C3 (Sn p 37%, O p 27% and O s 14%) | 0.0043, 0.0286, 0.0002 | 0.0050 | 0.0332 | 0.0002 | weak |
| 4.619 | V2 (O p 51%, Sn s 27% and Sn p 18%) | C2 (Sn p 56%, O p 20% and O s 12%) | 0.0187, 0.0001, 0.0022 | 0.0227 | 0.0001 | 0.0027 | weak |
| 4.744 | V4 (O p 59%, Sn s 21% and Sn p 10%) | C1 (Sn p 38%, O s 26%, O p 16% and Ge s 13%) | 0.0064, 0.0021, 0.7315 | 0.0080 | 0.0026 | 0.9108 | allowed |
| 4.773 | V3 (O p 53%, Sn s 26% and Sn p 15%) | C2 (Sn p 56%, O p 20% and O s 12%) | 0.3705, 0.3261, 0.0605 | 0.4642 | 0.4086 | 0.0758 | allowed |
| 4.782 | V2 (O p 51%, Sn s 27% and Sn p 18%) | C3 (Sn p 37%, O p 27% and O s 14%) | 0.5296, 0.1027, 0.0999 | 0.6648 | 0.1290 | 0.1253 | allowed |
| 4.828 | V1 (O p 56%, Sn s 24% and Sn p 17%) | C4 (Sn p 31%, O p 26%, Ge s 18% and O s 15%) | 0.0170, 0.2307, 0.0013 | 0.0215 | 0.2923 | 0.0016 | allowed |
| 4.936 | V3 (O p 53%, Sn s 26% and Sn p 15%) | C3 (Sn p 37%, O p 27% and O s 14%) | 0.0247, 0.0000, 0.0007 | 0.0320 | 0.0000 | 0.0009 | weak |
| 5.103 | V5 (O p 96%) | C1 (Sn p 38%, O s 26%, O p 16% and Ge s 13%) | 0.0016, 0.0002, 0.0113 | 0.0022 | 0.0002 | 0.0151 | weak |

At Γ:

| ΔE (eV) | From | To | r² along x, y, z (Å²) | f along x | f along y | f along z | Kind |
| --- | --- | --- | --- | --- | --- | --- | --- |
| 3.894 | V1 (O p 56%, Sn s 24% and Sn p 17%) | C1 (Sn p 47%, O s 18%, O p 18% and Ge s 10%) | 0.0022, 0.0207, 0.0003 | 0.0022 | 0.0212 | 0.0003 | weak |
| 4.232 | V1 (O p 56%, Sn s 24% and Sn p 17%) | C2 (Sn p 36%, O p 25%, O s 17% and Ge s 14%) | 0.0009, 0.0005, 0.0003 | 0.0010 | 0.0005 | 0.0003 | weak |
| 4.261 | V2 (O p 51%, Sn s 27% and Sn p 18%) | C1 (Sn p 47%, O s 18%, O p 18% and Ge s 10%) | 0.0002, 0.0000, 0.0007 | 0.0002 | 0.0000 | 0.0008 | forbidden |
| 4.337 | V1 (O p 56%, Sn s 24% and Sn p 17%) | C3 (Sn p 41%, O p 24% and O s 16%) | 0.0129, 0.0428, 0.0002 | 0.0147 | 0.0488 | 0.0002 | weak |
| 4.404 | V3 (O p 53%, Sn s 26% and Sn p 15%) | C1 (Sn p 47%, O s 18%, O p 18% and Ge s 10%) | 0.0034, 0.0173, 0.0006 | 0.0040 | 0.0199 | 0.0006 | weak |
| 4.599 | V2 (O p 51%, Sn s 27% and Sn p 18%) | C2 (Sn p 36%, O p 25%, O s 17% and Ge s 14%) | 0.1249, 0.0045, 0.0466 | 0.1508 | 0.0054 | 0.0562 | allowed |
| 4.664 | V1 (O p 56%, Sn s 24% and Sn p 17%) | C4 (Sn p 38%, O p 25% and O s 16%) | 0.0027, 0.0286, 0.0000 | 0.0034 | 0.0350 | 0.0000 | weak |
| 4.704 | V2 (O p 51%, Sn s 27% and Sn p 18%) | C3 (Sn p 41%, O p 24% and O s 16%) | 0.1008, 0.0212, 0.0409 | 0.1244 | 0.0261 | 0.0505 | allowed |
| 4.742 | V3 (O p 53%, Sn s 26% and Sn p 15%) | C2 (Sn p 36%, O p 25%, O s 17% and Ge s 14%) | 0.1468, 0.1987, 0.0332 | 0.1827 | 0.2473 | 0.0413 | allowed |
| 4.847 | V3 (O p 53%, Sn s 26% and Sn p 15%) | C3 (Sn p 41%, O p 24% and O s 16%) | 0.2342, 0.1180, 0.0408 | 0.2979 | 0.1502 | 0.0518 | allowed |
| 5.031 | V2 (O p 51%, Sn s 27% and Sn p 18%) | C4 (Sn p 38%, O p 25% and O s 16%) | 0.5038, 0.1377, 0.0045 | 0.6652 | 0.1818 | 0.0060 | allowed |
| 5.065 | V1 (O p 56%, Sn s 24% and Sn p 17%) | C5 (O p 26%, Sn p 25%, Ge s 20% and O s 18%) | 0.0270, 0.4845, 0.0187 | 0.0359 | 0.6441 | 0.0249 | allowed |

The lowest transition, at (0, 0, 0.5), goes from O p 56%, Sn s 24% and Sn p 17% to Sn p 37%, O s 27%, O p 15% and Ge s 13%. It is weak, with f = 0.017 along y. The lowest allowed one at the points listed lies 0.878 eV higher, at (0.333, 0.333, 0.333).

#### The spectrum

These are rows of VASP's imaginary part, every 0.1 eV and then every 0.5, on the 3×3×2 mesh, from just under the gap, before any shift.

```
  frequency dependent IMAGINARY DIELECTRIC FUNCTION (independent particle, no local field effects) density-density
     E(ev)      X         Y         Z        XY        YZ        ZX
    3.300000    0.000000    0.000000    0.000000    0.000000    0.000000    0.000000
    3.400000    0.000000    0.000000    0.000000    0.000000    0.000000    0.000000
    3.500000    0.000000    0.000000    0.000000    0.000000    0.000000    0.000000
    3.600000    0.000017    0.000128    0.000008   -0.000033   -0.000024    0.000009
    3.700000    0.000391    0.002968    0.000195   -0.000774   -0.000564    0.000206
    3.800000    0.001257    0.009538    0.000626   -0.002488   -0.001812    0.000663
    3.900000    0.003688    0.022321    0.001487   -0.006117   -0.004217    0.001638
    4.000000    0.026915    0.054689    0.005954   -0.026293   -0.011311    0.007622
    4.100000    0.071087    0.092665    0.017780   -0.063907   -0.019236    0.019024
    4.200000    0.083230    0.094134    0.038536   -0.073674   -0.019202    0.026197
    4.300000    0.236489    0.180206    0.110839   -0.094031   -0.029409    0.057076
    4.400000    0.398675    0.327583    0.205842   -0.175369   -0.079724    0.125181
    4.500000    0.303266    0.257429    0.054864   -0.168886    0.053374   -0.030521
    4.600000    0.824113    0.548473    0.342494   -0.275464    0.155133    0.129061
    4.700000    0.176243    0.307247    0.223517   -0.212653    0.157462   -0.131422
    4.800000    2.868239    1.934198    1.373674   -0.283190    0.967378    0.395988
    4.900000    4.754452    1.605757    2.121160   -1.146351    0.584682    0.256918
    5.000000    2.773480    1.507871    3.099556   -0.767856    0.693771   -0.657696
    5.100000    2.023096    0.736319    3.252347    0.265135    0.051086   -0.176987
    5.200000    0.693167    0.455673    0.862907    0.028791   -0.214515    0.020669
    5.300000    0.650269    0.497375    3.362717   -0.026231    0.318537   -0.021896
    5.400000    0.735628    1.006899    1.079014    0.108533   -0.296840    0.374920
    5.500000    2.315569    1.039977    1.693388    0.045984   -0.365034    0.947318
    5.600000    2.376257    1.838570    1.186585    1.148796    0.212003    0.821372
    5.700000    1.738464    1.708294    2.158053    0.491813    0.212806    0.469183
    5.800000    1.341057    0.887802    1.768073   -0.071374    0.020816    0.400177
    5.900000    1.522877    0.937876    2.535859   -0.016343    0.134626    0.349644
    6.000000    1.109198    0.779565    2.553595    0.033182    0.273364    0.024445
    6.100000    1.158318    0.784377    1.895677   -0.063577    0.356789   -0.153402
    6.200000    1.357388    0.819889    1.147453   -0.291518    0.096029   -0.164164
    6.300000    0.928907    1.099131    0.964487   -0.266151   -0.114297   -0.055814
    6.400000    1.085925    1.035723    0.715013   -0.173839   -0.061259    0.076228
    6.500000    1.066717    0.624785    0.712468    0.035992    0.090492    0.095241
    6.600000    1.345454    1.422033    1.067807   -0.168753    0.107904    0.189492
    6.700000    1.677445    1.191748    1.150639    0.000478    0.145722    0.253860
    6.800000    1.535266    1.604545    1.091231   -0.191397    0.060178    0.024758
    6.900000    1.713699    2.319347    1.164296   -0.175177   -0.177598    0.137005
    7.000000    1.759036    1.693412    1.335786    0.012103   -0.011950    0.257870
    7.100000    1.574331    1.738327    1.317006    0.142262    0.155089    0.196275
    7.200000    1.578229    2.316166    1.733813    0.036102   -0.069989    0.176982
    7.300000    1.471491    2.134230    1.927705    0.115445   -0.142480    0.074082
    7.400000    1.308959    2.008851    1.503285   -0.064244   -0.306673    0.017326
    7.500000    1.136860    1.890898    1.717162   -0.029907   -0.282587    0.025528
    7.600000    1.388180    1.924809    1.853522    0.019524   -0.105568   -0.028899
    7.700000    1.274633    1.819924    1.506488    0.020407   -0.190342    0.092436
    7.800000    1.224775    1.900520    1.379215    0.182177   -0.218222   -0.029127
    7.900000    1.498571    1.805942    1.786586   -0.108625   -0.104666    0.006866
    8.000000    1.305969    1.520660    1.721696    0.018786   -0.053655    0.078525
    8.100000    1.315649    1.819036    1.672829   -0.103277   -0.149363    0.020714
    8.200000    1.759698    2.214972    1.847852   -0.038050   -0.189396    0.149580
    8.300000    1.542963    1.752362    1.915545    0.044301    0.081937   -0.103159
    8.400000    1.523209    1.974807    1.996718    0.070880    0.074825   -0.070603
    8.500000    1.263776    1.703906    1.669455    0.106647    0.035682   -0.119560
    8.600000    1.386863    1.669300    1.611998    0.187858    0.064773   -0.027667
    8.700000    1.278938    1.520804    1.626132    0.014131    0.014763    0.132146
    8.800000    1.316872    1.536112    1.721672    0.116782    0.070598    0.089157
    8.900000    1.286870    1.577250    1.764363    0.046423    0.011071    0.062744
    9.000000    1.241510    1.503015    1.651268    0.186860    0.062841    0.108032
    9.100000    1.271122    1.561216    1.711582    0.082063    0.027269    0.083456
    9.200000    1.275225    1.519335    1.766849    0.173499    0.105382    0.133744
    9.300000    1.221098    1.477225    1.560840    0.201625    0.002967   -0.021027
    9.400000    1.180618    1.389477    1.652706    0.120789    0.029103    0.083031
    9.500000    1.268591    1.455440    1.882808    0.205349    0.069632    0.077498
    9.600000    1.430136    1.684237    2.022706    0.159980    0.017123    0.103665
    9.700000    1.635406    1.403282    2.048226    0.175765    0.117469    0.109201
    9.800000    1.687920    1.639533    1.633965    0.127935   -0.047695    0.075448
    9.900000    1.596842    1.719042    1.692626    0.144855   -0.067363   -0.084478
   10.000000    1.721381    1.576208    1.703453    0.326425   -0.158179   -0.113335
   10.100000    1.701891    1.733219    1.577307    0.201819   -0.070103   -0.073267
   10.200000    1.768215    1.749992    1.741387   -0.045833   -0.120720   -0.019839
   10.300000    2.196853    1.929123    2.038422   -0.001087    0.075316   -0.064694
   10.400000    2.066766    2.012503    2.031913    0.087546   -0.042635   -0.119710
   10.500000    2.283153    2.207723    2.094216    0.076180   -0.022269   -0.071658
   10.600000    2.491637    2.117722    2.071022    0.148863   -0.115511   -0.038303
   10.700000    2.412983    2.044510    2.126759    0.230140   -0.017614   -0.025430
   10.800000    2.527162    2.110881    2.189840    0.053225    0.049679   -0.116025
   10.900000    2.713365    2.287983    1.888499    0.258694    0.043208   -0.017402
   11.000000    2.633628    2.525661    2.274695    0.185553    0.037639   -0.078741
   11.100000    2.490006    2.456490    2.391102    0.049519    0.058142    0.047298
   11.200000    2.706914    2.564062    2.379918    0.030737   -0.032639   -0.063855
   11.300000    2.472590    2.621950    2.265270    0.098471    0.210939    0.038492
   11.400000    2.505607    2.772556    2.252808    0.057575    0.063373    0.086822
   11.500000    2.400662    2.739537    2.345383   -0.097645    0.039575   -0.009156
   11.600000    2.440369    2.583852    2.222449   -0.095369   -0.009850    0.132436
   11.700000    2.276987    2.467903    2.140144   -0.001939    0.025734    0.122079
   11.800000    2.121825    2.509621    2.355212   -0.019970   -0.023474    0.016297
   11.900000    2.325914    2.583057    2.446044   -0.079089   -0.002636    0.008062
   12.000000    2.345923    2.380669    2.304086   -0.068057   -0.046253    0.064559
   12.100000    2.069665    2.420776    2.239802    0.103732    0.065557   -0.021668
   12.200000    2.250862    2.587709    2.395346   -0.075953    0.001362   -0.106569
   12.300000    2.199915    2.656261    2.348877    0.021501   -0.110891    0.055752
   12.400000    2.283319    2.484324    2.326018   -0.038009   -0.028370    0.040352
   12.500000    2.103135    2.547352    2.365820    0.015574   -0.030822   -0.015805
   12.600000    2.171704    2.327084    2.230688   -0.065821    0.023679   -0.088708
   12.700000    2.241433    2.507056    2.229254   -0.158506   -0.011275    0.029157
   12.800000    2.099945    2.225198    1.963078   -0.094729    0.133891   -0.046880
   12.900000    2.232353    2.384688    1.911680   -0.092495    0.039877   -0.024571
   13.000000    2.118480    2.181220    2.081318    0.034151    0.150030    0.053113
   13.100000    1.976586    2.159422    2.081119   -0.045635    0.150378    0.057561
   13.200000    2.230609    2.161536    2.073132   -0.219426    0.066515    0.063161
   13.300000    2.087347    1.980659    1.968895   -0.142630    0.026085   -0.016858
   13.400000    2.173914    2.134708    1.882908    0.016378    0.173083   -0.079534
   13.500000    2.099403    1.994176    2.167384   -0.021654    0.113320   -0.014691
   14.000000    2.059294    1.920772    1.765904   -0.079669    0.052143    0.101938
   14.500000    2.082256    1.977074    2.017164    0.092169    0.081147    0.119713
   15.000000    2.110761    1.941476    1.977727    0.104892    0.051483    0.047419
   15.500000    1.953647    1.665435    1.702115    0.067998   -0.017912   -0.033513
   16.000000    1.578462    1.502426    1.539251    0.073399   -0.029728    0.063766
   16.500000    1.476387    1.535423    1.716954    0.057178    0.104535    0.111508
   17.000000    1.755821    1.486994    1.772125   -0.002418    0.041990    0.139650
   17.500000    1.644448    1.503149    1.672975   -0.085007   -0.057781    0.067843
   18.000000    1.586228    1.511128    1.601440   -0.068745    0.028095   -0.026895
   18.500000    1.366907    1.467138    1.407016   -0.056689   -0.004695   -0.061666
   19.000000    1.406334    1.435425    1.506994    0.012538   -0.046276   -0.044753
   19.500000    1.156900    1.237063    1.159052   -0.060207   -0.079360   -0.016878
   20.000000    1.080039    1.104310    0.968788   -0.034741   -0.004305   -0.028832
   20.500000    0.913938    0.965614    0.878710   -0.014180   -0.036323   -0.033603
   21.000000    0.876963    0.939558    0.864560   -0.034436   -0.036984   -0.030996
   21.500000    0.785304    0.790622    0.809602    0.014882    0.002184   -0.058334
   22.000000    0.778176    0.702818    0.730258   -0.006376    0.013224   -0.045882
   22.500000    0.694500    0.665910    0.691791   -0.016915   -0.031616   -0.044830
   23.000000    0.639463    0.630620    0.610951   -0.005307   -0.042678   -0.014231
   23.500000    0.594377    0.560981    0.555065   -0.020872   -0.015307   -0.034700
   24.000000    0.538604    0.563735    0.547838    0.009008   -0.024614   -0.022109
```

Every transition under 30 eV was moved up by the 0.747 eV that brings the gap to HSE06's, with its dipole kept, and ε₁ was found again. That takes the mean static permittivity from 2.75 to 2.63, with principal values from 2.57 to 2.69.

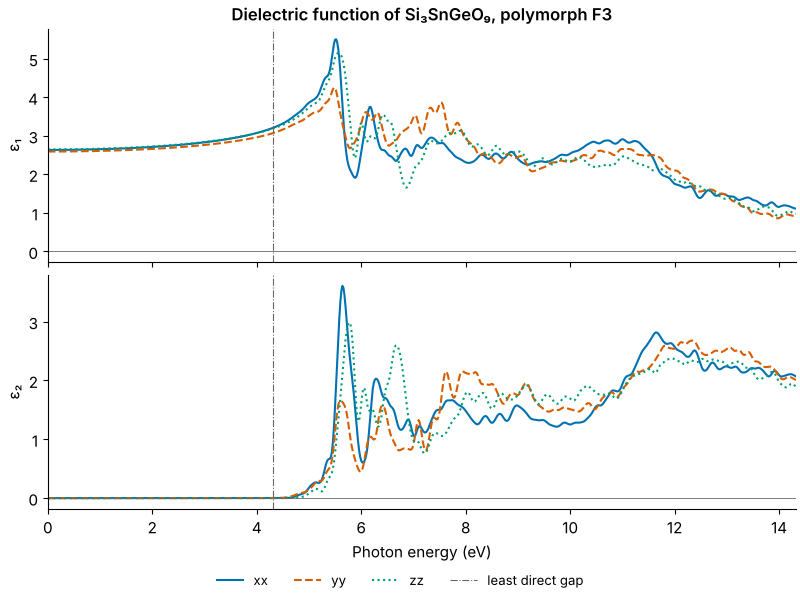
Ordering F3-83 (P1). The real (top) and imaginary (bottom) diagonal parts of the dielectric tensor from independent transitions in r²SCAN+rVV10, moved up by 0.75 eV to HSE06's gap, smoothed by 0.05 eV.

The table gives the tensor that results, in the axes above, each value as a mean over 0.02 eV. The complex index is n + ik = √ε, the absorption coefficient is α = 4πk/λ, and the reflectance face on is |(√ε − 1)/(√ε + 1)|². In the table n, k and α are those of the mean of the tensor's diagonal, and R is the mean over its three principal polarisations.

| Energy (eV) | ε₁ xx | ε₁ yy | ε₁ zz | ε₁ xy | ε₁ xz | ε₁ yz | ε₂ xx | ε₂ yy | ε₂ zz | ε₂ xy | ε₂ xz | ε₂ yz | n | k | α (1/µm) | R (%) |
| --- | --- | --- | --- | --- | --- | --- | --- | --- | --- | --- | --- | --- | --- | --- | --- | --- |
| 0.0 | 2.63 | 2.59 | 2.65 | -0.01 | 0.05 | 0.03 | 0.00 | 0.00 | 0.00 | 0.00 | 0.00 | 0.00 | 1.620 | 0.000 | 0.00 | 5.6 |
| 0.5 | 2.64 | 2.60 | 2.65 | -0.01 | 0.05 | 0.03 | 0.00 | 0.00 | 0.00 | 0.00 | 0.00 | 0.00 | 1.622 | 0.000 | 0.00 | 5.6 |
| 1.0 | 2.65 | 2.61 | 2.67 | -0.01 | 0.05 | 0.03 | 0.00 | 0.00 | 0.00 | 0.00 | 0.00 | 0.00 | 1.626 | 0.000 | 0.00 | 5.7 |
| 1.5 | 2.68 | 2.63 | 2.69 | -0.01 | 0.05 | 0.03 | 0.00 | 0.00 | 0.00 | 0.00 | 0.00 | 0.00 | 1.633 | 0.000 | 0.00 | 5.8 |
| 2.0 | 2.71 | 2.66 | 2.73 | -0.01 | 0.05 | 0.03 | 0.00 | 0.00 | 0.00 | 0.00 | 0.00 | 0.00 | 1.643 | 0.000 | 0.00 | 5.9 |
| 2.5 | 2.76 | 2.70 | 2.77 | -0.01 | 0.06 | 0.03 | 0.00 | 0.00 | 0.00 | 0.00 | 0.00 | 0.00 | 1.657 | 0.000 | 0.00 | 6.1 |
| 3.0 | 2.83 | 2.76 | 2.84 | -0.02 | 0.06 | 0.03 | 0.00 | 0.00 | 0.00 | 0.00 | 0.00 | 0.00 | 1.677 | 0.000 | 0.00 | 6.4 |
| 3.4 | 2.91 | 2.83 | 2.91 | -0.02 | 0.07 | 0.04 | 0.00 | 0.00 | 0.00 | 0.00 | 0.00 | 0.00 | 1.698 | 0.000 | 0.00 | 6.7 |
| 3.5 | 2.93 | 2.84 | 2.94 | -0.02 | 0.07 | 0.04 | 0.00 | 0.00 | 0.00 | 0.00 | 0.00 | 0.00 | 1.704 | 0.000 | 0.00 | 6.8 |
| 3.6 | 2.95 | 2.86 | 2.96 | -0.03 | 0.07 | 0.04 | 0.00 | 0.00 | 0.00 | 0.00 | 0.00 | 0.00 | 1.710 | 0.000 | 0.00 | 6.9 |
| 3.7 | 2.98 | 2.89 | 2.98 | -0.03 | 0.07 | 0.04 | 0.00 | 0.00 | 0.00 | 0.00 | 0.00 | 0.00 | 1.717 | 0.000 | 0.00 | 7.0 |
| 3.8 | 3.01 | 2.91 | 3.01 | -0.03 | 0.08 | 0.04 | 0.00 | 0.00 | 0.00 | 0.00 | 0.00 | 0.00 | 1.725 | 0.000 | 0.00 | 7.1 |
| 3.9 | 3.04 | 2.93 | 3.04 | -0.03 | 0.08 | 0.05 | 0.00 | 0.00 | 0.00 | 0.00 | 0.00 | 0.00 | 1.733 | 0.000 | 0.00 | 7.2 |
| 4.0 | 3.07 | 2.96 | 3.07 | -0.04 | 0.08 | 0.05 | 0.00 | 0.00 | 0.00 | 0.00 | 0.00 | 0.00 | 1.742 | 0.000 | 0.00 | 7.3 |
| 4.1 | 3.11 | 2.99 | 3.10 | -0.04 | 0.08 | 0.05 | 0.00 | 0.00 | 0.00 | 0.00 | 0.00 | 0.00 | 1.752 | 0.000 | 0.00 | 7.5 |
| 4.2 | 3.15 | 3.03 | 3.14 | -0.05 | 0.09 | 0.05 | 0.00 | 0.00 | 0.00 | 0.00 | 0.00 | 0.00 | 1.763 | 0.000 | 0.00 | 7.6 |
| 4.3 | 3.20 | 3.06 | 3.18 | -0.05 | 0.09 | 0.06 | 0.00 | 0.00 | 0.00 | 0.00 | 0.00 | 0.00 | 1.775 | 0.000 | 0.00 | 7.8 |
| 4.4 | 3.26 | 3.11 | 3.23 | -0.06 | 0.09 | 0.06 | 0.00 | 0.00 | 0.00 | 0.00 | 0.00 | 0.00 | 1.789 | 0.000 | 0.01 | 8.0 |
| 4.5 | 3.32 | 3.16 | 3.29 | -0.07 | 0.10 | 0.06 | 0.00 | 0.01 | 0.00 | 0.00 | 0.00 | 0.00 | 1.804 | 0.001 | 0.03 | 8.2 |
| 4.6 | 3.40 | 3.22 | 3.35 | -0.09 | 0.11 | 0.07 | 0.00 | 0.01 | 0.00 | 0.00 | 0.00 | 0.00 | 1.823 | 0.002 | 0.07 | 8.5 |
| 4.7 | 3.50 | 3.29 | 3.42 | -0.11 | 0.12 | 0.07 | 0.01 | 0.04 | 0.00 | -0.02 | 0.00 | -0.01 | 1.845 | 0.005 | 0.26 | 8.8 |
| 4.8 | 3.60 | 3.36 | 3.51 | -0.13 | 0.13 | 0.08 | 0.06 | 0.08 | 0.01 | -0.05 | 0.02 | -0.02 | 1.868 | 0.013 | 0.65 | 9.2 |
| 4.9 | 3.70 | 3.41 | 3.61 | -0.12 | 0.13 | 0.10 | 0.07 | 0.09 | 0.02 | -0.07 | 0.02 | -0.02 | 1.891 | 0.017 | 0.83 | 9.5 |
| 5.0 | 3.89 | 3.53 | 3.74 | -0.12 | 0.14 | 0.12 | 0.20 | 0.15 | 0.09 | -0.10 | 0.05 | -0.03 | 1.929 | 0.038 | 1.94 | 10.1 |
| 5.1 | 3.97 | 3.63 | 3.85 | -0.15 | 0.14 | 0.15 | 0.23 | 0.21 | 0.15 | -0.10 | 0.07 | -0.04 | 1.954 | 0.050 | 2.60 | 10.4 |
| 5.2 | 4.08 | 3.56 | 3.88 | -0.18 | 0.06 | 0.30 | 0.18 | 0.28 | 0.12 | -0.08 | 0.02 | -0.02 | 1.960 | 0.050 | 2.62 | 10.5 |
| 5.3 | 4.57 | 3.88 | 4.29 | -0.20 | 0.21 | 0.31 | 0.41 | 0.33 | 0.11 | -0.21 | -0.04 | 0.10 | 2.061 | 0.069 | 3.71 | 12.0 |
| 5.4 | 4.32 | 3.81 | 4.37 | -0.10 | 0.02 | 0.32 | 0.69 | 0.51 | 0.42 | -0.25 | 0.15 | 0.14 | 2.045 | 0.132 | 7.21 | 11.9 |
| 5.5 | 5.90 | 4.42 | 5.20 | -0.01 | 0.33 | 0.62 | 1.48 | 1.14 | 0.67 | -0.33 | 0.32 | 0.29 | 2.287 | 0.239 | 13.34 | 15.7 |
| 5.6 | 5.28 | 3.46 | 5.16 | -0.32 | -0.10 | -0.05 | 3.55 | 1.70 | 1.59 | -0.70 | 0.25 | 0.71 | 2.213 | 0.515 | 29.24 | 16.4 |
| 5.7 | 2.60 | 3.10 | 4.68 | 0.39 | -0.33 | -0.15 | 3.20 | 1.65 | 2.88 | -1.09 | -0.77 | 0.79 | 1.972 | 0.654 | 37.78 | 15.3 |
| 5.8 | 2.17 | 2.68 | 3.39 | 0.88 | 0.36 | -0.54 | 2.18 | 0.89 | 3.13 | 0.10 | -0.06 | 0.13 | 1.758 | 0.588 | 34.58 | 11.9 |
| 5.9 | 1.64 | 2.85 | 2.11 | 0.31 | 0.48 | -0.40 | 1.34 | 0.60 | 1.10 | 0.06 | -0.16 | -0.06 | 1.520 | 0.333 | 19.94 | 6.9 |
| 6.0 | 2.62 | 3.29 | 4.14 | 0.28 | 0.45 | -0.01 | 0.50 | 0.36 | 1.68 | -0.01 | -0.02 | 0.04 | 1.844 | 0.229 | 13.93 | 9.4 |
| 6.1 | 3.37 | 3.77 | 2.56 | 0.38 | 0.69 | -0.37 | 0.67 | 1.10 | 1.64 | 0.08 | 0.18 | -0.19 | 1.825 | 0.312 | 19.30 | 9.7 |
| 6.2 | 4.00 | 3.37 | 3.18 | 0.34 | 0.67 | -0.06 | 2.09 | 1.17 | 1.81 | -0.04 | 0.86 | -0.34 | 1.926 | 0.439 | 27.59 | 11.8 |
| 6.3 | 3.14 | 3.95 | 3.00 | 0.83 | 0.10 | 0.32 | 1.92 | 0.92 | 1.08 | 0.60 | 0.70 | 0.03 | 1.867 | 0.350 | 22.34 | 10.5 |
| 6.4 | 2.58 | 3.17 | 3.83 | -0.36 | -0.14 | 0.02 | 1.45 | 1.45 | 1.26 | 0.80 | 0.51 | 0.39 | 1.827 | 0.380 | 24.62 | 10.9 |
| 6.5 | 2.41 | 2.63 | 3.28 | -0.54 | -0.25 | -0.03 | 2.01 | 1.52 | 1.98 | 0.08 | 0.94 | -0.28 | 1.746 | 0.526 | 34.64 | 11.2 |
| 6.6 | 2.57 | 2.89 | 3.51 | -0.16 | -0.31 | 0.10 | 1.62 | 1.04 | 2.52 | 0.02 | 0.08 | 0.22 | 1.795 | 0.480 | 32.12 | 10.8 |
| 6.7 | 2.32 | 2.93 | 2.45 | -0.11 | -0.47 | 0.05 | 1.12 | 0.73 | 2.55 | -0.02 | 0.22 | 0.22 | 1.662 | 0.441 | 29.92 | 9.3 |
| 6.8 | 2.62 | 3.09 | 1.70 | -0.23 | -0.32 | -0.10 | 1.15 | 0.89 | 2.12 | -0.02 | -0.03 | 0.27 | 1.629 | 0.425 | 29.32 | 9.2 |
| 6.9 | 2.73 | 3.25 | 1.67 | -0.26 | -0.12 | -0.28 | 1.43 | 0.86 | 1.19 | -0.29 | -0.08 | 0.11 | 1.635 | 0.354 | 24.79 | 7.8 |
| 7.0 | 2.51 | 3.52 | 2.06 | -0.05 | -0.02 | -0.26 | 0.83 | 0.71 | 0.84 | -0.17 | 0.01 | -0.01 | 1.660 | 0.239 | 16.93 | 7.0 |
| 7.1 | 2.72 | 3.14 | 2.17 | 0.21 | 0.09 | -0.10 | 1.47 | 1.80 | 1.13 | -0.48 | 0.06 | -0.13 | 1.693 | 0.433 | 31.15 | 9.1 |
| 7.2 | 2.71 | 3.06 | 2.49 | 0.25 | 0.05 | 0.01 | 1.07 | 0.72 | 0.72 | -0.04 | 0.07 | 0.06 | 1.677 | 0.249 | 18.14 | 7.2 |
| 7.3 | 3.02 | 3.82 | 2.93 | 0.03 | 0.09 | -0.05 | 1.21 | 0.97 | 0.92 | -0.02 | 0.17 | 0.10 | 1.827 | 0.282 | 20.90 | 9.5 |
| 7.4 | 2.94 | 3.41 | 2.82 | 0.17 | 0.00 | -0.09 | 1.43 | 1.51 | 1.18 | -0.10 | 0.17 | 0.13 | 1.790 | 0.383 | 28.72 | 9.7 |
| 7.5 | 2.70 | 3.88 | 2.80 | -0.01 | -0.15 | -0.22 | 1.41 | 1.25 | 1.05 | -0.11 | 0.15 | 0.15 | 1.802 | 0.343 | 26.06 | 9.6 |
| 7.6 | 2.84 | 3.54 | 2.99 | 0.23 | 0.03 | -0.25 | 1.69 | 2.32 | 1.03 | -0.24 | 0.13 | -0.15 | 1.826 | 0.460 | 35.42 | 10.9 |
| 7.7 | 2.63 | 2.90 | 3.10 | 0.29 | 0.02 | 0.01 | 1.57 | 1.76 | 1.21 | 0.00 | 0.11 | -0.08 | 1.750 | 0.433 | 33.77 | 9.8 |
| 7.8 | 2.39 | 3.29 | 3.02 | 0.23 | -0.13 | -0.06 | 1.58 | 1.49 | 1.37 | 0.07 | 0.28 | 0.19 | 1.754 | 0.421 | 33.32 | 9.7 |
| 7.9 | 2.38 | 3.19 | 3.21 | 0.14 | -0.17 | -0.29 | 1.55 | 2.09 | 1.44 | 0.10 | 0.15 | 0.10 | 1.776 | 0.477 | 38.16 | 10.5 |
| 8.0 | 2.29 | 2.99 | 3.03 | 0.10 | -0.23 | -0.26 | 1.48 | 2.12 | 1.80 | 0.15 | 0.04 | -0.09 | 1.743 | 0.516 | 41.86 | 10.5 |
| 8.1 | 2.30 | 2.79 | 2.60 | -0.01 | -0.18 | -0.32 | 1.32 | 2.10 | 1.70 | 0.02 | 0.08 | -0.15 | 1.680 | 0.508 | 41.74 | 9.6 |
| 8.2 | 2.34 | 2.76 | 2.84 | 0.10 | -0.14 | -0.14 | 1.27 | 2.31 | 1.72 | -0.09 | 0.11 | -0.53 | 1.708 | 0.517 | 42.99 | 10.1 |
| 8.3 | 2.57 | 2.54 | 2.72 | 0.15 | -0.11 | 0.09 | 1.34 | 1.86 | 1.78 | 0.00 | -0.01 | -0.11 | 1.688 | 0.492 | 41.39 | 9.6 |
| 8.4 | 2.44 | 2.39 | 2.43 | 0.17 | -0.06 | -0.02 | 1.46 | 1.97 | 1.70 | 0.04 | 0.12 | -0.11 | 1.641 | 0.522 | 44.40 | 9.4 |
| 8.5 | 2.49 | 2.53 | 2.59 | 0.19 | -0.19 | 0.03 | 1.22 | 2.05 | 1.48 | 0.08 | -0.02 | -0.27 | 1.663 | 0.476 | 41.04 | 9.2 |
| 8.6 | 2.58 | 2.30 | 2.82 | -0.07 | -0.07 | 0.13 | 1.44 | 1.80 | 1.77 | 0.14 | -0.01 | -0.05 | 1.677 | 0.498 | 43.37 | 9.6 |
| 8.7 | 2.38 | 2.32 | 2.59 | 0.07 | -0.03 | 0.11 | 1.45 | 1.55 | 1.82 | -0.03 | -0.06 | -0.07 | 1.635 | 0.491 | 43.31 | 9.0 |
| 8.8 | 2.54 | 2.59 | 2.56 | 0.07 | -0.09 | 0.06 | 1.25 | 1.67 | 1.65 | -0.04 | 0.07 | -0.12 | 1.665 | 0.457 | 40.78 | 9.0 |
| 8.9 | 2.62 | 2.46 | 2.58 | 0.20 | -0.08 | 0.17 | 1.49 | 1.74 | 1.64 | -0.03 | 0.07 | -0.07 | 1.670 | 0.485 | 43.77 | 9.4 |
| 9.0 | 2.36 | 2.44 | 2.64 | 0.18 | -0.18 | 0.20 | 1.54 | 1.66 | 1.67 | 0.08 | 0.01 | -0.02 | 1.650 | 0.493 | 44.98 | 9.2 |
| 9.1 | 2.26 | 2.46 | 2.52 | 0.12 | -0.03 | 0.07 | 1.50 | 1.94 | 1.88 | 0.06 | -0.15 | 0.13 | 1.645 | 0.540 | 49.77 | 9.7 |
| 9.2 | 2.21 | 2.17 | 2.27 | 0.16 | -0.06 | 0.05 | 1.41 | 2.04 | 1.99 | 0.10 | -0.10 | 0.03 | 1.593 | 0.569 | 53.02 | 9.6 |
| 9.3 | 2.33 | 2.11 | 2.18 | 0.13 | 0.10 | 0.05 | 1.33 | 1.66 | 1.76 | 0.08 | -0.12 | 0.06 | 1.568 | 0.506 | 47.66 | 8.5 |
| 9.4 | 2.32 | 2.17 | 2.36 | 0.05 | 0.12 | -0.02 | 1.33 | 1.57 | 1.56 | 0.03 | 0.06 | 0.07 | 1.583 | 0.469 | 44.65 | 8.1 |
| 9.5 | 2.31 | 2.17 | 2.44 | 0.15 | 0.02 | 0.00 | 1.33 | 1.46 | 1.72 | 0.12 | 0.12 | 0.01 | 1.590 | 0.473 | 45.58 | 8.2 |
| 9.6 | 2.32 | 2.26 | 2.24 | 0.10 | 0.02 | -0.01 | 1.22 | 1.45 | 1.81 | 0.02 | 0.01 | 0.00 | 1.580 | 0.473 | 46.07 | 8.2 |
| 9.7 | 2.37 | 2.29 | 2.23 | 0.19 | -0.01 | 0.05 | 1.22 | 1.55 | 1.61 | 0.16 | 0.13 | 0.03 | 1.584 | 0.461 | 45.28 | 8.0 |
| 9.8 | 2.49 | 2.38 | 2.41 | 0.08 | -0.07 | 0.00 | 1.19 | 1.46 | 1.58 | 0.10 | 0.10 | 0.04 | 1.618 | 0.435 | 43.24 | 8.2 |
| 9.9 | 2.47 | 2.30 | 2.35 | 0.17 | -0.05 | 0.07 | 1.32 | 1.57 | 1.75 | 0.11 | 0.06 | 0.04 | 1.614 | 0.479 | 48.09 | 8.6 |
| 10.0 | 2.54 | 2.33 | 2.29 | 0.09 | -0.16 | -0.04 | 1.21 | 1.50 | 1.71 | 0.25 | 0.04 | 0.09 | 1.612 | 0.457 | 46.31 | 8.4 |
| 10.1 | 2.61 | 2.39 | 2.51 | 0.04 | 0.02 | 0.01 | 1.32 | 1.51 | 1.62 | 0.18 | 0.04 | 0.05 | 1.645 | 0.451 | 46.17 | 8.6 |
| 10.2 | 2.66 | 2.47 | 2.45 | 0.07 | -0.07 | 0.00 | 1.31 | 1.47 | 1.86 | 0.19 | 0.01 | 0.06 | 1.657 | 0.468 | 48.35 | 9.0 |
| 10.3 | 2.77 | 2.49 | 2.39 | -0.01 | -0.07 | -0.07 | 1.29 | 1.57 | 1.86 | 0.23 | 0.01 | 0.06 | 1.666 | 0.473 | 49.34 | 9.2 |
| 10.4 | 2.81 | 2.32 | 2.16 | 0.00 | -0.13 | -0.06 | 1.34 | 1.63 | 1.78 | 0.21 | 0.04 | 0.02 | 1.633 | 0.485 | 51.15 | 9.1 |
| 10.5 | 2.85 | 2.60 | 2.14 | -0.04 | -0.02 | -0.15 | 1.60 | 1.51 | 1.79 | 0.15 | 0.01 | -0.02 | 1.664 | 0.491 | 52.21 | 9.4 |
| 10.6 | 2.78 | 2.59 | 2.18 | 0.05 | -0.14 | -0.09 | 1.54 | 1.73 | 1.90 | 0.13 | -0.07 | -0.03 | 1.668 | 0.517 | 55.50 | 9.8 |
| 10.7 | 2.80 | 2.53 | 2.26 | 0.03 | -0.13 | -0.10 | 1.62 | 1.67 | 1.75 | 0.28 | -0.12 | -0.17 | 1.668 | 0.504 | 54.62 | 9.5 |
| 10.8 | 2.79 | 2.47 | 2.12 | -0.14 | 0.00 | 0.13 | 1.96 | 1.97 | 1.84 | 0.27 | -0.07 | -0.06 | 1.672 | 0.576 | 63.04 | 10.6 |
| 10.9 | 2.71 | 2.50 | 2.30 | -0.20 | 0.04 | 0.01 | 1.82 | 1.64 | 1.68 | -0.02 | -0.07 | -0.04 | 1.663 | 0.515 | 56.91 | 9.6 |
| 11.0 | 3.00 | 2.69 | 2.49 | -0.03 | -0.04 | 0.09 | 1.91 | 1.91 | 1.77 | -0.04 | 0.03 | -0.09 | 1.737 | 0.536 | 59.79 | 10.7 |
| 11.1 | 2.85 | 2.69 | 2.45 | 0.05 | -0.05 | 0.03 | 2.07 | 1.93 | 2.00 | 0.05 | -0.01 | 0.00 | 1.732 | 0.578 | 65.02 | 11.2 |
| 11.2 | 2.93 | 2.65 | 2.34 | -0.02 | -0.06 | -0.01 | 2.08 | 2.04 | 2.01 | 0.01 | 0.00 | 0.09 | 1.728 | 0.591 | 67.08 | 11.3 |
| 11.3 | 2.83 | 2.40 | 2.26 | 0.04 | -0.04 | -0.03 | 2.31 | 2.14 | 2.11 | 0.13 | -0.01 | -0.03 | 1.705 | 0.641 | 73.41 | 11.8 |
| 11.4 | 2.68 | 2.51 | 2.31 | 0.00 | 0.03 | 0.06 | 2.53 | 2.23 | 2.13 | 0.25 | -0.14 | 0.02 | 1.717 | 0.669 | 77.28 | 12.3 |
| 11.5 | 2.58 | 2.56 | 2.27 | -0.14 | -0.03 | 0.07 | 2.65 | 2.22 | 2.14 | 0.15 | -0.01 | 0.06 | 1.712 | 0.681 | 79.43 | 12.4 |
| 11.6 | 2.43 | 2.45 | 1.95 | -0.02 | 0.01 | 0.00 | 2.88 | 2.32 | 2.12 | 0.21 | -0.10 | 0.04 | 1.675 | 0.727 | 85.52 | 12.8 |
| 11.7 | 2.05 | 2.40 | 2.28 | -0.13 | 0.00 | 0.02 | 2.80 | 2.39 | 2.32 | 0.18 | -0.04 | 0.01 | 1.674 | 0.748 | 88.65 | 13.2 |
| 11.8 | 1.94 | 2.28 | 2.16 | -0.23 | 0.13 | 0.09 | 2.65 | 2.68 | 2.27 | 0.18 | -0.04 | -0.12 | 1.648 | 0.769 | 91.95 | 13.4 |
| 11.9 | 1.91 | 2.16 | 1.93 | -0.18 | 0.04 | -0.02 | 2.63 | 2.54 | 2.30 | 0.04 | -0.01 | 0.05 | 1.612 | 0.772 | 93.16 | 13.1 |
| 12.0 | 1.69 | 2.12 | 1.77 | -0.10 | 0.13 | 0.15 | 2.56 | 2.51 | 2.42 | 0.01 | -0.03 | 0.04 | 1.576 | 0.791 | 96.24 | 13.3 |
| 12.1 | 1.70 | 2.09 | 1.86 | -0.17 | 0.07 | -0.06 | 2.43 | 2.62 | 2.35 | 0.04 | 0.14 | 0.06 | 1.580 | 0.781 | 95.81 | 13.1 |
| 12.2 | 1.61 | 1.91 | 1.78 | -0.30 | 0.00 | -0.05 | 2.36 | 2.46 | 2.15 | 0.05 | 0.08 | 0.06 | 1.531 | 0.758 | 93.77 | 12.4 |
| 12.3 | 1.69 | 1.73 | 1.71 | -0.17 | 0.05 | -0.04 | 2.32 | 2.66 | 2.36 | -0.17 | 0.07 | 0.06 | 1.533 | 0.798 | 99.47 | 13.0 |
| 12.4 | 1.50 | 1.60 | 1.70 | -0.06 | -0.02 | 0.02 | 2.62 | 2.68 | 2.35 | -0.03 | 0.15 | -0.08 | 1.518 | 0.839 | 105.48 | 13.8 |
| 12.5 | 1.30 | 1.57 | 1.73 | -0.12 | -0.09 | -0.04 | 2.25 | 2.44 | 2.37 | -0.01 | 0.10 | 0.00 | 1.473 | 0.799 | 101.17 | 12.8 |
| 12.6 | 1.55 | 1.60 | 1.48 | -0.12 | -0.04 | -0.01 | 2.16 | 2.41 | 2.29 | -0.02 | 0.08 | -0.01 | 1.466 | 0.780 | 99.57 | 12.3 |
| 12.7 | 1.61 | 1.62 | 1.56 | -0.04 | -0.05 | 0.01 | 2.35 | 2.44 | 2.36 | -0.09 | 0.02 | -0.04 | 1.495 | 0.797 | 102.60 | 12.8 |
| 12.8 | 1.38 | 1.50 | 1.44 | 0.00 | -0.03 | 0.01 | 2.16 | 2.51 | 2.35 | -0.07 | -0.07 | 0.07 | 1.447 | 0.809 | 105.01 | 12.9 |
| 12.9 | 1.50 | 1.51 | 1.47 | -0.14 | -0.06 | -0.05 | 2.25 | 2.49 | 2.42 | 0.02 | 0.00 | -0.10 | 1.468 | 0.812 | 106.23 | 13.0 |
| 13.0 | 1.42 | 1.49 | 1.37 | 0.01 | 0.02 | 0.04 | 2.24 | 2.47 | 2.14 | -0.12 | -0.03 | -0.05 | 1.435 | 0.796 | 104.88 | 12.5 |
| 13.1 | 1.41 | 1.21 | 1.30 | -0.02 | -0.01 | 0.09 | 2.21 | 2.59 | 2.31 | -0.04 | -0.05 | -0.06 | 1.417 | 0.836 | 110.97 | 13.4 |
| 13.2 | 1.24 | 1.29 | 1.24 | -0.07 | -0.04 | 0.09 | 2.30 | 2.53 | 2.34 | 0.04 | -0.01 | -0.09 | 1.406 | 0.849 | 113.55 | 13.6 |
| 13.3 | 1.36 | 1.06 | 1.12 | -0.07 | -0.03 | 0.13 | 2.10 | 2.36 | 2.25 | -0.03 | 0.00 | 0.00 | 1.361 | 0.821 | 110.61 | 12.9 |
| 13.4 | 1.40 | 1.19 | 1.20 | -0.13 | 0.01 | 0.10 | 2.13 | 2.60 | 2.21 | -0.08 | -0.05 | 0.02 | 1.396 | 0.828 | 112.48 | 13.1 |
| 13.5 | 1.28 | 0.94 | 1.00 | -0.02 | -0.02 | 0.15 | 2.19 | 2.31 | 2.17 | -0.08 | 0.03 | 0.02 | 1.330 | 0.835 | 114.27 | 13.2 |
| 13.6 | 1.30 | 1.00 | 1.10 | 0.01 | 0.02 | 0.06 | 2.29 | 2.38 | 2.06 | -0.14 | 0.04 | 0.06 | 1.351 | 0.831 | 114.48 | 13.1 |
| 13.7 | 1.25 | 1.04 | 1.21 | 0.06 | 0.07 | 0.12 | 2.16 | 2.18 | 2.01 | -0.02 | 0.04 | 0.15 | 1.338 | 0.791 | 109.80 | 12.2 |
| 13.8 | 1.21 | 1.01 | 1.15 | -0.08 | 0.00 | 0.06 | 1.94 | 2.20 | 2.07 | -0.02 | 0.05 | 0.09 | 1.318 | 0.784 | 109.72 | 12.0 |
| 13.9 | 1.28 | 0.86 | 0.98 | -0.06 | 0.01 | 0.00 | 2.16 | 2.14 | 2.13 | -0.12 | 0.08 | 0.05 | 1.308 | 0.818 | 115.31 | 12.8 |
| 14.0 | 1.11 | 0.84 | 0.92 | 0.07 | -0.06 | 0.01 | 2.03 | 2.06 | 1.91 | -0.15 | -0.02 | 0.09 | 1.261 | 0.793 | 112.58 | 12.2 |
| 14.1 | 1.18 | 0.96 | 0.95 | 0.16 | 0.01 | 0.06 | 2.04 | 1.96 | 1.86 | -0.04 | -0.11 | 0.03 | 1.272 | 0.767 | 109.61 | 11.6 |
| 14.2 | 1.21 | 0.97 | 1.16 | 0.05 | 0.06 | 0.02 | 2.09 | 2.04 | 1.90 | 0.03 | 0.04 | 0.10 | 1.306 | 0.770 | 110.84 | 11.6 |
| 14.3 | 1.09 | 0.90 | 0.95 | 0.06 | 0.06 | -0.03 | 2.06 | 1.99 | 1.83 | 0.01 | -0.03 | 0.13 | 1.259 | 0.777 | 112.67 | 11.8 |
| 14.5 | 1.16 | 0.86 | 0.98 | 0.02 | 0.06 | -0.08 | 2.18 | 2.07 | 1.85 | 0.04 | -0.02 | 0.09 | 1.277 | 0.795 | 116.86 | 12.2 |
| 15.0 | 0.95 | 0.80 | 1.04 | 0.08 | -0.02 | 0.05 | 2.06 | 1.85 | 1.92 | -0.01 | 0.10 | 0.05 | 1.242 | 0.782 | 118.96 | 11.9 |
| 15.5 | 0.90 | 0.71 | 0.97 | 0.00 | -0.06 | 0.01 | 1.90 | 1.80 | 1.99 | 0.10 | 0.02 | -0.02 | 1.212 | 0.782 | 122.84 | 12.0 |
| 16.0 | 0.70 | 0.71 | 0.77 | -0.02 | 0.02 | -0.04 | 1.95 | 1.78 | 1.90 | 0.13 | 0.04 | -0.04 | 1.170 | 0.802 | 130.07 | 12.6 |
| 16.5 | 0.58 | 0.59 | 0.81 | -0.02 | -0.06 | 0.04 | 1.69 | 1.66 | 1.75 | 0.04 | 0.05 | 0.02 | 1.115 | 0.762 | 127.51 | 11.8 |
| 17.0 | 0.68 | 0.62 | 0.80 | -0.08 | 0.06 | -0.01 | 1.64 | 1.48 | 1.61 | 0.06 | 0.09 | 0.08 | 1.103 | 0.717 | 123.51 | 10.6 |
| 17.5 | 0.63 | 0.65 | 0.82 | -0.15 | 0.00 | -0.04 | 1.63 | 1.58 | 1.69 | 0.00 | 0.11 | 0.03 | 1.113 | 0.734 | 130.19 | 11.1 |
| 18.0 | 0.43 | 0.45 | 0.48 | -0.09 | -0.21 | -0.10 | 1.69 | 1.49 | 1.77 | 0.00 | 0.16 | 0.06 | 1.040 | 0.792 | 144.49 | 13.2 |
| 18.5 | 0.34 | 0.43 | 0.25 | -0.01 | -0.21 | 0.01 | 1.56 | 1.45 | 1.64 | -0.07 | 0.01 | 0.00 | 0.981 | 0.789 | 147.99 | 13.9 |
| 19.0 | 0.27 | 0.52 | 0.26 | 0.00 | -0.08 | 0.02 | 1.47 | 1.41 | 1.58 | -0.07 | -0.04 | -0.04 | 0.969 | 0.768 | 147.82 | 13.3 |
| 19.5 | 0.31 | 0.34 | 0.21 | -0.05 | 0.02 | -0.07 | 1.36 | 1.49 | 1.50 | -0.08 | -0.09 | 0.01 | 0.939 | 0.772 | 152.54 | 13.8 |
| 20.0 | 0.14 | 0.13 | 0.03 | -0.02 | -0.01 | 0.00 | 1.38 | 1.35 | 1.26 | -0.05 | -0.07 | -0.01 | 0.847 | 0.786 | 159.29 | 16.0 |
| 20.5 | 0.12 | 0.16 | 0.06 | 0.00 | -0.02 | 0.01 | 1.17 | 1.21 | 1.10 | -0.04 | -0.06 | 0.01 | 0.800 | 0.723 | 150.29 | 15.0 |
| 21.0 | 0.08 | 0.12 | 0.09 | 0.05 | -0.03 | 0.00 | 1.05 | 1.03 | 0.94 | 0.00 | -0.05 | -0.03 | 0.744 | 0.677 | 144.08 | 15.0 |
| 21.5 | 0.05 | 0.10 | 0.13 | -0.01 | -0.03 | 0.00 | 0.92 | 0.93 | 0.87 | -0.02 | -0.02 | 0.00 | 0.709 | 0.641 | 139.61 | 14.9 |
| 22.0 | 0.07 | 0.09 | 0.15 | 0.00 | -0.05 | 0.00 | 0.81 | 0.83 | 0.82 | 0.04 | -0.01 | -0.05 | 0.684 | 0.602 | 134.22 | 14.5 |
| 22.5 | 0.16 | 0.10 | 0.11 | 0.00 | 0.01 | -0.01 | 0.75 | 0.75 | 0.77 | 0.01 | -0.04 | -0.03 | 0.666 | 0.568 | 129.56 | 14.0 |
| 23.0 | 0.15 | 0.12 | 0.14 | 0.00 | 0.02 | -0.03 | 0.66 | 0.68 | 0.71 | -0.02 | -0.01 | -0.01 | 0.645 | 0.530 | 123.60 | 13.6 |
| 23.5 | 0.19 | 0.17 | 0.18 | 0.01 | 0.02 | -0.01 | 0.62 | 0.64 | 0.68 | -0.02 | -0.03 | -0.02 | 0.653 | 0.494 | 117.75 | 12.3 |
| 24.0 | 0.22 | 0.22 | 0.23 | 0.03 | 0.01 | -0.01 | 0.58 | 0.55 | 0.56 | -0.01 | -0.02 | -0.02 | 0.643 | 0.437 | 106.35 | 11.0 |
| 24.5 | 0.22 | 0.25 | 0.22 | 0.00 | 0.01 | 0.01 | 0.55 | 0.56 | 0.56 | -0.02 | -0.01 | -0.01 | 0.646 | 0.430 | 106.73 | 10.7 |
| 25.0 | 0.29 | 0.27 | 0.27 | 0.02 | 0.01 | 0.02 | 0.51 | 0.52 | 0.50 | 0.01 | 0.00 | 0.00 | 0.655 | 0.388 | 98.41 | 9.4 |

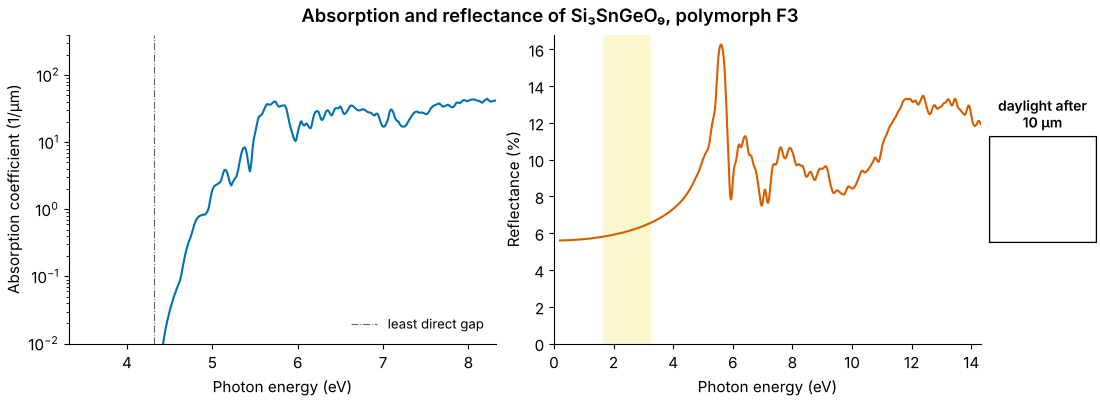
Ordering F3-83 (P1). The absorption coefficient of the mean permittivity (left), and the reflectance face on as a mean over polarisations, smoothed by 0.05 eV (middle), moved up by 0.75 eV to HSE06's gap. Yellow marks the visible range. The square is the colour of daylight after 10 µm of the crystal, with no loss to reflection.

Daylight that has passed 10 µm of the crystal has the CIELAB coordinates L* 100, a* 0, b* 0, which is colourless. With no shift it has L* 100, a* 0, b* 0, which is colourless. Daylight and the eye are the CIE's standards, D65 and the observer of 1931. Excitons, which are left out, absorb below the gap, and so could colour it.

These are the most prominent peaks of the mean ε₂ between bands below 14 eV, after smoothing by 0.1 eV. The shares are those of the transitions within 0.25 eV of each, by the shells on which they start and end.

| Energy (eV) | ε₂ | Largest shares |
| --- | --- | --- |
| 5.70 | 2.24 | O p → Sn p 23%, O p → O p 13% and Sn s → Sn p 11% |
| 6.52 | 1.62 | O p → Sn p 24%, O p → O p 15% and Sn s → Sn p 8% |
| 8.02 | 1.75 | O p → Sn p 31%, O p → O p 21% and O p → O s 11% |
| 11.86 | 2.51 | O p → O p 28%, O p → Si p 13% and O p → Ge p 10% |

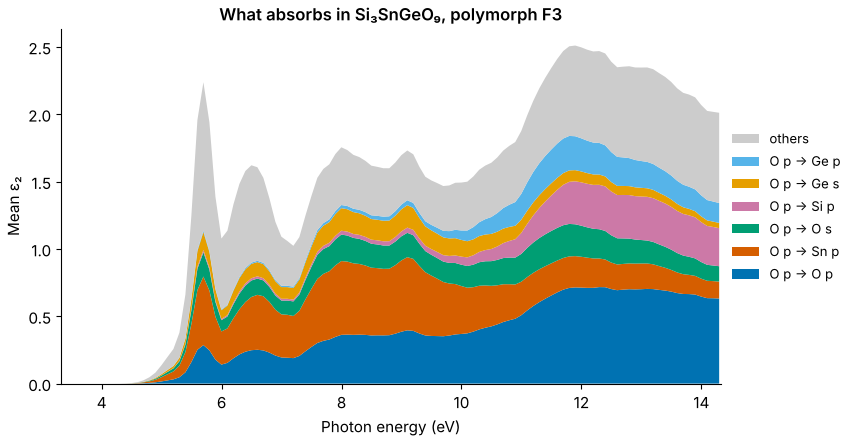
Ordering F3-83 (P1). The mean ε₂, moved up by 0.75 eV to HSE06's gap, smoothed by 0.1 eV and split by the shells on which its transitions start and end. The shares are those at the coarser mesh's points, by the states' weights in the atoms' spheres.

#### Energy loss and films

A fast electron loses energy in proportion to −Im(1/ε), which peaks at a plasmon, where ε₁ passes through zero. A peak at which ε₁ stays far from zero comes from transitions between bands, and the main plasmon can lie above the range shown. Local fields, which are left out, move such peaks, and transitions above 30 eV count here only by their static part. The curve is highest near the end of its range, and isn't reliable there, since local fields can damp such a rise strongly and the calculated bands are running out.

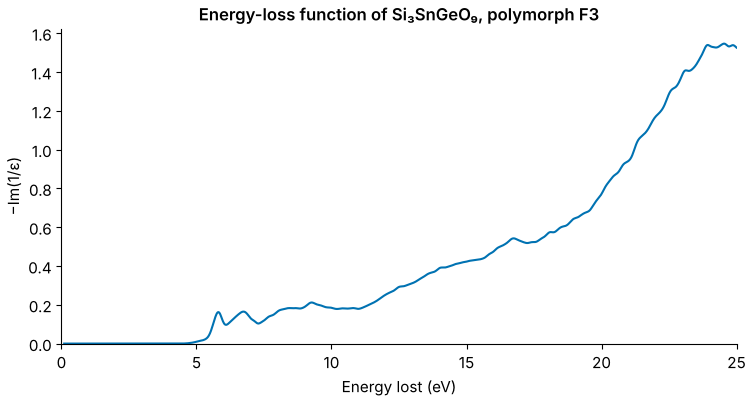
Ordering F3-83 (P1). The loss function of the mean permittivity, as fast electrons would see it at small angles, moved up by 0.75 eV to HSE06's gap, smoothed by 0.1 eV.

A free-standing film of thickness d passes the share |(1 − r²) e^(iδ) / (1 − r² e^(2iδ))|² of the light, with r = (√ε − 1)/(√ε + 1) and δ = 2π √ε d/λ. The table gives it in %, for the mean permittivity.

| Wavelength (nm) | 50 nm | 200 nm | 1000 nm |
| --- | --- | --- | --- |
| 193 | 20.2 | 0.2 | 0.0 |
| 248 | 76.0 | 60.8 | 11.4 |
| 355 | 76.3 | 98.1 | 77.9 |
| 405 | 78.5 | 81.5 | 84.2 |
| 486 | 82.3 | 81.2 | 93.1 |
| 589 | 86.3 | 96.6 | 80.0 |
| 656 | 88.3 | 100.0 | 100.0 |
| 1064 | 94.8 | 81.6 | 99.1 |
| 1550 | 97.4 | 80.8 | 97.8 |
| 2500 | 99.0 | 88.2 | 86.0 |

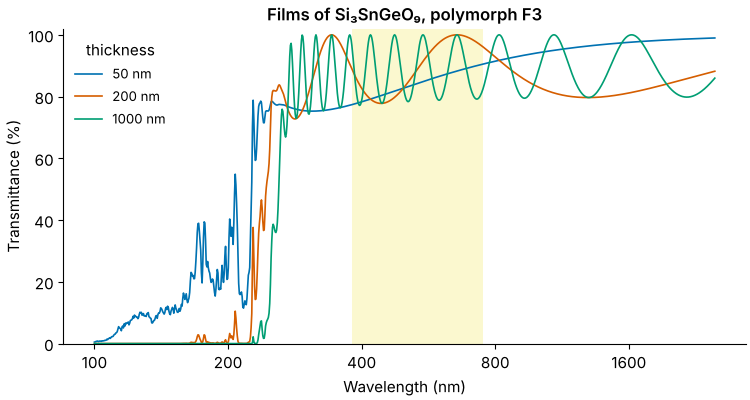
Ordering F3-83 (P1). The transmittance of free-standing films of fine grains, with their interference fringes, moved up by 0.75 eV to HSE06's gap. Yellow marks the visible range.

#### Refractive index

Under the gap the principal indices are the roots of the tensor's eigenvalues, and the birefringence is the greatest less the least. The lattice's part, which lowers the index in the infrared, is left out.

| Wavelength (nm) | Least | Middle | Greatest | Mean | Birefringence |
| --- | --- | --- | --- | --- | --- |
| 355 | 1.675 | 1.702 | 1.732 | 1.703 | 0.057 |
| 405 | 1.655 | 1.677 | 1.706 | 1.680 | 0.051 |
| 486 | 1.637 | 1.656 | 1.684 | 1.659 | 0.046 |
| 589 | 1.625 | 1.642 | 1.669 | 1.646 | 0.044 |
| 656 | 1.621 | 1.637 | 1.663 | 1.640 | 0.042 |
| 1064 | 1.609 | 1.624 | 1.649 | 1.628 | 0.040 |
| 1550 | 1.606 | 1.620 | 1.645 | 1.624 | 0.039 |
| 2500 | 1.604 | 1.618 | 1.643 | 1.621 | 0.039 |
| 5000 | 1.603 | 1.617 | 1.642 | 1.621 | 0.039 |

The Abbe number is (n₅₈₉ − 1)/(n₄₈₆ − n₆₅₆) = 0.6456/0.01868 = 35. Infrared phonons and excitons, which are missing, would both lower it.

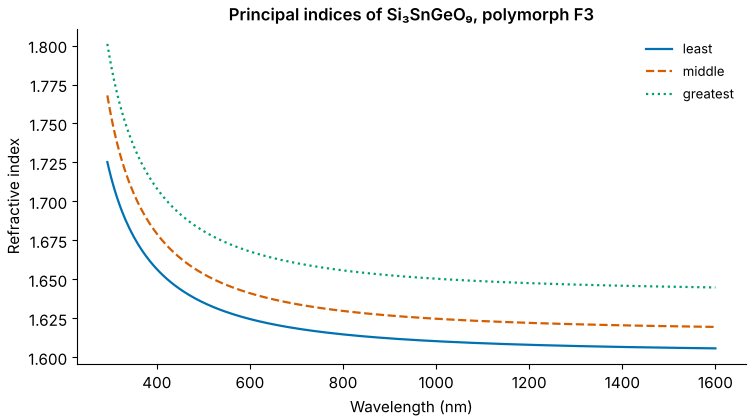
Ordering F3-83 (P1). The three principal refractive indices where the crystal doesn't absorb by direct transitions, moved up by 0.75 eV to HSE06's gap. The lattice's part is left out.

Up to 3.24 eV the mean permittivity fits Sellmeier's form n² = 1.7693 + 0.8561 λ²/(λ² − 0.03060), with λ in µm, and misses by 8.3e-05 as a root mean square. From it come the group index, n − λ dn/dλ, and the dispersion of the group velocity, λ³/(2πc²) d²n/dλ². The lattice's part, which turns the dispersion negative in the infrared, is left out.

| Wavelength (nm) | Index | Group index | Dispersion (fs²/mm) |
| --- | --- | --- | --- |
| 405 | 1.680 | 1.823 | 395 |
| 486 | 1.659 | 1.747 | 269 |
| 589 | 1.646 | 1.701 | 193 |
| 656 | 1.640 | 1.683 | 164 |
| 1064 | 1.628 | 1.643 | 88 |
| 1550 | 1.624 | 1.631 | 58 |
| 2500 | 1.622 | 1.624 | 35 |

#### Excitons

The gap is indirect, so this is the exciton between the two band edges, and not the one that light makes directly. The band structure's run gave the edges' curvatures along x, y and z, as inverse masses in units of the free electron's: 0.262, 0.514, 0.016 for holes and 1.344, 1.580, 1.218 for electrons. Their means are 0.264 and 1.381, so the reduced mass is μ = 1/(0.264 + 1.381) = 0.608. With the electronic permittivity ε = 2.63, the hydrogen model binds an exciton by 13.606 eV × μ/ε² = 1200 meV, at a radius of 0.529 Å × ε/μ = 2.3 Å. That radius is under 8 Å, the least at which the model is trusted here, so the number only says that the exciton is tightly bound.

#### Error bars

Each value was found again from the coarser mesh's spectrum, and with the gap raised by its own error bar. Its error bar is the root of the sum of the two changes' squares. That covers the sampling of the Brillouin zone alone, and not along a₃, where both meshes have the same count. The last column has each value with r²SCAN+rVV10's own gap, and so shows how much it hangs on the functional. Neither covers excitons, local fields or the lattice's motion.

|  | Finer mesh | Coarser mesh | Gap raised by its error bar | ± | With no shift |
| --- | --- | --- | --- | --- | --- |
| Mean electronic permittivity after the shift | 2.625 | 2.624 | 2.614 | 0.012 | 2.750 |
| Least principal permittivity | 2.569 | 2.568 | 2.559 | 0.011 | 2.685 |
| Greatest principal permittivity | 2.694 | 2.693 | 2.682 | 0.012 | 2.828 |
| Mean index at 589 nm | 1.6456 | 1.6452 | 1.6413 | 0.0043 | 1.6931 |
| Birefringence at 589 nm without local fields | 0.0435 | 0.0437 | 0.0429 | 0.0006 | 0.0510 |
| Abbe number | 34.6 | 34.6 | 35.5 | 0.9 | 25.9 |
| Energy at which absorption first reaches 1 per µm (eV) | 4.952 | 4.944 | 5.027 | 0.075 | 4.223 |
| Absorption 0.5 eV above the least direct gap (1/µm) | 0.73 | 0.41 | 0.74 | 0.32 | 0.61 |
| Absorption 1 eV above the least direct gap (1/µm) | 5.12 | 5.49 | 5.21 | 0.39 | 4.37 |
| Reflectance at 589 nm (%) | 5.96 | 5.95 | 5.90 | 0.06 | 6.62 |

The error bar of HSE06's gaps is the 0.0762 eV between its two meshes, and covers the mesh alone.

### Ordering F3-24 (P1)

#### Set-up

The cell has 56 atoms, and these vectors in Å, which fix the axes x, y and z and all fractional coordinates: a₁ = (9.6146, 0.0037, -0.0020); a₂ = (4.8046, 8.5186, 0.0055); a₃ = (3.9193, -2.0144, 10.2969). The ground state is that of r²SCAN+rVV10 in VASP, at 600 eV on a 2×2×2 mesh, with 376 valence electrons.

```
       N       E                     dE             d eps       ncg     rms          rms(c)
DAV:   1    -0.603392989209E+03   -0.60339E+03   -0.11163E+01  7352   0.293E+01    0.824E+00
DAV:   2    -0.603486343176E+03   -0.93354E-01   -0.16119E+00  7680   0.960E+00    0.663E+00
DAV:   3    -0.603497819381E+03   -0.11476E-01   -0.46706E-01  7680   0.497E+00    0.215E+00
DAV:   4    -0.603499523335E+03   -0.17040E-02   -0.79681E-02  7680   0.263E+00    0.875E-01
DAV:   5    -0.603498745710E+03    0.77763E-03   -0.14810E-02  7680   0.976E-01    0.603E-01
DAV:   6    -0.603498740786E+03    0.49233E-05   -0.51882E-03  7680   0.467E-01    0.229E-01
DAV:   7    -0.603498706911E+03    0.33876E-04   -0.14973E-03  7680   0.250E-01    0.981E-02
DAV:   8    -0.603498702065E+03    0.48460E-05   -0.24472E-04  4776   0.127E-01    0.615E-02
DAV:   9    -0.603498715288E+03   -0.13224E-04   -0.68689E-05  3952   0.909E-02
   1 F= -.60349872E+03 E0= -.60349872E+03  d E =-.247551E-22
```

Its density was then held while many empty bands were found on other meshes. ε₂ is the sum of the squared dipoles of all the vertical transitions at each energy, integrated by tetrahedra, and ε₁ follows from it by the Kramers–Kronig relation. This treats electrons and holes as independent, so it has no excitons, no local fields and no transitions that need a phonon. These are the optical run's main settings.

```
ENCUT = 600
NBANDS = 427
ISMEAR = -5
SIGMA = 0.03
METAGGA = R2SCAN
LUSE_VDW = True
BPARAM = 11.95
CPARAM = 0.0093
ICHARG = 11
LOPTICS = True
OMEGAMAX = 120
NEDOS = 12001
CSHIFT = 1e-06
```

#### Convergence

On the 2×2×2 mesh VASP's real part begins with the static tensor:

```
  frequency dependent      REAL DIELECTRIC FUNCTION (independent particle, no local field effects) density-density
     E(ev)        X           Y           Z          XY          YZ          ZX
    0.000000    2.746732    2.691020    2.758026   -0.003872   -0.035334    0.036168
```

On the 3×3×2 mesh VASP's real part begins with the static tensor:

```
  frequency dependent      REAL DIELECTRIC FUNCTION (independent particle, no local field effects) density-density
     E(ev)        X           Y           Z          XY          YZ          ZX
    0.000000    2.747163    2.692989    2.759609   -0.002726   -0.035032    0.035725
```

| Mesh | Distinct points | Bands | Complete to (eV) | Least direct gap (eV) | ε₁(0) along x | Along y | Along z | Mean |
| --- | --- | --- | --- | --- | --- | --- | --- | --- |
| 2×2×2 | 8 | 432 | 24.68 | 3.524 | 2.747 | 2.691 | 2.758 | 2.732 |
| 3×3×2 | 10 | 432 | 24.61 | 3.524 | 2.747 | 2.693 | 2.760 | 2.733 |

A run is complete up to its top band's lowest level, measured from the valence top. VASP rounds the number of bands up to suit its processors, so two meshes can have unlike numbers. The finer mesh is the one used from here on. As a check, the static limit was also summed directly from the dipoles at the mesh's points, as ε = 1 + (8π e²/V) Σ w r²/ΔE, where r² is the squared dipole as a mean over x, y and z, with e² = 14.400 eV Å, V = 843.36 Å³ and w each point's weight with its spins. That gives 2.733, against 2.733 from VASP. Up to 22 eV, where both runs are complete, this sum is 2.639 on the coarser mesh and 2.639 on the finer. The table shows how this sum and the oscillator strengths build up with the transitions' energy.

| Up to (eV) | ε₁(0) so far | Electrons' worth of strength |
| --- | --- | --- |
| 4 | 1.001 | 0.01 |
| 5 | 1.098 | 1.35 |
| 6 | 1.259 | 4.35 |
| 7 | 1.378 | 7.44 |
| 8 | 1.526 | 12.53 |
| 9 | 1.643 | 17.63 |
| 10 | 1.741 | 23.09 |
| 11 | 1.871 | 31.86 |
| 12 | 2.009 | 42.99 |
| 14 | 2.220 | 64.63 |
| 16 | 2.375 | 85.95 |
| 18 | 2.494 | 106.99 |
| 20 | 2.585 | 126.83 |
| 22 | 2.639 | 141.29 |
| 24 | 2.673 | 152.10 |
| 26 | 2.698 | 161.69 |
| 28 | 2.712 | 167.96 |
| 30 | 2.717 | 170.72 |
| all | 2.733 | 183.54 |

A complete set of bands would give about the cell's 376 electrons, so 192 are missing, all in transitions above 24.61 eV. One electron's strength at the energy ΔE adds (4π e² ħ²/mV)/ΔE² = 1.63 eV²/ΔE² to the static permittivity. So the permittivity here is too low, by at most 192 × 1.63/24.61² = 0.52, and by less as far as those transitions lie higher.

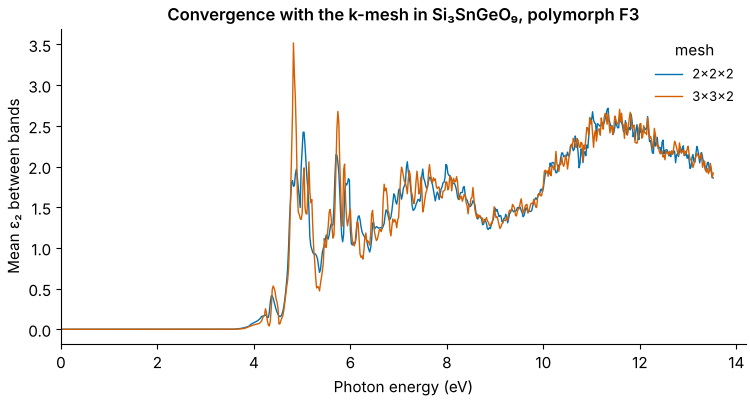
Ordering F3-24 (P1). The mean ε₂ of transitions between bands on each k-mesh, as calculated, with no shift and no further smoothing.

#### The gap

The band edges were sought on the finer mesh and in a further run at the held density, at Γ and at the band edges' own points. These are VASP's levels in eV round the gap, where the edges and the least direct gap lie.

```
 k-point     2 :       0.3333    0.0000    0.0000
  band No.  band energies     occupation
    187       1.4453      2.00000
    188       1.7813      2.00000
    189       5.6716      0.00000
    190       5.9516      0.00000
 k-point     1 :       0.0000    0.0000    0.5000
  band No.  band energies     occupation
    187       1.4973      2.00000
    188       1.7396      2.00000
    189       5.2636      0.00000
    190       5.8719      0.00000
```

So r²SCAN+rVV10 has the valence top at (0.333, 0, 0) and the conduction bottom at (0, 0, 0.5), and its gap is 5.2636 − 1.7813 = 3.482 eV. The least direct gap is 3.524 eV, at (0, 0, 0.5).

A semilocal functional tends to make gaps too narrow, so the levels were calculated again in the hybrid HSE06. A gap needs fewer k-points than a spectrum does. It was run at 500 eV on a 2×2×2 mesh, with the band edges' own points added at no weight where the mesh lacks them. r²SCAN was run first with the same settings and no rVV10, to give the starting orbitals and a gap to compare with.

```
 k-point     2 :       0.5000    0.0000    0.0000
  band No.  band energies     occupation
    187       1.4542      2.00000
    188       1.8137      2.00000
    189       5.7713      0.00000
    190       6.0699      0.00000
 k-point     5 :       0.0000    0.0000    0.5000
  band No.  band energies     occupation
    187       1.5183      2.00000
    188       1.7614      2.00000
    189       5.3370      0.00000
    190       5.9429      0.00000
```

Its gap is 5.3370 − 1.8137 = 3.523 eV, and its least direct gap among these few points 3.576 eV. The hybrid then took these settings and cycles.

```
ENCUT = 500
NBANDS = 208
GGA = PE
LHFCALC = True
HFSCREEN = 0.20787
PRECFOCK = Fast
```

```
       N       E                     dE             d eps       ncg     rms          rms(c)
DAV:   1    -0.503928717942E+03   -0.50393E+03   -0.65579E+00  7368   0.225E+01    0.545E+00
DAV:   2    -0.504091941696E+03   -0.16322E+00   -0.13940E+00  7840   0.658E+00    0.386E+00
DAV:   3    -0.504095017971E+03   -0.30763E-02   -0.95293E-02  8272   0.215E+00    0.317E+00
DAV:   4    -0.504094470667E+03    0.54730E-03   -0.21829E-02  7056   0.858E-01    0.245E+00
DAV:   5    -0.504094412298E+03    0.58369E-04   -0.35123E-03  3520   0.450E-01    0.188E+00
DAV:   6    -0.504094153861E+03    0.25844E-03   -0.12223E-03  2720   0.593E-01    0.142E+00
DAV:   7    -0.504094057199E+03    0.96662E-04   -0.19895E-03  2824   0.436E-01
   1 F= -.50409406E+03 E0= -.50409406E+03  d E =-.865164E-26
```

These are its levels at every point that was run.

```
 k-point     1 :       0.0000    0.0000    0.0000
  band No.  band energies     occupation
    187       1.1061      2.00000
    188       1.3574      2.00000
    189       6.0263      0.00000
    190       6.2065      0.00000
 k-point     2 :       0.5000    0.0000    0.0000
  band No.  band energies     occupation
    187       1.0308      2.00000
    188       1.4113      2.00000
    189       6.1096      0.00000
    190       6.3938      0.00000
 k-point     3 :       0.0000    0.5000    0.0000
  band No.  band energies     occupation
    187       1.1942      2.00000
    188       1.2355      2.00000
    189       6.3033      0.00000
    190       6.3689      0.00000
 k-point     4 :       0.5000    0.5000    0.0000
  band No.  band energies     occupation
    187       1.2143      2.00000
    188       1.2574      2.00000
    189       6.2526      0.00000
    190       6.2770      0.00000
 k-point     5 :       0.0000    0.0000    0.5000
  band No.  band energies     occupation
    187       1.1105      2.00000
    188       1.3526      2.00000
    189       5.6589      0.00000
    190       6.2499      0.00000
 k-point     6 :       0.5000    0.0000    0.5000
  band No.  band energies     occupation
    187       1.0369      2.00000
    188       1.4096      2.00000
    189       6.1455      0.00000
    190       6.3368      0.00000
 k-point     7 :       0.0000    0.5000    0.5000
  band No.  band energies     occupation
    187       1.1939      2.00000
    188       1.2363      2.00000
    189       6.1879      0.00000
    190       6.2887      0.00000
 k-point     8 :       0.5000    0.5000    0.5000
  band No.  band energies     occupation
    187       1.2118      2.00000
    188       1.2536      2.00000
    189       6.1975      0.00000
    190       6.3833      0.00000
 k-point     9 :       0.3333    0.0000    0.0000
  band No.  band energies     occupation
    187       1.0505      2.00000
    188       1.3978      2.00000
    189       6.0667      0.00000
    190       6.3370      0.00000
 k-point    10 :       0.0000    0.0000    0.3333
  band No.  band energies     occupation
    187       1.1095      2.00000
    188       1.3538      2.00000
    189       5.7222      0.00000
    190       6.2529      0.00000
```

The valence top lies at (0.5, 0, 0) and the conduction bottom at (0, 0, 0.5), so the gap is 5.6589 − 1.4113 = 4.248 eV. Among these points the least direct gap is 4.306 eV, at (0, 0, 0.5). At the same settings the hybrid thus changes the gap by +0.724 eV. Those settings, with no rVV10, a lower cutoff and fewer points, take the gap from r²SCAN+rVV10's 3.482 to 3.523 eV, which no error bar here covers. Against the gap of the spectrum's own bands, HSE06's lies 4.2476 − 3.4823 = 0.7653 eV higher. Moving all their empty levels up by that puts their least direct gap at 3.524 + 0.765 = 4.29 eV.

For an error bar both were run again on a 2×1×1 mesh. First r²SCAN, then HSE06:

```
 k-point     2 :       0.5000    0.0000    0.0000
  band No.  band energies     occupation
    187       1.4557      2.00000
    188       1.8158      2.00000
    189       5.7707      0.00000
    190       6.0702      0.00000
 k-point     4 :       0.0000    0.0000    0.3333
  band No.  band energies     occupation
    187       1.5188      2.00000
    188       1.7649      2.00000
    189       5.3984      0.00000
    190       5.9453      0.00000
```

```
 k-point     2 :       0.5000    0.0000    0.0000
  band No.  band energies     occupation
    187       1.0297      2.00000
    188       1.4036      2.00000
    189       6.1115      0.00000
    190       6.3963      0.00000
 k-point     4 :       0.0000    0.0000    0.3333
  band No.  band energies     occupation
    187       1.1067      2.00000
    188       1.3445      2.00000
    189       5.7218      0.00000
    190       6.2545      0.00000
```

Here the gaps are 5.3984 − 1.8158 = 3.583 eV and 5.7218 − 1.4036 = 4.318 eV, so the hybrid's change is +0.736 eV. HSE06's gaps on the two meshes differ by |4.2476 − 4.3182| = 0.0706 eV.

Heavy atoms' orbitals make up part of the band edges, so r²SCAN was also run with spinors and spin–orbit coupling, self-consistently on a 2×2×1 mesh with the band edges' own points added. These are the edges without the coupling, and then with it, where each level holds one electron.

```
 k-point     2 :       0.5000    0.0000    0.0000
  band No.  band energies     occupation
    187       1.4535      2.00000
    188       1.8132      2.00000
    189       5.7700      0.00000
    190       6.0688      0.00000
 k-point     6 :       0.0000    0.0000    0.3333
  band No.  band energies     occupation
    187       1.5165      2.00000
    188       1.7624      2.00000
    189       5.3979      0.00000
    190       5.9434      0.00000
```

```
 k-point     2 :       0.5000    0.0000    0.0000
  band No.  band energies     occupation
    373       1.4516      1.00000
    374       1.4517      1.00000
    375       1.8112      1.00000
    376       1.8114      1.00000
    377       5.7552      0.00000
    378       5.7552      0.00000
    379       6.0504      0.00000
    380       6.0504      0.00000
 k-point     6 :       0.0000    0.0000    0.3333
  band No.  band energies     occupation
    373       1.5145      1.00000
    374       1.5150      1.00000
    375       1.7603      1.00000
    376       1.7605      1.00000
    377       5.3870      0.00000
    378       5.3906      0.00000
    379       5.9238      0.00000
    380       5.9284      0.00000
```

The gap goes from 5.3979 − 1.8132 = 3.585 eV to 5.3870 − 1.8114 = 3.576 eV, a change of -0.009 eV. Added to HSE06's gap, that gives 4.24 eV. The spectrum below leaves the coupling out.

#### Which transitions are allowed

A transition's oscillator strength along an axis is f = ΔE |r|² / (ħ²/2m), with r the dipole between its two states, read from VASP's file WAVEDER. It is added up over degenerate levels, for one spin. ħ²/2m is 3.810 eV Å². Here and below, physical constants are CODATA's. V1 is the highest filled band and C1 the lowest empty one. Here a transition counts as allowed if f reaches 0.05 along some axis, as forbidden if it stays under 0.001, and as weak in between. These are the lowest at the points of the further run, among those from at most the 11 highest filled bands to at most the 7 lowest empty ones, with r²SCAN+rVV10's own energies.

At (0, 0, 0.5):

| ΔE (eV) | From | To | r² along x, y, z (Å²) | f along x | f along y | f along z | Kind |
| --- | --- | --- | --- | --- | --- | --- | --- |
| 3.524 | V1 (O p 55%, Sn s 25% and Sn p 17%) | C1 (Sn p 31%, O s 26%, Ge s 18% and O p 17%) | 0.0021, 0.0171, 0.0002 | 0.0020 | 0.0158 | 0.0001 | weak |
| 3.766 | V2 (O p 50%, Sn s 26% and Sn p 19%) | C1 (Sn p 31%, O s 26%, Ge s 18% and O p 17%) | 0.0062, 0.0012, 0.0031 | 0.0061 | 0.0012 | 0.0031 | weak |
| 4.052 | V3 (O p 54%, Sn s 26% and Sn p 15%) | C1 (Sn p 31%, O s 26%, Ge s 18% and O p 17%) | 0.0003, 0.0001, 0.0010 | 0.0003 | 0.0001 | 0.0011 | weak |
| 4.132 | V1 (O p 55%, Sn s 25% and Sn p 17%) | C2 (Sn p 44%, O p 24%, O s 14% and Ge s 12%) | 0.0047, 0.0009, 0.0000 | 0.0051 | 0.0010 | 0.0000 | weak |
| 4.375 | V2 (O p 50%, Sn s 26% and Sn p 19%) | C2 (Sn p 44%, O p 24%, O s 14% and Ge s 12%) | 0.1893, 0.0782, 0.0273 | 0.2173 | 0.0898 | 0.0313 | allowed |
| 4.506 | V1 (O p 55%, Sn s 25% and Sn p 17%) | C3 (Sn p 50%, O p 21% and O s 13%) | 0.0007, 0.0022, 0.0006 | 0.0008 | 0.0026 | 0.0007 | weak |
| 4.513 | V4 (O p 61%, Sn s 21% and Sn p 11%) | C1 (Sn p 31%, O s 26%, Ge s 18% and O p 17%) | 0.0063, 0.0010, 0.8485 | 0.0075 | 0.0011 | 1.0052 | allowed |
| 4.661 | V3 (O p 54%, Sn s 26% and Sn p 15%) | C2 (Sn p 44%, O p 24%, O s 14% and Ge s 12%) | 0.2957, 0.1599, 0.0468 | 0.3617 | 0.1956 | 0.0572 | allowed |
| 4.748 | V2 (O p 50%, Sn s 26% and Sn p 19%) | C3 (Sn p 50%, O p 21% and O s 13%) | 0.4618, 0.0884, 0.0317 | 0.5755 | 0.1102 | 0.0395 | allowed |
| 4.972 | V5 (O p 97%) | C1 (Sn p 31%, O s 26%, Ge s 18% and O p 17%) | 0.0001, 0.0002, 0.0020 | 0.0001 | 0.0003 | 0.0026 | weak |
| 4.979 | V1 (O p 55%, Sn s 25% and Sn p 17%) | C4 (Sn p 36%, O p 26%, Ge s 17% and O s 12%) | 0.0000, 0.1675, 0.0000 | 0.0000 | 0.2189 | 0.0000 | allowed |
| 5.006 | V6 (O p 96%) | C1 (Sn p 31%, O s 26%, Ge s 18% and O p 17%) | 0.0208, 0.0114, 0.0479 | 0.0273 | 0.0150 | 0.0629 | allowed |

At (0.333, 0, 0):

| ΔE (eV) | From | To | r² along x, y, z (Å²) | f along x | f along y | f along z | Kind |
| --- | --- | --- | --- | --- | --- | --- | --- |
| 3.890 | V1 (O p 54%, Sn s 25% and Sn p 18%) | C1 (Sn p 36%, O p 23%, O s 19% and Ge s 17%) | 0.0032, 0.0180, 0.0001 | 0.0032 | 0.0184 | 0.0001 | weak |
| 4.170 | V1 (O p 54%, Sn s 25% and Sn p 18%) | C2 (Sn p 42%, O p 23%, O s 15% and Ge s 14%) | 0.0385, 0.0073, 0.0005 | 0.0421 | 0.0080 | 0.0006 | weak |
| 4.226 | V2 (O p 53%, Sn s 24% and Sn p 18%) | C1 (Sn p 36%, O p 23%, O s 19% and Ge s 17%) | 0.0032, 0.0035, 0.0004 | 0.0035 | 0.0039 | 0.0005 | weak |
| 4.460 | V3 (O p 56%, Sn s 24% and Sn p 14%) | C1 (Sn p 36%, O p 23%, O s 19% and Ge s 17%) | 0.0006, 0.0002, 0.0007 | 0.0008 | 0.0003 | 0.0009 | forbidden |
| 4.506 | V2 (O p 53%, Sn s 24% and Sn p 18%) | C2 (Sn p 42%, O p 23%, O s 15% and Ge s 14%) | 0.0740, 0.0487, 0.0164 | 0.0875 | 0.0575 | 0.0194 | allowed |
| 4.576 | V1 (O p 54%, Sn s 25% and Sn p 18%) | C3 (Sn p 41%, O p 22%, O s 14% and Ge s 14%) | 0.0154, 0.0046, 0.0001 | 0.0185 | 0.0055 | 0.0002 | weak |
| 4.740 | V3 (O p 56%, Sn s 24% and Sn p 14%) | C2 (Sn p 42%, O p 23%, O s 15% and Ge s 14%) | 0.2106, 0.1818, 0.0706 | 0.2620 | 0.2262 | 0.0878 | allowed |
| 4.810 | V1 (O p 54%, Sn s 25% and Sn p 18%) | C4 (Sn p 42%, O p 23% and O s 12%) | 0.0033, 0.0084, 0.0004 | 0.0042 | 0.0106 | 0.0005 | weak |
| 4.912 | V2 (O p 53%, Sn s 24% and Sn p 18%) | C3 (Sn p 41%, O p 22%, O s 14% and Ge s 14%) | 0.1244, 0.0217, 0.0097 | 0.1604 | 0.0280 | 0.0125 | allowed |
| 4.937 | V4 (O p 56%, Sn s 23% and Sn p 12%) | C1 (Sn p 36%, O p 23%, O s 19% and Ge s 17%) | 0.0292, 0.0005, 0.5151 | 0.0378 | 0.0007 | 0.6675 | allowed |
| 5.074 | V1 (O p 54%, Sn s 25% and Sn p 18%) | C5 (Sn p 45%, O p 23% and O s 11%) | 0.3620, 0.0542, 0.0003 | 0.4821 | 0.0722 | 0.0003 | allowed |
| 5.146 | V2 (O p 53%, Sn s 24% and Sn p 18%) | C4 (Sn p 42%, O p 23% and O s 12%) | 0.1767, 0.0268, 0.0261 | 0.2387 | 0.0362 | 0.0352 | allowed |

At (0, 0, 0.333):

| ΔE (eV) | From | To | r² along x, y, z (Å²) | f along x | f along y | f along z | Kind |
| --- | --- | --- | --- | --- | --- | --- | --- |
| 3.586 | V1 (O p 55%, Sn s 25% and Sn p 17%) | C1 (Sn p 32%, O s 25%, O p 18% and Ge s 18%) | 0.0022, 0.0173, 0.0002 | 0.0021 | 0.0162 | 0.0001 | weak |
| 3.831 | V2 (O p 50%, Sn s 26% and Sn p 19%) | C1 (Sn p 32%, O s 25%, O p 18% and Ge s 18%) | 0.0062, 0.0026, 0.0024 | 0.0063 | 0.0026 | 0.0024 | weak |
| 4.113 | V3 (O p 54%, Sn s 26% and Sn p 15%) | C1 (Sn p 32%, O s 25%, O p 18% and Ge s 18%) | 0.0017, 0.0007, 0.0007 | 0.0019 | 0.0007 | 0.0008 | weak |
| 4.133 | V1 (O p 55%, Sn s 25% and Sn p 17%) | C2 (Sn p 44%, O p 24%, O s 14% and Ge s 12%) | 0.0045, 0.0013, 0.0001 | 0.0048 | 0.0014 | 0.0001 | weak |
| 4.378 | V2 (O p 50%, Sn s 26% and Sn p 19%) | C2 (Sn p 44%, O p 24%, O s 14% and Ge s 12%) | 0.1789, 0.0749, 0.0259 | 0.2055 | 0.0860 | 0.0297 | allowed |
| 4.508 | V1 (O p 55%, Sn s 25% and Sn p 17%) | C3 (Sn p 50%, O p 21% and O s 12%) | 0.0005, 0.0023, 0.0005 | 0.0006 | 0.0027 | 0.0006 | weak |
| 4.604 | V4 (O p 60%, Sn s 21% and Sn p 11%) | C1 (Sn p 32%, O s 25%, O p 18% and Ge s 18%) | 0.0063, 0.0009, 0.7165 | 0.0076 | 0.0010 | 0.8657 | allowed |
| 4.660 | V3 (O p 54%, Sn s 26% and Sn p 15%) | C2 (Sn p 44%, O p 24%, O s 14% and Ge s 12%) | 0.2876, 0.1555, 0.0491 | 0.3518 | 0.1902 | 0.0601 | allowed |
| 4.753 | V2 (O p 50%, Sn s 26% and Sn p 19%) | C3 (Sn p 50%, O p 21% and O s 12%) | 0.4306, 0.0816, 0.0299 | 0.5372 | 0.1018 | 0.0373 | allowed |
| 4.894 | V1 (O p 55%, Sn s 25% and Sn p 17%) | C4 (Sn p 35%, O p 26%, Ge s 16% and O s 13%) | 0.0010, 0.0374, 0.0001 | 0.0012 | 0.0481 | 0.0002 | weak |
| 5.028 | V5 (O p 97%) | C1 (Sn p 32%, O s 25%, O p 18% and Ge s 18%) | 0.0000, 0.0001, 0.0017 | 0.0000 | 0.0002 | 0.0022 | weak |
| 5.035 | V3 (O p 54%, Sn s 26% and Sn p 15%) | C3 (Sn p 50%, O p 21% and O s 12%) | 0.0998, 0.0992, 0.0303 | 0.1318 | 0.1310 | 0.0401 | allowed |

At Γ:

| ΔE (eV) | From | To | r² along x, y, z (Å²) | f along x | f along y | f along z | Kind |
| --- | --- | --- | --- | --- | --- | --- | --- |
| 3.894 | V1 (O p 55%, Sn s 24% and Sn p 17%) | C1 (Sn p 36%, O p 23%, O s 19% and Ge s 17%) | 0.0038, 0.0209, 0.0000 | 0.0039 | 0.0213 | 0.0000 | weak |
| 4.060 | V1 (O p 55%, Sn s 24% and Sn p 17%) | C2 (Sn p 37%, O p 24%, O s 17% and Ge s 16%) | 0.0019, 0.0020, 0.0002 | 0.0020 | 0.0021 | 0.0002 | weak |
| 4.147 | V2 (O p 50%, Sn s 26% and Sn p 19%) | C1 (Sn p 36%, O p 23%, O s 19% and Ge s 17%) | 0.0079, 0.0070, 0.0009 | 0.0086 | 0.0076 | 0.0010 | weak |
| 4.313 | V2 (O p 50%, Sn s 26% and Sn p 19%) | C2 (Sn p 37%, O p 24%, O s 17% and Ge s 16%) | 0.1204, 0.0587, 0.0213 | 0.1363 | 0.0664 | 0.0241 | allowed |
| 4.416 | V3 (O p 54%, Sn s 26% and Sn p 15%) | C1 (Sn p 36%, O p 23%, O s 19% and Ge s 17%) | 0.0073, 0.0037, 0.0011 | 0.0085 | 0.0043 | 0.0013 | weak |
| 4.443 | V1 (O p 55%, Sn s 24% and Sn p 17%) | C3 (Sn p 46%, O p 21% and O s 16%) | 0.0008, 0.0009, 0.0000 | 0.0009 | 0.0011 | 0.0000 | weak |
| 4.582 | V3 (O p 54%, Sn s 26% and Sn p 15%) | C2 (Sn p 37%, O p 24%, O s 17% and Ge s 16%) | 0.1913, 0.0954, 0.0363 | 0.2301 | 0.1148 | 0.0436 | allowed |
| 4.632 | V1 (O p 55%, Sn s 24% and Sn p 17%) | C4 (Sn p 42%, O p 23% and O s 15%) | 0.0031, 0.0005, 0.0006 | 0.0038 | 0.0006 | 0.0007 | weak |
| 4.696 | V2 (O p 50%, Sn s 26% and Sn p 19%) | C3 (Sn p 46%, O p 21% and O s 16%) | 0.0319, 0.0049, 0.0044 | 0.0393 | 0.0060 | 0.0055 | weak |
| 4.884 | V2 (O p 50%, Sn s 26% and Sn p 19%) | C4 (Sn p 42%, O p 23% and O s 15%) | 0.5998, 0.1067, 0.0175 | 0.7689 | 0.1368 | 0.0225 | allowed |
| 4.965 | V3 (O p 54%, Sn s 26% and Sn p 15%) | C3 (Sn p 46%, O p 21% and O s 16%) | 0.1804, 0.1487, 0.0630 | 0.2351 | 0.1938 | 0.0820 | allowed |
| 5.000 | V4 (O p 59%, Sn s 21% and Sn p 11%) | C1 (Sn p 36%, O p 23%, O s 19% and Ge s 17%) | 0.0052, 0.0001, 0.3396 | 0.0068 | 0.0001 | 0.4457 | allowed |

The lowest transition, at (0, 0, 0.5), goes from O p 55%, Sn s 25% and Sn p 17% to Sn p 31%, O s 26%, Ge s 18% and O p 17%. It is weak, with f = 0.016 along y. The lowest allowed one at the points listed lies 0.789 eV higher, at Γ.

#### The spectrum

These are rows of VASP's imaginary part, every 0.1 eV and then every 0.5, on the 3×3×2 mesh, from just under the gap, before any shift.

```
  frequency dependent IMAGINARY DIELECTRIC FUNCTION (independent particle, no local field effects) density-density
     E(ev)      X         Y         Z        XY        YZ        ZX
    3.300000    0.000000    0.000000    0.000000    0.000000    0.000000    0.000000
    3.400000    0.000000    0.000000    0.000000    0.000000    0.000000    0.000000
    3.500000    0.000000    0.000000    0.000000    0.000000    0.000000    0.000000
    3.600000    0.000498    0.001572    0.000025   -0.000829   -0.000119    0.000077
    3.700000    0.002678    0.008448    0.000135   -0.004456   -0.000637    0.000413
    3.800000    0.007123    0.021501    0.000534   -0.011481   -0.001687    0.001159
    3.900000    0.028967    0.064897    0.003990   -0.038684   -0.004278    0.003801
    4.000000    0.056831    0.093233    0.011413   -0.063885   -0.011125    0.010345
    4.100000    0.085016    0.090621    0.030682   -0.068198   -0.022991    0.024541
    4.200000    0.269575    0.132545    0.075939   -0.112146   -0.064631    0.070701
    4.300000    0.067002    0.043448    0.040509   -0.025156   -0.027392    0.027914
    4.400000    0.931545    0.492975    0.171520   -0.645410   -0.269232    0.348598
    4.500000    0.425015    0.281486    0.197845   -0.301540   -0.203698    0.203054
    4.600000    0.210595    0.063247    0.226825    0.001581   -0.047607   -0.041480
    4.700000    0.663977    0.347494    0.784514    0.387788   -0.267754   -0.349734
    4.800000    3.501315    1.342298    2.415909    0.083566   -1.039034   -0.499863
    4.900000    1.042020    0.418342    3.366701   -0.086768   -0.377375   -0.423249
    5.000000    2.462626    0.797733    0.974696   -0.587603   -0.095290   -0.006800
    5.100000    1.895780    1.194987    1.004903   -0.041632   -0.335671   -0.218790
    5.200000    1.945544    1.923131    1.102553    0.218112   -0.555230   -0.142181
    5.300000    0.506409    0.549532    0.434502    0.082098   -0.118357    0.051088
    5.400000    0.648614    0.438126    0.826559    0.137087    0.002733    0.451604
    5.500000    1.167100    0.430215    1.440181    0.262550    0.175127    0.475893
    5.600000    0.813161    0.450977    2.902410    0.123153    0.223912    0.185060
    5.700000    1.018154    1.267928    3.513637    0.210036   -0.358942    0.111969
    5.800000    1.921269    1.072090    2.370352    0.419255   -0.568910    0.885282
    5.900000    1.472153    1.026224    2.225565    0.329625   -0.383759    0.094873
    6.000000    1.916903    0.690588    2.006279    0.305883    0.212622    0.305082
    6.100000    1.195108    0.795805    1.198775    0.309333    0.046637    0.038336
    6.200000    1.071569    1.080064    0.571774    0.254629    0.010136   -0.007433
    6.300000    1.528254    1.190919    0.630324    0.278740    0.256497    0.035203
    6.400000    1.225182    1.163673    0.724726    0.344130    0.204363   -0.081173
    6.500000    1.372141    1.238448    0.885156    0.154518    0.248066   -0.023002
    6.600000    1.629916    1.178037    0.905961    0.043127    0.193073    0.119507
    6.700000    1.906547    1.827477    1.466845    0.424254    0.253924    0.437799
    6.800000    1.600961    1.590649    1.148952    0.327985    0.072825    0.332973
    6.900000    1.229076    1.753628    0.945828    0.086100    0.027605    0.112958
    7.000000    1.364141    1.707461    1.033454   -0.026272    0.118331    0.192480
    7.100000    1.768130    2.507013    1.430339   -0.239677    0.187377    0.140113
    7.200000    1.400093    3.044379    1.336968   -0.040706    0.179707   -0.037106
    7.300000    1.429573    2.077229    1.249061   -0.137553    0.125069   -0.082675
    7.400000    1.504933    2.693482    1.271028   -0.072423    0.018431    0.059600
    7.500000    1.217845    1.755013    1.226533   -0.298742    0.013703    0.110144
    7.600000    1.397220    2.273832    1.604569   -0.403528    0.188907    0.075505
    7.700000    1.707583    1.963971    1.660791   -0.317436    0.175912   -0.102514
    7.800000    1.334661    2.122354    1.753291   -0.197821    0.081986   -0.134987
    7.900000    1.298910    1.997636    1.546535   -0.127759    0.046435   -0.063594
    8.000000    1.612075    2.048441    1.823021    0.010147    0.182717   -0.142234
    8.100000    1.566845    1.795680    1.690624   -0.271351    0.016075   -0.214373
    8.200000    1.681069    1.920116    2.091073   -0.175897   -0.164441   -0.113399
    8.300000    1.415467    1.764736    1.763065   -0.165574   -0.003219   -0.076618
    8.400000    1.214927    1.715301    1.738434   -0.150314   -0.088793   -0.044394
    8.500000    1.295951    1.682263    1.847116   -0.099437    0.024935   -0.124570
    8.600000    1.106125    1.553096    1.715328   -0.017967   -0.076360   -0.081891
    8.700000    1.063585    1.334659    1.682489    0.032523    0.142081   -0.036517
    8.800000    1.031444    1.365080    1.560611    0.004218    0.088012   -0.009018
    8.900000    1.042160    1.320371    1.417725   -0.064985    0.033770    0.039381
    9.000000    1.071422    1.296399    1.914223    0.058572    0.052401    0.026069
    9.100000    1.091823    1.122967    1.498393    0.010961   -0.003699   -0.045315
    9.200000    1.166448    1.195352    1.628248   -0.018435    0.033721    0.033138
    9.300000    1.259462    1.285590    1.836188   -0.000714   -0.090366    0.043405
    9.400000    1.341656    1.362383    1.822848   -0.051605   -0.049070    0.041063
    9.500000    1.156705    1.401775    1.712251   -0.171407   -0.051557    0.003879
    9.600000    1.216505    1.410607    1.700162   -0.010325   -0.122790    0.208976
    9.700000    1.492827    1.350752    1.589457   -0.134110   -0.186876    0.173196
    9.800000    1.612766    1.432306    1.805737   -0.045847   -0.130156    0.146901
    9.900000    1.771065    1.461644    1.736671   -0.064022   -0.125045    0.141145
   10.000000    1.831867    1.611521    1.851974   -0.123553   -0.062057   -0.043953
   10.100000    1.867860    1.640605    2.008712    0.044442   -0.080496    0.015249
   10.200000    2.205944    1.859605    1.994176    0.090574   -0.013152   -0.024407
   10.300000    2.182458    1.749948    2.144980   -0.025557   -0.035284    0.036442
   10.400000    2.169221    1.953253    1.964042   -0.013986   -0.032818    0.065792
   10.500000    2.003607    1.831885    1.980029   -0.089072   -0.174376    0.120026
   10.600000    2.165930    2.078438    2.388260   -0.159487    0.084453    0.072766
   10.700000    2.417096    2.220060    2.405832    0.000263    0.061205    0.078679
   10.800000    2.322631    2.173822    2.558616   -0.159206   -0.039961    0.132584
   10.900000    2.585096    2.558148    2.305994    0.000932    0.237610   -0.097199
   11.000000    2.585129    2.534987    2.645583    0.176977    0.100194   -0.147445
   11.100000    2.490768    2.374276    2.119829   -0.127948   -0.091139   -0.000348
   11.200000    2.437164    2.806589    2.720779   -0.122114    0.023440    0.122865
   11.300000    2.549585    2.715426    2.698348   -0.229817   -0.034569   -0.022766
   11.400000    2.414098    2.350823    2.444663   -0.053378   -0.057034   -0.075360
   11.500000    2.521092    2.482339    2.645008   -0.126668    0.121749    0.077979
   11.600000    2.367993    2.510933    2.608571    0.112355   -0.146146   -0.098115
   11.700000    2.379513    2.501724    2.742854    0.130097   -0.176539   -0.177871
   11.800000    2.602497    2.928676    2.575183   -0.080411    0.121086   -0.116154
   11.900000    2.225161    2.289433    2.341168    0.037641    0.015112   -0.168706
   12.000000    2.517283    2.589302    2.421223   -0.010566    0.010561   -0.016748
   12.100000    2.358491    2.571151    2.314094   -0.072566    0.010804   -0.122896
   12.200000    2.470995    2.371026    2.345362    0.014193   -0.049533   -0.032963
   12.300000    2.525725    2.691700    2.444388    0.033838   -0.059290   -0.025241
   12.400000    1.982834    2.341702    2.173575    0.015787    0.044397    0.091450
   12.500000    2.080777    2.209476    2.259668    0.032830    0.012307    0.017419
   12.600000    2.115664    2.016259    2.132161    0.113934   -0.024447   -0.008341
   12.700000    2.093928    2.328924    2.212151    0.049421   -0.035376    0.004939
   12.800000    2.094636    2.314250    1.988959   -0.003364   -0.165653    0.161670
   12.900000    2.222966    2.239018    2.106984    0.041749   -0.038988    0.168585
   13.000000    2.398523    2.302950    2.146160    0.070568   -0.016847    0.123602
   13.100000    2.145402    1.948117    1.873294    0.017030    0.082169    0.163258
   13.200000    2.150753    2.125023    2.071115    0.034553   -0.072563    0.074946
   13.300000    1.978489    2.005682    1.867507    0.076218   -0.092526    0.180179
   13.400000    2.187826    1.976120    1.874395   -0.074823   -0.097601    0.053338
   13.500000    1.835611    1.942987    1.797813   -0.094382   -0.083216    0.054471
   14.000000    1.964406    2.364626    1.598085   -0.193684   -0.189497    0.142633
   14.500000    1.837939    1.915386    1.714422   -0.099396   -0.034974    0.181166
   15.000000    1.679916    1.587747    1.611939   -0.017999    0.039896    0.056929
   15.500000    1.842273    1.828671    1.600669   -0.078959   -0.028868    0.090685
   16.000000    1.635222    1.599986    1.612793    0.014748   -0.048220    0.030711
   16.500000    1.593427    1.640251    1.597502   -0.059445   -0.050518    0.104554
   17.000000    1.569436    1.609722    1.750541   -0.014107   -0.040376    0.174498
   17.500000    1.596562    1.439359    1.747816    0.013835    0.060668   -0.005463
   18.000000    1.491806    1.409131    1.566469    0.057991   -0.044856   -0.048560
   18.500000    1.462665    1.585893    1.588327    0.065605    0.106236   -0.132405
   19.000000    1.399603    1.353078    1.399060    0.075666    0.034917   -0.036030
   19.500000    1.149624    1.176806    1.200694    0.067961    0.008380   -0.045341
   20.000000    1.072813    1.134545    0.996494    0.005667    0.050704   -0.058875
   20.500000    1.003237    0.940012    0.939988    0.017036    0.009459    0.038131
   21.000000    0.934710    0.910465    0.890597   -0.032654    0.014080   -0.011851
   21.500000    0.798368    0.790659    0.801653   -0.025485    0.025687   -0.041251
   22.000000    0.722006    0.710136    0.682440    0.010770    0.008201   -0.033489
   22.500000    0.639214    0.629940    0.669257    0.020657    0.004147   -0.051853
   23.000000    0.569834    0.607273    0.593350    0.003361    0.020226   -0.029265
   23.500000    0.572210    0.544194    0.567694   -0.009720    0.043398   -0.027736
   24.000000    0.579614    0.546839    0.581433    0.009364    0.020556   -0.010587
```

Every transition under 30 eV was moved up by the 0.765 eV that brings the gap to HSE06's, with its dipole kept, and ε₁ was found again. That takes the mean static permittivity from 2.73 to 2.61, with principal values from 2.56 to 2.66.

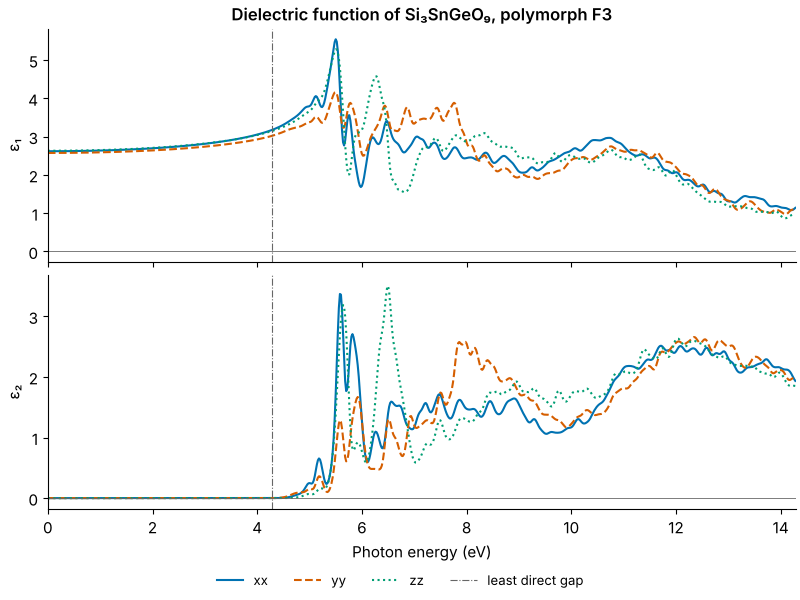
Ordering F3-24 (P1). The real (top) and imaginary (bottom) diagonal parts of the dielectric tensor from independent transitions in r²SCAN+rVV10, moved up by 0.77 eV to HSE06's gap, smoothed by 0.05 eV.

The table gives the tensor that results, in the axes above, each value as a mean over 0.02 eV. The complex index is n + ik = √ε, the absorption coefficient is α = 4πk/λ, and the reflectance face on is |(√ε − 1)/(√ε + 1)|². In the table n, k and α are those of the mean of the tensor's diagonal, and R is the mean over its three principal polarisations.

| Energy (eV) | ε₁ xx | ε₁ yy | ε₁ zz | ε₁ xy | ε₁ xz | ε₁ yz | ε₂ xx | ε₂ yy | ε₂ zz | ε₂ xy | ε₂ xz | ε₂ yz | n | k | α (1/µm) | R (%) |
| --- | --- | --- | --- | --- | --- | --- | --- | --- | --- | --- | --- | --- | --- | --- | --- | --- |
| 0.0 | 2.62 | 2.57 | 2.63 | 0.00 | 0.03 | -0.03 | 0.00 | 0.00 | 0.00 | 0.00 | 0.00 | 0.00 | 1.615 | 0.000 | 0.00 | 5.5 |
| 0.5 | 2.62 | 2.58 | 2.63 | 0.00 | 0.03 | -0.03 | 0.00 | 0.00 | 0.00 | 0.00 | 0.00 | 0.00 | 1.616 | 0.000 | 0.00 | 5.5 |
| 1.0 | 2.64 | 2.59 | 2.65 | 0.00 | 0.03 | -0.03 | 0.00 | 0.00 | 0.00 | 0.00 | 0.00 | 0.00 | 1.620 | 0.000 | 0.00 | 5.6 |
| 1.5 | 2.66 | 2.61 | 2.67 | 0.00 | 0.03 | -0.03 | 0.00 | 0.00 | 0.00 | 0.00 | 0.00 | 0.00 | 1.627 | 0.000 | 0.00 | 5.7 |
| 2.0 | 2.69 | 2.64 | 2.71 | 0.00 | 0.03 | -0.03 | 0.00 | 0.00 | 0.00 | 0.00 | 0.00 | 0.00 | 1.637 | 0.000 | 0.00 | 5.8 |
| 2.5 | 2.74 | 2.68 | 2.75 | 0.00 | 0.04 | -0.04 | 0.00 | 0.00 | 0.00 | 0.00 | 0.00 | 0.00 | 1.651 | 0.000 | 0.00 | 6.0 |
| 3.0 | 2.81 | 2.74 | 2.82 | 0.00 | 0.04 | -0.04 | 0.00 | 0.00 | 0.00 | 0.00 | 0.00 | 0.00 | 1.670 | 0.000 | 0.00 | 6.3 |
| 3.3 | 2.87 | 2.78 | 2.87 | 0.00 | 0.04 | -0.05 | 0.00 | 0.00 | 0.00 | 0.00 | 0.00 | 0.00 | 1.685 | 0.000 | 0.00 | 6.5 |
| 3.4 | 2.89 | 2.80 | 2.89 | -0.01 | 0.04 | -0.05 | 0.00 | 0.00 | 0.00 | 0.00 | 0.00 | 0.00 | 1.690 | 0.000 | 0.00 | 6.6 |
| 3.5 | 2.91 | 2.81 | 2.91 | -0.01 | 0.04 | -0.05 | 0.00 | 0.00 | 0.00 | 0.00 | 0.00 | 0.00 | 1.696 | 0.000 | 0.00 | 6.7 |
| 3.6 | 2.93 | 2.83 | 2.93 | -0.01 | 0.04 | -0.06 | 0.00 | 0.00 | 0.00 | 0.00 | 0.00 | 0.00 | 1.703 | 0.000 | 0.00 | 6.8 |
| 3.7 | 2.96 | 2.85 | 2.96 | -0.01 | 0.04 | -0.06 | 0.00 | 0.00 | 0.00 | 0.00 | 0.00 | 0.00 | 1.710 | 0.000 | 0.00 | 6.9 |
| 3.8 | 2.99 | 2.88 | 2.98 | -0.01 | 0.04 | -0.06 | 0.00 | 0.00 | 0.00 | 0.00 | 0.00 | 0.00 | 1.717 | 0.000 | 0.00 | 7.0 |
| 3.9 | 3.02 | 2.90 | 3.01 | -0.01 | 0.04 | -0.07 | 0.00 | 0.00 | 0.00 | 0.00 | 0.00 | 0.00 | 1.725 | 0.000 | 0.00 | 7.1 |
| 4.0 | 3.05 | 2.93 | 3.04 | -0.01 | 0.04 | -0.07 | 0.00 | 0.00 | 0.00 | 0.00 | 0.00 | 0.00 | 1.734 | 0.000 | 0.00 | 7.2 |
| 4.1 | 3.09 | 2.96 | 3.07 | -0.01 | 0.05 | -0.07 | 0.00 | 0.00 | 0.00 | 0.00 | 0.00 | 0.00 | 1.744 | 0.000 | 0.00 | 7.3 |
| 4.2 | 3.13 | 2.99 | 3.11 | -0.02 | 0.05 | -0.08 | 0.00 | 0.00 | 0.00 | 0.00 | 0.00 | 0.00 | 1.754 | 0.000 | 0.00 | 7.5 |
| 4.3 | 3.18 | 3.03 | 3.15 | -0.02 | 0.05 | -0.09 | 0.00 | 0.00 | 0.00 | 0.00 | 0.00 | 0.00 | 1.766 | 0.000 | 0.00 | 7.7 |
| 4.4 | 3.24 | 3.07 | 3.20 | -0.03 | 0.05 | -0.10 | 0.00 | 0.00 | 0.00 | 0.00 | 0.00 | 0.00 | 1.780 | 0.000 | 0.02 | 7.9 |
| 4.5 | 3.31 | 3.12 | 3.25 | -0.04 | 0.05 | -0.11 | 0.00 | 0.01 | 0.00 | -0.01 | 0.00 | 0.00 | 1.796 | 0.002 | 0.07 | 8.1 |
| 4.6 | 3.39 | 3.19 | 3.32 | -0.06 | 0.06 | -0.12 | 0.01 | 0.04 | 0.00 | -0.02 | 0.00 | 0.00 | 1.816 | 0.005 | 0.22 | 8.4 |
| 4.7 | 3.48 | 3.22 | 3.39 | -0.06 | 0.06 | -0.14 | 0.04 | 0.08 | 0.01 | -0.05 | 0.01 | -0.01 | 1.834 | 0.011 | 0.52 | 8.7 |
| 4.8 | 3.58 | 3.25 | 3.48 | -0.05 | 0.07 | -0.16 | 0.06 | 0.10 | 0.01 | -0.07 | 0.01 | -0.01 | 1.854 | 0.016 | 0.77 | 9.0 |
| 4.9 | 3.75 | 3.31 | 3.58 | -0.06 | 0.09 | -0.19 | 0.12 | 0.09 | 0.04 | -0.07 | 0.04 | -0.03 | 1.884 | 0.022 | 1.11 | 9.4 |
| 5.0 | 3.78 | 3.40 | 3.66 | -0.06 | 0.06 | -0.20 | 0.37 | 0.24 | 0.09 | -0.19 | 0.09 | -0.09 | 1.902 | 0.061 | 3.08 | 9.7 |
| 5.1 | 4.21 | 3.58 | 3.84 | -0.26 | 0.15 | -0.30 | 0.14 | 0.07 | 0.04 | -0.09 | 0.06 | -0.04 | 1.968 | 0.021 | 1.09 | 10.6 |
| 5.2 | 3.68 | 3.35 | 3.97 | 0.29 | -0.15 | -0.16 | 0.78 | 0.45 | 0.18 | -0.55 | 0.31 | -0.26 | 1.919 | 0.123 | 6.47 | 10.4 |
| 5.3 | 3.96 | 3.42 | 4.21 | 0.42 | -0.31 | -0.15 | 0.07 | 0.04 | 0.09 | 0.00 | -0.02 | -0.03 | 1.966 | 0.017 | 0.92 | 10.5 |
| 5.4 | 4.76 | 3.87 | 4.79 | 0.40 | -0.35 | -0.41 | 0.38 | 0.14 | 0.38 | 0.07 | -0.10 | -0.09 | 2.117 | 0.070 | 3.85 | 12.8 |
| 5.5 | 5.96 | 4.37 | 5.46 | 0.13 | -0.35 | -0.70 | 1.20 | 0.64 | 1.23 | 0.55 | -0.54 | -0.49 | 2.305 | 0.222 | 12.37 | 15.9 |
| 5.6 | 3.08 | 3.27 | 4.65 | -0.20 | 0.15 | 0.24 | 4.67 | 1.72 | 3.28 | 0.13 | -1.03 | -1.35 | 2.068 | 0.780 | 44.28 | 18.1 |
| 5.7 | 3.29 | 3.45 | 2.15 | -0.26 | 0.61 | 0.50 | 0.67 | 0.20 | 3.39 | -0.07 | -0.48 | -0.24 | 1.768 | 0.401 | 23.19 | 12.3 |
| 5.8 | 2.98 | 3.93 | 2.39 | 0.38 | 0.42 | 0.16 | 3.94 | 1.60 | 0.28 | -1.21 | 0.23 | -0.13 | 1.839 | 0.528 | 31.02 | 12.9 |
| 5.9 | 2.27 | 3.54 | 3.09 | 0.61 | 0.46 | 0.14 | 2.95 | 1.94 | 1.01 | 0.37 | 0.13 | -0.32 | 1.807 | 0.544 | 32.53 | 12.1 |
| 6.0 | 1.48 | 2.30 | 3.05 | 0.23 | 0.46 | 0.45 | 1.11 | 1.28 | 0.80 | 0.33 | -0.17 | -0.37 | 1.549 | 0.343 | 20.88 | 7.2 |
| 6.1 | 2.45 | 2.70 | 3.75 | 0.20 | 0.65 | 0.41 | 0.49 | 0.55 | 0.52 | -0.05 | 0.17 | -0.11 | 1.729 | 0.150 | 9.28 | 7.3 |
| 6.2 | 3.24 | 3.13 | 4.44 | 0.37 | 0.57 | 0.43 | 0.90 | 0.49 | 1.00 | 0.30 | 0.63 | 0.14 | 1.909 | 0.208 | 13.09 | 10.1 |
| 6.3 | 2.75 | 3.33 | 4.85 | 0.06 | 0.03 | 0.14 | 1.08 | 0.45 | 2.17 | 0.20 | 0.42 | 0.24 | 1.936 | 0.319 | 20.36 | 11.1 |
| 6.4 | 3.00 | 3.71 | 3.64 | 0.14 | 0.10 | -0.29 | 0.60 | 0.32 | 2.53 | 0.14 | 0.18 | 0.17 | 1.882 | 0.306 | 19.84 | 10.9 |
| 6.5 | 3.57 | 3.55 | 2.88 | 0.27 | 0.49 | -0.26 | 1.63 | 1.68 | 4.55 | 0.32 | 0.44 | -0.72 | 1.946 | 0.673 | 44.34 | 15.1 |
| 6.6 | 2.91 | 3.37 | 2.39 | 0.18 | -0.35 | 0.28 | 1.48 | 0.73 | 1.89 | 0.24 | 0.65 | -0.39 | 1.744 | 0.390 | 26.12 | 10.3 |
| 6.7 | 2.84 | 3.04 | 1.58 | -0.01 | -0.08 | 0.77 | 1.42 | 0.78 | 1.69 | 0.24 | 0.12 | -0.03 | 1.627 | 0.399 | 27.09 | 9.0 |
| 6.8 | 2.45 | 3.51 | 1.42 | 0.03 | -0.28 | 0.32 | 1.19 | 0.63 | 1.55 | 0.34 | 0.23 | 0.19 | 1.607 | 0.349 | 24.05 | 8.3 |
| 6.9 | 2.73 | 3.98 | 1.60 | -0.01 | -0.16 | 0.29 | 1.16 | 1.71 | 1.00 | 0.41 | 0.08 | 0.00 | 1.707 | 0.378 | 26.47 | 8.7 |
| 7.0 | 2.92 | 3.32 | 2.11 | -0.12 | -0.08 | 0.42 | 1.08 | 1.07 | 0.54 | 0.21 | -0.03 | 0.05 | 1.689 | 0.265 | 18.83 | 7.4 |
| 7.1 | 2.83 | 3.42 | 2.53 | -0.02 | -0.09 | 0.31 | 1.49 | 1.19 | 0.64 | 0.35 | -0.02 | 0.27 | 1.740 | 0.318 | 22.90 | 8.6 |
| 7.2 | 3.09 | 3.52 | 2.87 | -0.19 | 0.13 | 0.26 | 1.81 | 1.31 | 0.92 | 0.58 | 0.12 | 0.35 | 1.816 | 0.371 | 27.06 | 10.2 |
| 7.3 | 2.71 | 3.41 | 2.72 | -0.34 | 0.10 | 0.04 | 1.22 | 1.30 | 0.79 | 0.10 | 0.05 | 0.23 | 1.746 | 0.315 | 23.33 | 8.6 |
| 7.4 | 2.78 | 3.77 | 3.01 | -0.03 | 0.09 | 0.03 | 1.51 | 1.17 | 0.95 | 0.17 | 0.08 | 0.12 | 1.815 | 0.333 | 24.95 | 9.7 |
| 7.5 | 2.47 | 3.59 | 2.65 | -0.27 | 0.00 | -0.04 | 1.80 | 1.97 | 1.40 | 0.43 | 0.40 | 0.14 | 1.772 | 0.487 | 36.99 | 10.7 |
| 7.6 | 2.39 | 3.50 | 2.65 | -0.53 | -0.21 | 0.07 | 1.37 | 1.23 | 0.89 | 0.16 | 0.13 | 0.01 | 1.721 | 0.338 | 26.06 | 8.7 |
| 7.7 | 2.60 | 3.59 | 2.86 | -0.50 | -0.09 | 0.14 | 1.27 | 1.78 | 0.95 | 0.01 | 0.16 | 0.02 | 1.777 | 0.374 | 29.20 | 9.5 |
| 7.8 | 2.77 | 4.20 | 3.10 | -0.44 | -0.19 | 0.28 | 1.57 | 2.66 | 1.17 | 0.00 | 0.19 | 0.29 | 1.893 | 0.476 | 37.66 | 11.8 |
| 7.9 | 2.43 | 3.09 | 2.91 | -0.29 | -0.23 | 0.01 | 1.65 | 2.43 | 1.33 | -0.14 | 0.18 | 0.24 | 1.753 | 0.515 | 41.21 | 10.7 |
| 8.0 | 2.48 | 2.61 | 2.85 | -0.30 | -0.23 | -0.02 | 1.47 | 2.97 | 1.29 | -0.10 | -0.10 | 0.31 | 1.719 | 0.555 | 45.03 | 10.9 |
| 8.1 | 2.50 | 3.08 | 2.95 | -0.29 | -0.03 | -0.03 | 1.45 | 2.17 | 1.23 | -0.16 | -0.03 | 0.12 | 1.749 | 0.462 | 37.97 | 10.0 |
| 8.2 | 2.35 | 2.48 | 3.13 | -0.40 | -0.03 | 0.20 | 1.44 | 2.19 | 1.39 | -0.23 | 0.08 | 0.16 | 1.701 | 0.492 | 40.91 | 9.8 |
| 8.3 | 2.55 | 2.60 | 3.11 | -0.28 | -0.17 | 0.00 | 1.29 | 1.96 | 1.41 | -0.31 | 0.08 | 0.06 | 1.720 | 0.453 | 38.07 | 9.6 |
| 8.4 | 2.65 | 2.32 | 3.06 | -0.06 | -0.28 | -0.04 | 1.58 | 2.59 | 1.83 | -0.35 | 0.05 | 0.39 | 1.734 | 0.576 | 49.06 | 11.4 |
| 8.5 | 2.24 | 2.30 | 2.87 | 0.05 | -0.23 | -0.14 | 1.53 | 2.29 | 1.69 | -0.31 | -0.13 | 0.25 | 1.666 | 0.551 | 47.50 | 10.3 |
| 8.6 | 2.40 | 1.99 | 2.72 | 0.02 | -0.12 | -0.23 | 1.39 | 1.98 | 1.86 | -0.21 | -0.12 | -0.03 | 1.631 | 0.535 | 46.67 | 9.7 |
| 8.7 | 2.54 | 2.14 | 2.81 | 0.07 | -0.13 | 0.02 | 1.44 | 1.93 | 1.73 | -0.07 | -0.13 | 0.08 | 1.661 | 0.512 | 45.13 | 9.6 |
| 8.8 | 2.39 | 2.24 | 2.75 | -0.10 | -0.07 | -0.04 | 1.63 | 1.87 | 1.69 | -0.09 | -0.23 | 0.19 | 1.654 | 0.524 | 46.69 | 9.6 |
| 8.9 | 2.31 | 1.98 | 2.71 | -0.01 | 0.07 | -0.35 | 1.71 | 1.91 | 1.91 | -0.35 | -0.23 | -0.10 | 1.629 | 0.566 | 51.05 | 10.0 |
| 9.0 | 2.04 | 1.86 | 2.30 | 0.04 | 0.05 | -0.07 | 1.53 | 1.65 | 1.90 | -0.13 | -0.07 | -0.12 | 1.539 | 0.550 | 50.13 | 8.8 |
| 9.1 | 2.09 | 2.05 | 2.50 | 0.04 | 0.05 | -0.06 | 1.35 | 1.72 | 1.73 | -0.13 | -0.10 | -0.02 | 1.572 | 0.509 | 46.96 | 8.6 |
| 9.2 | 2.18 | 1.91 | 2.45 | 0.13 | 0.03 | -0.01 | 1.13 | 1.55 | 1.65 | -0.12 | -0.04 | -0.10 | 1.548 | 0.466 | 43.45 | 7.8 |
| 9.3 | 2.16 | 1.94 | 2.39 | 0.15 | 0.10 | 0.04 | 1.47 | 1.67 | 1.99 | -0.03 | -0.15 | 0.03 | 1.569 | 0.545 | 51.36 | 9.0 |
| 9.4 | 2.18 | 1.91 | 2.34 | 0.08 | 0.13 | 0.06 | 1.16 | 1.43 | 1.61 | 0.05 | -0.05 | -0.03 | 1.533 | 0.457 | 43.51 | 7.5 |
| 9.5 | 2.23 | 2.03 | 2.30 | 0.01 | 0.10 | -0.02 | 1.06 | 1.41 | 1.63 | -0.02 | -0.01 | 0.19 | 1.544 | 0.442 | 42.55 | 7.4 |
| 9.6 | 2.36 | 2.06 | 2.31 | 0.01 | 0.14 | -0.11 | 1.14 | 1.36 | 1.52 | -0.01 | 0.02 | 0.05 | 1.559 | 0.430 | 41.85 | 7.4 |
| 9.7 | 2.42 | 2.07 | 2.72 | 0.06 | 0.06 | -0.07 | 1.08 | 1.24 | 1.59 | -0.04 | 0.06 | 0.07 | 1.603 | 0.407 | 39.97 | 7.6 |
| 9.8 | 2.52 | 2.10 | 2.28 | 0.02 | 0.02 | -0.12 | 1.09 | 1.32 | 1.73 | 0.05 | -0.02 | 0.02 | 1.578 | 0.437 | 43.42 | 7.8 |
| 9.9 | 2.60 | 2.25 | 2.48 | -0.04 | 0.11 | -0.10 | 1.16 | 1.15 | 1.55 | -0.02 | -0.06 | 0.07 | 1.614 | 0.398 | 39.95 | 7.7 |
| 10.0 | 2.61 | 2.40 | 2.53 | -0.03 | 0.13 | -0.19 | 1.13 | 1.23 | 1.75 | 0.03 | 0.13 | -0.04 | 1.639 | 0.417 | 42.24 | 8.2 |
| 10.1 | 2.75 | 2.46 | 2.41 | -0.08 | 0.08 | -0.09 | 1.31 | 1.34 | 1.72 | -0.01 | 0.01 | -0.02 | 1.654 | 0.440 | 45.09 | 8.7 |
| 10.2 | 2.60 | 2.49 | 2.41 | -0.08 | 0.08 | -0.10 | 1.20 | 1.30 | 1.69 | -0.04 | 0.12 | -0.02 | 1.637 | 0.426 | 44.04 | 8.3 |
| 10.3 | 2.78 | 2.42 | 2.35 | 0.03 | 0.16 | -0.16 | 1.31 | 1.51 | 1.95 | -0.09 | 0.02 | -0.09 | 1.658 | 0.480 | 50.11 | 9.2 |
| 10.4 | 2.96 | 2.40 | 2.31 | -0.08 | 0.06 | -0.11 | 1.43 | 1.39 | 1.75 | -0.05 | 0.27 | -0.10 | 1.664 | 0.458 | 48.29 | 8.9 |
| 10.5 | 2.92 | 2.53 | 2.46 | 0.02 | -0.02 | -0.01 | 1.54 | 1.40 | 1.65 | -0.10 | 0.17 | -0.14 | 1.686 | 0.454 | 48.31 | 9.2 |
| 10.6 | 2.86 | 2.57 | 2.46 | -0.01 | -0.09 | -0.04 | 1.54 | 1.35 | 1.65 | -0.04 | 0.12 | -0.15 | 1.683 | 0.451 | 48.42 | 9.1 |
| 10.7 | 2.92 | 2.68 | 2.58 | 0.01 | -0.09 | 0.05 | 1.73 | 1.48 | 1.75 | -0.07 | 0.10 | -0.07 | 1.719 | 0.480 | 52.07 | 9.8 |
| 10.8 | 2.93 | 2.71 | 2.65 | 0.08 | 0.03 | -0.02 | 1.98 | 1.77 | 2.10 | -0.06 | 0.04 | -0.12 | 1.754 | 0.556 | 60.91 | 11.1 |
| 10.9 | 2.81 | 2.66 | 2.40 | 0.02 | -0.08 | 0.09 | 1.99 | 1.76 | 2.07 | 0.04 | -0.02 | -0.04 | 1.716 | 0.566 | 62.53 | 10.9 |
| 11.0 | 2.77 | 2.64 | 2.57 | -0.10 | 0.03 | 0.04 | 2.11 | 1.77 | 2.08 | -0.07 | 0.10 | -0.01 | 1.730 | 0.574 | 63.99 | 11.1 |
| 11.1 | 2.64 | 2.66 | 2.42 | -0.06 | -0.01 | -0.08 | 2.20 | 1.77 | 2.05 | -0.11 | 0.11 | -0.06 | 1.708 | 0.587 | 66.04 | 11.0 |
| 11.2 | 2.60 | 2.61 | 2.48 | -0.10 | -0.03 | -0.08 | 2.13 | 1.92 | 2.04 | -0.09 | 0.06 | -0.11 | 1.708 | 0.595 | 67.51 | 11.1 |
| 11.3 | 2.58 | 2.68 | 2.64 | 0.04 | -0.07 | 0.14 | 2.09 | 2.10 | 2.22 | -0.09 | 0.05 | -0.13 | 1.736 | 0.616 | 70.51 | 11.7 |
| 11.4 | 2.54 | 2.56 | 2.20 | 0.15 | -0.14 | 0.00 | 2.20 | 2.17 | 2.58 | -0.13 | 0.01 | -0.14 | 1.701 | 0.681 | 78.71 | 12.4 |
| 11.5 | 2.33 | 2.44 | 2.15 | 0.04 | -0.13 | 0.06 | 2.24 | 2.22 | 2.34 | -0.03 | 0.05 | -0.01 | 1.665 | 0.681 | 79.36 | 12.0 |
| 11.6 | 2.51 | 2.57 | 2.14 | 0.04 | -0.18 | 0.08 | 2.43 | 1.98 | 2.22 | -0.06 | -0.09 | 0.05 | 1.684 | 0.656 | 77.15 | 11.8 |
| 11.7 | 2.32 | 2.48 | 2.24 | 0.05 | -0.05 | -0.08 | 2.48 | 2.35 | 2.41 | 0.04 | -0.04 | 0.14 | 1.690 | 0.713 | 84.61 | 12.7 |
| 11.8 | 2.09 | 2.35 | 1.87 | -0.14 | 0.09 | -0.17 | 2.29 | 2.24 | 2.31 | 0.05 | -0.12 | 0.04 | 1.613 | 0.706 | 84.47 | 12.1 |
| 11.9 | 2.00 | 2.36 | 2.20 | -0.02 | 0.07 | -0.05 | 2.55 | 2.45 | 2.33 | -0.15 | 0.04 | -0.10 | 1.653 | 0.740 | 89.20 | 12.8 |
| 12.0 | 2.17 | 2.19 | 1.96 | 0.01 | -0.06 | -0.05 | 2.31 | 2.40 | 2.71 | -0.06 | 0.05 | 0.04 | 1.636 | 0.756 | 91.97 | 13.0 |
| 12.1 | 1.95 | 2.02 | 1.75 | 0.15 | -0.06 | -0.06 | 2.62 | 2.56 | 2.66 | -0.06 | -0.04 | -0.10 | 1.604 | 0.816 | 100.04 | 13.9 |
| 12.2 | 1.82 | 2.02 | 1.80 | 0.01 | 0.04 | -0.04 | 2.33 | 2.56 | 2.38 | 0.02 | 0.04 | -0.08 | 1.572 | 0.770 | 95.18 | 12.8 |
| 12.3 | 1.84 | 1.99 | 1.63 | 0.13 | -0.12 | -0.13 | 2.46 | 2.58 | 2.53 | -0.08 | 0.03 | -0.05 | 1.570 | 0.804 | 100.18 | 13.5 |
| 12.4 | 1.66 | 1.66 | 1.49 | 0.00 | -0.02 | -0.02 | 2.47 | 2.68 | 2.55 | 0.00 | -0.10 | -0.10 | 1.521 | 0.843 | 105.96 | 13.9 |
| 12.5 | 1.75 | 1.75 | 1.38 | -0.03 | 0.05 | 0.08 | 2.27 | 2.51 | 2.49 | -0.01 | -0.13 | -0.06 | 1.507 | 0.804 | 101.91 | 13.1 |
| 12.6 | 1.54 | 1.49 | 1.30 | 0.07 | 0.06 | -0.01 | 2.54 | 2.52 | 2.43 | -0.02 | -0.10 | -0.01 | 1.471 | 0.850 | 108.51 | 13.8 |
| 12.7 | 1.61 | 1.64 | 1.31 | -0.06 | 0.15 | -0.01 | 2.23 | 2.33 | 2.30 | -0.07 | -0.10 | 0.04 | 1.462 | 0.782 | 100.70 | 12.4 |
| 12.8 | 1.37 | 1.55 | 1.25 | -0.02 | 0.10 | 0.01 | 2.38 | 2.58 | 2.23 | -0.03 | 0.02 | 0.03 | 1.443 | 0.830 | 107.70 | 13.3 |
| 12.9 | 1.57 | 1.44 | 1.33 | 0.05 | 0.14 | -0.04 | 2.44 | 2.45 | 2.30 | -0.08 | -0.12 | 0.10 | 1.456 | 0.823 | 107.61 | 13.2 |
| 13.0 | 1.21 | 1.35 | 1.11 | 0.05 | 0.16 | -0.07 | 2.24 | 2.49 | 2.30 | -0.05 | 0.01 | -0.08 | 1.390 | 0.842 | 111.00 | 13.5 |
| 13.1 | 1.20 | 1.15 | 1.14 | 0.04 | 0.20 | 0.04 | 2.26 | 2.56 | 2.21 | -0.05 | 0.07 | 0.05 | 1.374 | 0.853 | 113.20 | 13.7 |
| 13.2 | 1.40 | 1.11 | 1.16 | 0.06 | 0.10 | 0.07 | 2.06 | 2.27 | 2.19 | 0.01 | 0.05 | 0.05 | 1.363 | 0.797 | 106.69 | 12.4 |
| 13.3 | 1.52 | 1.19 | 1.19 | 0.12 | 0.11 | -0.06 | 2.08 | 2.19 | 2.23 | 0.00 | 0.06 | 0.02 | 1.383 | 0.782 | 105.44 | 12.2 |
| 13.4 | 1.41 | 1.34 | 1.10 | 0.02 | 0.16 | -0.10 | 2.16 | 2.21 | 2.13 | 0.09 | 0.10 | -0.03 | 1.378 | 0.786 | 106.70 | 12.2 |
| 13.5 | 1.43 | 1.23 | 1.00 | 0.03 | 0.17 | -0.08 | 2.21 | 2.37 | 2.27 | 0.01 | 0.05 | 0.00 | 1.380 | 0.828 | 113.34 | 13.2 |
| 13.6 | 1.31 | 1.07 | 1.08 | -0.01 | 0.08 | -0.01 | 2.26 | 2.33 | 2.11 | 0.10 | 0.20 | -0.11 | 1.354 | 0.825 | 113.72 | 13.0 |
| 13.7 | 1.38 | 1.03 | 1.03 | -0.08 | 0.06 | -0.04 | 2.34 | 2.17 | 2.01 | 0.02 | 0.16 | -0.05 | 1.343 | 0.809 | 112.38 | 12.6 |
| 13.8 | 1.18 | 0.91 | 0.96 | -0.02 | 0.03 | -0.01 | 2.13 | 2.13 | 2.05 | 0.09 | 0.12 | 0.03 | 1.295 | 0.813 | 113.69 | 12.6 |
| 13.9 | 1.22 | 1.13 | 1.14 | -0.06 | 0.01 | -0.18 | 2.12 | 2.12 | 2.00 | 0.09 | 0.14 | -0.11 | 1.332 | 0.781 | 110.00 | 11.9 |
| 14.0 | 1.15 | 1.06 | 0.95 | -0.08 | 0.03 | -0.06 | 2.13 | 2.07 | 2.11 | 0.07 | 0.11 | -0.07 | 1.305 | 0.805 | 114.19 | 12.4 |
| 14.1 | 1.17 | 0.88 | 0.88 | -0.18 | -0.07 | -0.05 | 2.17 | 2.10 | 1.92 | -0.10 | 0.07 | -0.06 | 1.277 | 0.807 | 115.33 | 12.6 |
| 14.2 | 1.06 | 1.16 | 1.01 | -0.09 | 0.05 | -0.04 | 2.06 | 1.95 | 1.79 | -0.04 | 0.06 | -0.11 | 1.283 | 0.753 | 108.42 | 11.2 |
| 14.5 | 1.20 | 0.92 | 1.05 | -0.08 | -0.08 | -0.02 | 2.19 | 2.10 | 1.70 | 0.01 | 0.06 | -0.06 | 1.288 | 0.776 | 113.99 | 11.7 |
| 15.0 | 1.03 | 0.65 | 1.09 | -0.02 | 0.00 | 0.07 | 2.00 | 2.01 | 1.82 | -0.18 | 0.15 | -0.10 | 1.239 | 0.784 | 119.16 | 12.0 |
| 15.5 | 0.94 | 0.71 | 0.92 | 0.11 | -0.11 | 0.14 | 1.96 | 1.85 | 1.71 | -0.10 | 0.04 | 0.03 | 1.202 | 0.765 | 120.19 | 11.6 |
| 16.0 | 0.76 | 0.78 | 0.82 | 0.02 | -0.08 | -0.02 | 1.98 | 1.82 | 1.61 | -0.02 | 0.11 | -0.03 | 1.174 | 0.769 | 124.75 | 11.7 |
| 16.5 | 0.56 | 0.60 | 1.05 | 0.05 | -0.02 | 0.04 | 1.71 | 1.66 | 1.70 | -0.06 | 0.17 | -0.01 | 1.136 | 0.742 | 124.13 | 11.3 |
| 17.0 | 0.52 | 0.62 | 0.65 | -0.02 | -0.04 | 0.00 | 1.78 | 1.61 | 1.78 | -0.01 | 0.05 | -0.05 | 1.100 | 0.784 | 135.01 | 12.4 |
| 17.5 | 0.57 | 0.57 | 0.63 | 0.13 | -0.07 | 0.05 | 1.62 | 1.62 | 1.64 | 0.00 | 0.11 | -0.02 | 1.076 | 0.755 | 133.94 | 11.9 |
| 18.0 | 0.49 | 0.49 | 0.56 | 0.07 | -0.14 | 0.10 | 1.58 | 1.53 | 1.62 | -0.01 | 0.06 | 0.01 | 1.042 | 0.757 | 138.13 | 12.2 |
| 18.5 | 0.41 | 0.52 | 0.41 | 0.11 | -0.18 | 0.05 | 1.57 | 1.48 | 1.61 | 0.05 | 0.01 | 0.03 | 1.016 | 0.765 | 143.36 | 12.8 |
| 19.0 | 0.24 | 0.40 | 0.35 | 0.04 | -0.15 | 0.04 | 1.51 | 1.50 | 1.48 | 0.06 | -0.06 | 0.01 | 0.966 | 0.775 | 149.34 | 13.7 |
| 19.5 | 0.11 | 0.22 | 0.16 | -0.02 | -0.02 | 0.03 | 1.47 | 1.49 | 1.48 | 0.03 | -0.09 | 0.04 | 0.909 | 0.815 | 161.03 | 15.6 |
| 20.0 | 0.01 | 0.10 | 0.00 | 0.05 | -0.03 | 0.06 | 1.29 | 1.35 | 1.32 | 0.08 | -0.02 | -0.02 | 0.823 | 0.801 | 162.36 | 17.0 |
| 20.5 | 0.07 | 0.14 | 0.00 | -0.04 | -0.06 | 0.05 | 1.11 | 1.16 | 1.08 | 0.05 | -0.03 | 0.03 | 0.771 | 0.724 | 150.48 | 15.9 |
| 21.0 | 0.08 | 0.08 | 0.04 | -0.02 | -0.02 | -0.03 | 1.07 | 1.07 | 0.96 | 0.04 | -0.02 | 0.06 | 0.743 | 0.695 | 147.90 | 15.6 |
| 21.5 | 0.10 | 0.05 | 0.14 | -0.04 | -0.06 | -0.02 | 0.90 | 0.91 | 0.94 | 0.01 | -0.05 | 0.04 | 0.714 | 0.642 | 139.81 | 14.9 |
| 22.0 | 0.07 | 0.07 | 0.12 | 0.02 | -0.05 | -0.02 | 0.77 | 0.86 | 0.84 | -0.03 | -0.02 | 0.04 | 0.677 | 0.609 | 135.77 | 15.0 |
| 22.5 | 0.15 | 0.15 | 0.15 | 0.02 | -0.02 | 0.02 | 0.79 | 0.71 | 0.77 | 0.00 | -0.05 | 0.01 | 0.682 | 0.557 | 127.07 | 13.2 |
| 23.0 | 0.17 | 0.14 | 0.13 | 0.01 | 0.00 | 0.01 | 0.65 | 0.69 | 0.73 | 0.01 | -0.07 | 0.01 | 0.652 | 0.530 | 123.57 | 13.4 |
| 23.5 | 0.22 | 0.20 | 0.23 | 0.00 | 0.00 | 0.05 | 0.60 | 0.59 | 0.61 | 0.01 | -0.02 | 0.03 | 0.653 | 0.459 | 109.31 | 11.3 |
| 24.0 | 0.25 | 0.19 | 0.25 | 0.02 | 0.02 | 0.00 | 0.59 | 0.57 | 0.60 | 0.01 | -0.01 | 0.03 | 0.655 | 0.446 | 108.43 | 10.8 |
| 24.5 | 0.26 | 0.25 | 0.25 | -0.01 | 0.00 | -0.02 | 0.53 | 0.53 | 0.57 | 0.01 | -0.03 | 0.02 | 0.652 | 0.416 | 103.37 | 10.1 |
| 25.0 | 0.29 | 0.26 | 0.27 | 0.00 | 0.00 | -0.01 | 0.51 | 0.50 | 0.52 | 0.01 | -0.02 | 0.03 | 0.654 | 0.391 | 98.95 | 9.4 |

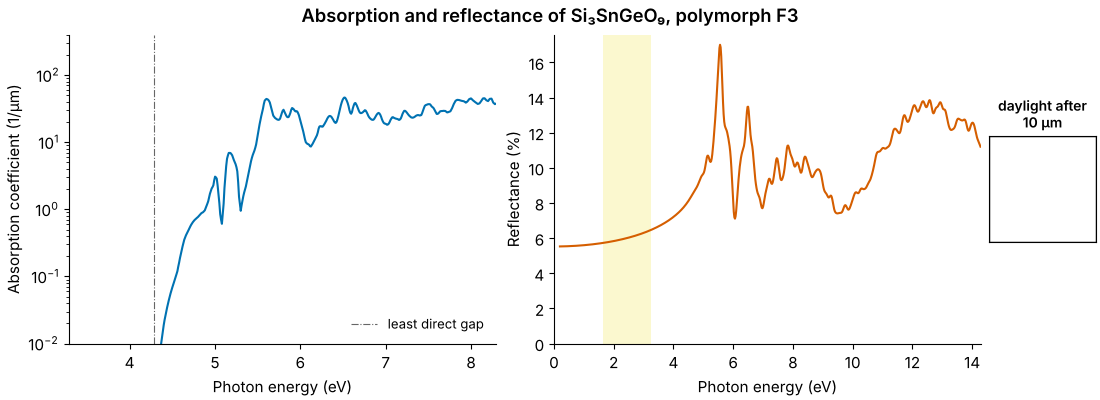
Ordering F3-24 (P1). The absorption coefficient of the mean permittivity (left), and the reflectance face on as a mean over polarisations, smoothed by 0.05 eV (middle), moved up by 0.77 eV to HSE06's gap. Yellow marks the visible range. The square is the colour of daylight after 10 µm of the crystal, with no loss to reflection.

Daylight that has passed 10 µm of the crystal has the CIELAB coordinates L* 100, a* 0, b* 0, which is colourless. With no shift it has L* 100, a* 0, b* 0, which is colourless. Daylight and the eye are the CIE's standards, D65 and the observer of 1931. Excitons, which are left out, absorb below the gap, and so could colour it.

These are the most prominent peaks of the mean ε₂ between bands below 14 eV, after smoothing by 0.1 eV. The shares are those of the transitions within 0.25 eV of each, by the shells on which they start and end.

| Energy (eV) | ε₂ | Largest shares |
| --- | --- | --- |
| 5.64 | 1.96 | O p → Sn p 23%, O p → O p 13% and Sn s → Sn p 10% |
| 6.54 | 1.80 | O p → Sn p 24%, O p → O p 16% and Sn s → Sn p 9% |
| 8.46 | 1.80 | O p → Sn p 30%, O p → O p 22% and O p → O s 11% |
| 12.32 | 2.54 | O p → O p 29%, O p → Si p 13% and O p → Ge p 10% |

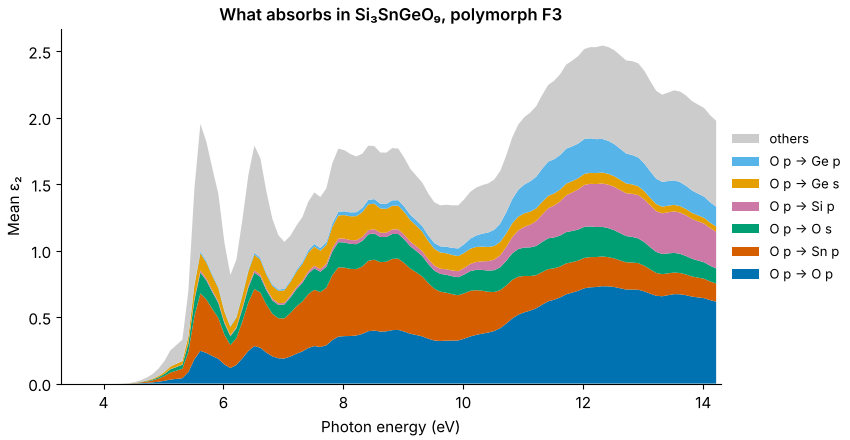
Ordering F3-24 (P1). The mean ε₂, moved up by 0.77 eV to HSE06's gap, smoothed by 0.1 eV and split by the shells on which its transitions start and end. The shares are those at the coarser mesh's points, by the states' weights in the atoms' spheres.

#### Energy loss and films

A fast electron loses energy in proportion to −Im(1/ε), which peaks at a plasmon, where ε₁ passes through zero. A peak at which ε₁ stays far from zero comes from transitions between bands, and the main plasmon can lie above the range shown. Local fields, which are left out, move such peaks, and transitions above 30 eV count here only by their static part. The curve is highest near the end of its range, and isn't reliable there, since local fields can damp such a rise strongly and the calculated bands are running out.

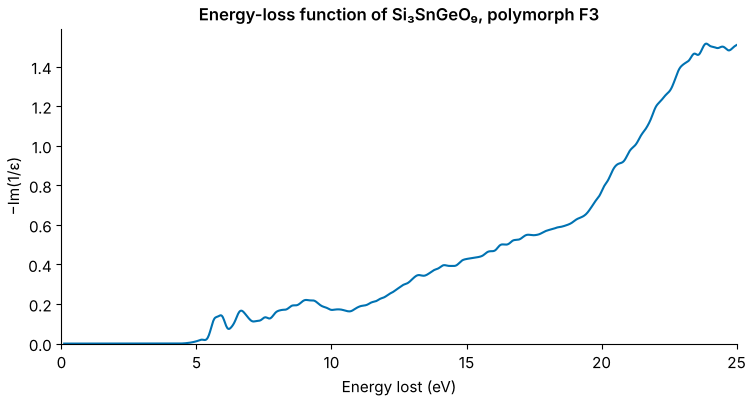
Ordering F3-24 (P1). The loss function of the mean permittivity, as fast electrons would see it at small angles, moved up by 0.77 eV to HSE06's gap, smoothed by 0.1 eV.

A free-standing film of thickness d passes the share |(1 − r²) e^(iδ) / (1 − r² e^(2iδ))|² of the light, with r = (√ε − 1)/(√ε + 1) and δ = 2π √ε d/λ. The table gives it in %, for the mean permittivity.

| Wavelength (nm) | 50 nm | 200 nm | 1000 nm |
| --- | --- | --- | --- |
| 193 | 31.9 | 1.5 | 0.0 |
| 248 | 71.9 | 48.7 | 3.8 |
| 355 | 76.7 | 97.7 | 77.1 |
| 405 | 78.9 | 81.4 | 86.6 |
| 486 | 82.6 | 81.6 | 91.4 |
| 589 | 86.5 | 96.9 | 79.8 |
| 656 | 88.5 | 100.0 | 99.9 |
| 1064 | 94.9 | 81.7 | 99.4 |
| 1550 | 97.5 | 81.1 | 98.2 |
| 2500 | 99.0 | 88.4 | 86.4 |

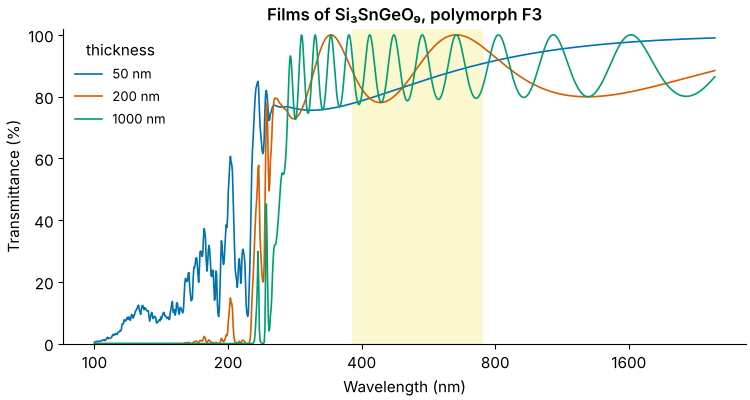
Ordering F3-24 (P1). The transmittance of free-standing films of fine grains, with their interference fringes, moved up by 0.77 eV to HSE06's gap. Yellow marks the visible range.

#### Refractive index

Under the gap the principal indices are the roots of the tensor's eigenvalues, and the birefringence is the greatest less the least. The lattice's part, which lowers the index in the infrared, is left out.

| Wavelength (nm) | Least | Middle | Greatest | Mean | Birefringence |
| --- | --- | --- | --- | --- | --- |
| 355 | 1.670 | 1.697 | 1.721 | 1.696 | 0.051 |
| 405 | 1.651 | 1.673 | 1.695 | 1.673 | 0.045 |
| 486 | 1.633 | 1.651 | 1.673 | 1.653 | 0.040 |
| 589 | 1.622 | 1.638 | 1.659 | 1.639 | 0.037 |
| 656 | 1.617 | 1.632 | 1.653 | 1.634 | 0.036 |
| 1064 | 1.606 | 1.620 | 1.640 | 1.622 | 0.034 |
| 1550 | 1.602 | 1.616 | 1.636 | 1.618 | 0.033 |
| 2500 | 1.601 | 1.613 | 1.634 | 1.616 | 0.033 |
| 5000 | 1.600 | 1.612 | 1.632 | 1.615 | 0.033 |

The Abbe number is (n₅₈₉ − 1)/(n₄₈₆ − n₆₅₆) = 0.6394/0.01829 = 35. Infrared phonons and excitons, which are missing, would both lower it.

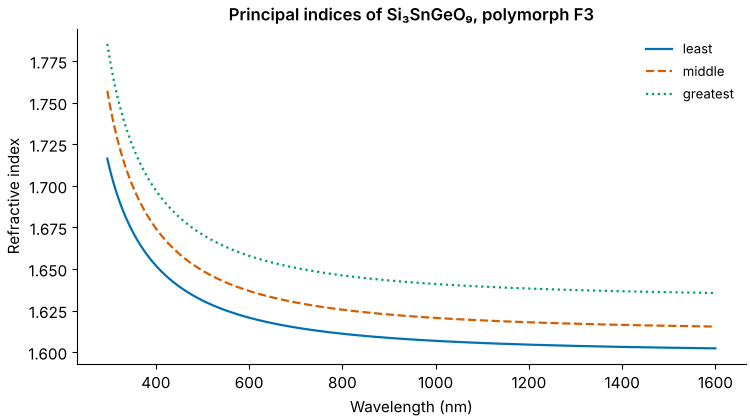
Ordering F3-24 (P1). The three principal refractive indices where the crystal doesn't absorb by direct transitions, moved up by 0.77 eV to HSE06's gap. The lattice's part is left out.

Up to 3.22 eV the mean permittivity fits Sellmeier's form n² = 1.7644 + 0.8427 λ²/(λ² − 0.03037), with λ in µm, and misses by 8.0e-05 as a root mean square. From it come the group index, n − λ dn/dλ, and the dispersion of the group velocity, λ³/(2πc²) d²n/dλ². The lattice's part, which turns the dispersion negative in the infrared, is left out.

| Wavelength (nm) | Index | Group index | Dispersion (fs²/mm) |
| --- | --- | --- | --- |
| 405 | 1.673 | 1.813 | 385 |
| 486 | 1.653 | 1.739 | 263 |
| 589 | 1.639 | 1.694 | 189 |
| 656 | 1.634 | 1.676 | 160 |
| 1064 | 1.622 | 1.637 | 86 |
| 1550 | 1.618 | 1.625 | 56 |
| 2500 | 1.616 | 1.618 | 34 |

#### Excitons

The gap is indirect, so this is the exciton between the two band edges, and not the one that light makes directly. The band structure's run gave the edges' curvatures along x, y and z, as inverse masses in units of the free electron's: 0.231, 0.378, 0.021 for holes and 1.270, 1.491, 1.354 for electrons. Their means are 0.210 and 1.372, so the reduced mass is μ = 1/(0.210 + 1.372) = 0.632. With the electronic permittivity ε = 2.61, the hydrogen model binds an exciton by 13.606 eV × μ/ε² = 1266 meV, at a radius of 0.529 Å × ε/μ = 2.2 Å. That radius is under 8 Å, the least at which the model is trusted here, so the number only says that the exciton is tightly bound.

#### Error bars

Each value was found again from the coarser mesh's spectrum, and with the gap raised by its own error bar. Its error bar is the root of the sum of the two changes' squares. That covers the sampling of the Brillouin zone alone, and not along a₃, where both meshes have the same count. The last column has each value with r²SCAN+rVV10's own gap, and so shows how much it hangs on the functional. Neither covers excitons, local fields or the lattice's motion.

|  | Finer mesh | Coarser mesh | Gap raised by its error bar | ± | With no shift |
| --- | --- | --- | --- | --- | --- |
| Mean electronic permittivity after the shift | 2.607 | 2.606 | 2.596 | 0.011 | 2.733 |
| Least principal permittivity | 2.558 | 2.556 | 2.548 | 0.010 | 2.676 |
| Greatest principal permittivity | 2.664 | 2.663 | 2.653 | 0.011 | 2.798 |
| Mean index at 589 nm | 1.6394 | 1.6390 | 1.6355 | 0.0040 | 1.6875 |
| Birefringence at 589 nm without local fields | 0.0374 | 0.0379 | 0.0369 | 0.0007 | 0.0444 |
| Abbe number | 35.0 | 34.9 | 35.8 | 0.8 | 26.0 |
| Energy at which absorption first reaches 1 per µm (eV) | 4.885 | 4.752 | 4.953 | 0.149 | 4.144 |
| Absorption 0.5 eV above the least direct gap (1/µm) | 0.75 | 1.14 | 0.76 | 0.40 | 0.62 |
| Absorption 1 eV above the least direct gap (1/µm) | 1.28 | 2.24 | 0.92 | 1.02 | 0.76 |
| Reflectance at 589 nm (%) | 5.87 | 5.86 | 5.81 | 0.06 | 6.54 |

The error bar of HSE06's gaps is the 0.0706 eV between its two meshes, and covers the mesh alone.

### Means over the orderings

The weights are scaled to add to one: 0.740 and 0.260. The spread is the weighted standard deviation, and the error bar is the weighted mean of the orderings' own.

|  | F3-83 (P1) | F3-24 (P1) | Weighted mean | Spread |
| --- | --- | --- | --- | --- |
| Gap in r²SCAN+rVV10 (eV) | 3.54 | 3.48 | 3.52 | 0.02 |
| Least direct gap in r²SCAN+rVV10 (eV) | 3.57 | 3.52 | 3.56 | 0.02 |
| Gap in HSE06 (eV) | 4.29 | 4.25 | 4.28 ± 0.07 | 0.02 |
| Least direct gap after the shift (eV) | 4.32 | 4.29 | 4.31 ± 0.07 | 0.01 |
| Change of the gap by spin–orbit coupling (eV) | -0.01 | -0.01 | -0.01 | 0.00 |
| Gap in HSE06 with r²SCAN's spin–orbit change (eV) | 4.28 | 4.24 | 4.27 ± 0.07 | 0.02 |
| Mean electronic permittivity after the shift | 2.63 | 2.61 | 2.62 ± 0.01 | 0.01 |
| Most that the missing bands could add to it, by the sum rule | 0.52 | 0.52 | 0.52 | 0.00 |
| Least principal permittivity | 2.57 | 2.56 | 2.57 ± 0.01 | 0.00 |
| Greatest principal permittivity | 2.69 | 2.66 | 2.69 ± 0.01 | 0.01 |
| Mean permittivity with no shift | 2.75 | 2.73 | 2.75 | 0.01 |
| Mean index at 589 nm | 1.646 | 1.639 | 1.644 ± 0.004 | 0.003 |
| Birefringence at 589 nm without local fields | 0.044 | 0.037 | 0.042 ± 0.001 | 0.003 |
| Abbe number | 35 | 35 | 35 ± 1 | 0 |
| Energy at which absorption first reaches 1 per µm (eV) | 4.95 | 4.89 | 4.93 ± 0.09 | 0.03 |
| Absorption 0.5 eV above the least direct gap (1/µm) | 0.7 | 0.7 | 0.7 ± 0.3 | 0.0 |
| Absorption 1 eV above the least direct gap (1/µm) | 5.1 | 1.3 | 4.1 ± 0.6 | 1.7 |
| Exciton's radius in the hydrogen model (Å) | 2.3 | 2.2 | 2.3 | 0.0 |
| Reflectance at 589 nm (%) | 6.0 | 5.9 | 5.9 ± 0.1 | 0.0 |

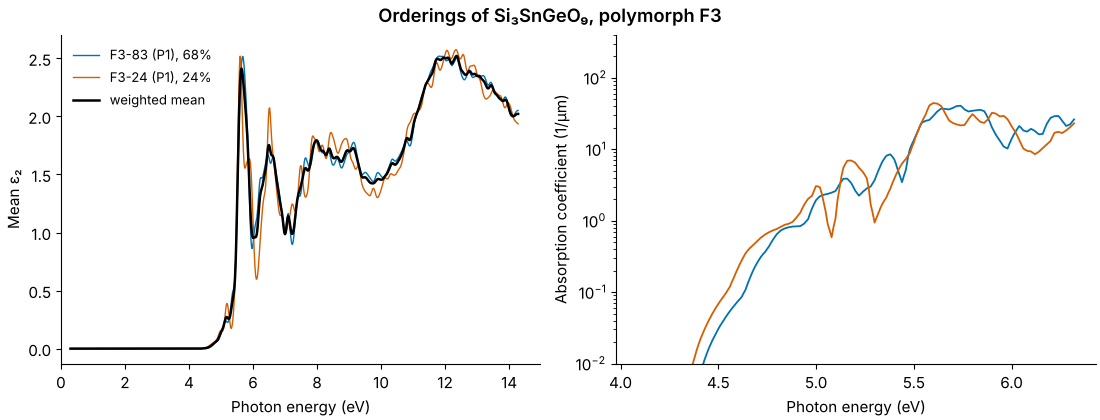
The mean ε₂ of each ordering, with the weight that it stands for at 300 K, and their weighted mean, smoothed by 0.05 eV (left), and each one's absorption near its edge (right). Any shift is each ordering's own.

### Limits

The shift rests on HSE06. Another hybrid can give another gap, which the error bars don't cover.

The exciton's radius is too small for the hydrogen model, so its binding is only a rough size.

Local fields differ between the axes, so they can change the birefringence by far more than its error bar here. A self-consistent response to a field includes them, and this spectrum doesn't.



Further known sources of error: the limited number of empty bands.

## Carrier masses

The bands are VASP's, in r²SCAN, with a Hubbard U where the polymorph has one.

### Carrier masses of Si3SnGeO9 (F3)

The values are means over the orderings F3-1 (7%), F3-83 (68%) and F3-24 (24%), by the shares that they stand for at 300 K. The other 1% of the polymorph is left out, and may differ. Each is treated as a perfect crystal, so the scattering by disorder among them is left out.

### Ordering F3-1

#### The bands

The cell, in Å, is the one relaxed in r²SCAN+rVV10, with 28 atoms. Tensors below are in its Cartesian frame, directions in square brackets are the nearest short multiples of its vectors, within 8°, and k-points are fractions of its reciprocal vectors.

```
    4.8915    -0.0156     0.0023
    0.1999     8.3815     0.0423
    0.3303     3.9214    10.3497
```

The density was found in r²SCAN without spin–orbit coupling, in VASP, with plane waves to 500 eV on a 5×4×3 mesh. rVV10, which serves the forces, is left out.

VASP printed these iterations, with the energy, its change and the residuals:

```
       N       E                     dE             d eps       ncg     rms          rms(c)
DAV:   1    -0.307898541804E+03   -0.30790E+03   -0.56708E+00 13240   0.265E+01    0.548E+00
DAV:   2    -0.307878953453E+03    0.19588E-01   -0.64268E-01 14400   0.798E+00    0.423E+00
DAV:   3    -0.307883051718E+03   -0.40983E-02   -0.23354E-01 14368   0.508E+00    0.109E+00
DAV:   4    -0.307877880209E+03    0.51715E-02   -0.41502E-02 14848   0.299E+00    0.383E-01
DAV:   5    -0.307878128705E+03   -0.24850E-03   -0.44059E-03 14088   0.594E-01    0.146E-01
DAV:   6    -0.307878136985E+03   -0.82791E-05   -0.46593E-04  9496   0.270E-01    0.603E-02
DAV:   7    -0.307878095460E+03    0.41524E-04   -0.21734E-04  7984   0.185E-01    0.273E-02
DAV:   8    -0.307878075986E+03    0.19474E-04   -0.15250E-04  7584   0.132E-01    0.231E-02
DAV:   9    -0.307878047913E+03    0.28073E-04   -0.44443E-05  6080   0.107E-01    0.113E-02
DAV:  10    -0.307878046432E+03    0.14810E-05   -0.27265E-05  5632   0.112E-01
   1 F= -.30787805E+03 E0= -.30787805E+03  d E =-.237916E-23
```

Transport needs the bands' slopes within a few kT of each edge, which a uniform mesh smooths over where a valley is narrow. So the levels were found on an 8×6×4 mesh, and its spacing was then halved, up to three times, wherever a band bends sharply near an edge. That gave 143 distinct k-points, 100 of them on the uniform mesh. 2 valence and 2 conduction bands come within 1.2 eV of the edges, and BoltzTraP2 fitted each by a Fourier series that reaches 87 Å in real space. The density, the levels and the fit took 1197 s on 16 CPUs (AMD EPYC).

These are the levels in eV that VASP returned at those k-points, beginning with the nearest to either edge. V1 is the highest valence level and C1 the lowest conduction level.

| k | V2 | V1 | C1 | C2 |
| --- | --- | --- | --- | --- |
| (0, 0, 0.5) | 0.7212 | 1.4688 | 5.1881 | 6.2032 |
| (0.5, 0, 0) | 1.1744 | 1.7631 | 6.1115 | 6.7931 |
| (0.5, 0, 0.25) | 1.1825 | 1.7621 | 6.1241 | 6.7866 |
| (0.5, 0, 0.5) | 1.1904 | 1.7611 | 6.1368 | 6.7766 |
| (0.5, 0.167, 0.25) | 1.1827 | 1.7524 | 6.0722 | 6.8787 |
| (0.5, 0.167, 0) | 1.1745 | 1.7514 | 6.0672 | 6.8938 |
| (0.5, 0.167, 0.5) | 1.1902 | 1.7510 | 6.0887 | 6.8419 |
| (0.5, 0.167, −0.25) | 1.1821 | 1.7500 | 6.0839 | 6.8598 |
| (0, 0.083, 0.5) | 0.7218 | 1.4648 | 5.2097 | 6.2136 |
| (0.5, 0.333, 0.5) | 1.1897 | 1.7308 | 6.0227 | 6.8505 |
| (0, 0, 0.375) | 0.7056 | 1.4680 | 5.2206 | 6.2009 |
| (0, 0.083, −0.375) | 0.7138 | 1.4652 | 5.2208 | 6.2101 |
| (0.5, 0.333, 0.25) | 1.1826 | 1.7304 | 6.0107 | 6.8786 |
| (0.5, 0.333, −0.25) | 1.1823 | 1.7280 | 6.0211 | 6.8681 |
| (0.5, 0.333, 0) | 1.1751 | 1.7277 | 6.0089 | 6.9034 |
| (0.062, 0, 0.5) | 0.7405 | 1.4793 | 5.2274 | 6.2217 |
| (0.5, 0.5, 0.5) | 1.1894 | 1.7206 | 5.9985 | 6.8292 |
| (0.375, 0, 0) | 1.1040 | 1.7185 | 6.0762 | 6.6305 |
| (0.5, 0.5, 0.25) | 1.1825 | 1.7182 | 5.9937 | 6.8458 |
| (0.375, 0, −0.25) | 1.1151 | 1.7178 | 6.0281 | 6.6480 |
| (0.375, 0, 0.25) | 1.1150 | 1.7167 | 6.1156 | 6.5509 |
| (0.375, 0, 0.5) | 1.1261 | 1.7161 | 6.0556 | 6.6025 |
| (0.5, 0.5, 0) | 1.1757 | 1.7158 | 5.9888 | 6.8663 |
| (0.375, −0.167, −0.25) | 1.1178 | 1.7136 | 6.0108 | 6.7503 |
| (0.375, −0.167, 0) | 1.1082 | 1.7122 | 6.0605 | 6.6514 |
| (0.375, −0.167, 0.5) | 1.1270 | 1.7112 | 6.0259 | 6.7157 |
| (0.375, −0.167, 0.25) | 1.1175 | 1.7098 | 6.0826 | 6.5999 |
| (0.062, −0.083, 0.5) | 0.7415 | 1.4777 | 5.2474 | 6.2386 |
| (0.062, 0.083, 0.5) | 0.7406 | 1.4730 | 5.2492 | 6.2249 |
| (0.375, 0.167, 0.25) | 1.1138 | 1.7010 | 6.0762 | 6.5747 |
| (0.375, 0.167, 0) | 1.1030 | 1.7003 | 6.0405 | 6.6548 |
| (0.375, 0.167, 0.5) | 1.1257 | 1.7000 | 6.0486 | 6.5620 |
| (0.375, 0.167, −0.25) | 1.1151 | 1.6993 | 6.0174 | 6.6172 |
| (0.062, 0, −0.375) | 0.7265 | 1.4790 | 5.2545 | 6.2200 |
| (0.062, 0.083, −0.375) | 0.7334 | 1.4738 | 5.2559 | 6.2226 |
| (0.375, −0.333, −0.25) | 1.1206 | 1.6910 | 5.9939 | 6.7488 |
| (0, 0.083, 0.375) | 0.7003 | 1.4629 | 5.2610 | 6.2097 |
| (0.375, −0.333, 0.5) | 1.1275 | 1.6903 | 6.0049 | 6.7168 |
| (0, 0.167, −0.375) | 0.7227 | 1.4552 | 5.2616 | 6.2359 |
| (0.062, −0.083, 0.375) | 0.7333 | 1.4776 | 5.2630 | 6.2344 |
| (0.062, 0, 0.375) | 0.7253 | 1.4781 | 5.2636 | 6.2183 |
| (0.375, −0.333, 0) | 1.1120 | 1.6876 | 6.0283 | 6.6478 |
| (0.375, −0.333, 0.25) | 1.1188 | 1.6868 | 6.0421 | 6.6174 |
| (0, 0.167, 0.5) | 0.7232 | 1.4536 | 5.2710 | 6.2421 |
| (0.375, 0.333, 0.5) | 1.1265 | 1.6793 | 6.0147 | 6.6240 |
| (0.375, 0.333, 0.25) | 1.1148 | 1.6782 | 6.0279 | 6.6288 |
| (0.375, 0.333, −0.25) | 1.1184 | 1.6767 | 5.9963 | 6.6659 |
| (0.375, 0.333, 0) | 1.1067 | 1.6757 | 6.0085 | 6.6804 |
| (0.375, 0.5, 0.5) | 1.1273 | 1.6744 | 6.0003 | 6.6804 |
| (0.375, 0.5, −0.25) | 1.1212 | 1.6726 | 5.9893 | 6.7128 |
| (0.375, 0.5, 0.25) | 1.1175 | 1.6709 | 6.0212 | 6.6320 |
| (0.375, 0.5, 0) | 1.1115 | 1.6691 | 6.0088 | 6.6608 |
| (0, 0.083, −0.25) | 0.6805 | 1.4639 | 5.2912 | 6.1980 |
| (0.062, −0.083, −0.375) | 0.7226 | 1.4765 | 5.2925 | 6.2352 |
| (0.062, 0.167, −0.375) | 0.7415 | 1.4621 | 5.2965 | 6.2427 |
| (0.062, −0.167, 0.375) | 0.7420 | 1.4694 | 5.3016 | 6.2651 |
| (0.062, 0.083, 0.375) | 0.7200 | 1.4710 | 5.3032 | 6.2192 |
| (0.062, −0.167, 0.5) | 0.7435 | 1.4686 | 5.3058 | 6.2723 |
| (0, 0, 0.25) | 0.6672 | 1.4660 | 5.3085 | 6.1827 |
| (0.062, 0.167, 0.5) | 0.7418 | 1.4604 | 5.3092 | 6.2467 |
| (0, 0.167, −0.25) | 0.6977 | 1.4550 | 5.3100 | 6.2228 |
| (0.062, 0.083, −0.25) | 0.7023 | 1.4729 | 5.3207 | 6.2140 |
| (0, 0.167, 0.375) | 0.6994 | 1.4514 | 5.3351 | 6.2330 |
| (0.062, −0.083, 0.25) | 0.7021 | 1.4763 | 5.3357 | 6.2177 |
| (0, 0.25, −0.375) | 0.7299 | 1.4405 | 5.3360 | 6.2722 |
| (0.062, 0, −0.25) | 0.6910 | 1.4775 | 5.3363 | 6.2051 |
| (0.25, 0, −0.25) | 0.9441 | 1.6122 | 5.7466 | 6.4372 |
| (0.25, 0, 0) | 0.9214 | 1.6119 | 5.8768 | 6.3513 |
| (0.125, 0, 0.5) | 0.7948 | 1.5094 | 5.3400 | 6.2733 |
| (0.062, 0.167, −0.25) | 0.7176 | 1.4622 | 5.3405 | 6.2337 |
| (0.25, 0, 0.5) | 0.9652 | 1.6105 | 5.7139 | 6.4262 |
| (0.25, 0, 0.25) | 0.9429 | 1.6102 | 5.8333 | 6.3464 |
| (0.25, −0.167, −0.25) | 0.9487 | 1.6097 | 5.8002 | 6.4803 |
| (0.25, −0.167, 0) | 0.9331 | 1.6083 | 5.9089 | 6.3286 |
| (0.25, −0.167, 0.5) | 0.9683 | 1.6078 | 5.7433 | 6.5159 |
| (0.25, −0.167, 0.25) | 0.9529 | 1.6063 | 5.8270 | 6.4034 |
| (0.062, 0, 0.25) | 0.6890 | 1.4763 | 5.3529 | 6.1958 |
| (0.062, −0.167, 0.25) | 0.7184 | 1.4690 | 5.3531 | 6.2475 |
| (0, 0.083, 0.25) | 0.6612 | 1.4608 | 5.3586 | 6.1787 |
| (0.25, 0.167, 0) | 0.9243 | 1.5901 | 5.8686 | 6.3863 |
| (0, 0.25, 0.5) | 0.7253 | 1.4384 | 5.3613 | 6.2818 |
| (0.25, 0.167, −0.25) | 0.9499 | 1.5900 | 5.7620 | 6.4015 |
| (0.25, 0.167, 0.25) | 0.9407 | 1.5898 | 5.8853 | 6.3182 |
| (0.25, 0.167, 0.5) | 0.9657 | 1.5898 | 5.7682 | 6.3695 |
| (0, 0.25, −0.25) | 0.7141 | 1.4414 | 5.3617 | 6.2520 |
| (0.062, −0.167, −0.375) | 0.7227 | 1.4669 | 5.3634 | 6.2635 |
| (0.25, −0.333, −0.25) | 0.9590 | 1.5851 | 5.8766 | 6.4652 |
| (0.25, −0.333, 0.5) | 0.9716 | 1.5841 | 5.8326 | 6.5332 |
| (0.25, −0.333, 0) | 0.9487 | 1.5821 | 5.9429 | 6.3307 |
| (0.062, 0.25, −0.375) | 0.7484 | 1.4470 | 5.3693 | 6.2753 |
| (0.25, −0.333, 0.25) | 0.9614 | 1.5811 | 5.8825 | 6.4114 |
| (0.25, 0.333, 0.5) | 0.9691 | 1.5665 | 5.8569 | 6.3952 |
| (0.25, 0.333, 0.25) | 0.9488 | 1.5652 | 5.9307 | 6.3634 |
| (0.25, 0.333, −0.25) | 0.9608 | 1.5651 | 5.8352 | 6.4070 |
| (0.25, 0.333, 0) | 0.9403 | 1.5638 | 5.9020 | 6.3894 |
| (0.25, 0.5, 0.5) | 0.9721 | 1.5636 | 5.8922 | 6.4725 |
| (0.25, 0.5, −0.25) | 0.9653 | 1.5626 | 5.8967 | 6.4325 |
| (0.25, 0.5, 0.25) | 0.9595 | 1.5604 | 5.9374 | 6.3964 |
| (0.062, 0.25, −0.25) | 0.7329 | 1.4479 | 5.3919 | 6.2604 |
| (0.25, 0.5, 0) | 0.9530 | 1.5593 | 5.9447 | 6.3570 |
| (0.062, 0.25, 0.5) | 0.7438 | 1.4449 | 5.3968 | 6.2815 |
| (0, 0.083, −0.125) | 0.6402 | 1.4618 | 5.3972 | 6.1543 |
| (0.062, 0.083, 0.25) | 0.6827 | 1.4691 | 5.4011 | 6.1859 |
| (0, 0.167, −0.125) | 0.6618 | 1.4533 | 5.4013 | 6.1890 |
| (0.125, −0.167, 0.5) | 0.7986 | 1.5027 | 5.4079 | 6.3360 |
| (0.125, 0.167, 0.5) | 0.7958 | 1.4882 | 5.4160 | 6.2783 |
| (0, 0, 0.125) | 0.6272 | 1.4640 | 5.4185 | 6.1254 |
| (0.062, 0.083, −0.125) | 0.6642 | 1.4710 | 5.4223 | 6.1794 |
| (0.062, 0.167, −0.125) | 0.6832 | 1.4607 | 5.4272 | 6.2095 |
| (0.125, 0, −0.25) | 0.7547 | 1.5091 | 5.4303 | 6.2614 |
| (0, 0.25, −0.125) | 0.6862 | 1.4406 | 5.4309 | 6.2196 |
| (0, 0.167, 0.25) | 0.6642 | 1.4497 | 5.4315 | 6.1862 |
| (0, 0.333, −0.25) | 0.7253 | 1.4267 | 5.4360 | 6.2769 |
| (0.125, 0.167, −0.25) | 0.7740 | 1.4899 | 5.4385 | 6.2752 |
| (0.062, 0, −0.125) | 0.6538 | 1.4756 | 5.4430 | 6.1537 |
| (0.125, 0, 0.25) | 0.7520 | 1.5070 | 5.4656 | 6.2376 |
| (0.125, 0, 0) | 0.7105 | 1.5067 | 5.5954 | 6.1600 |
| (0.125, −0.167, 0.25) | 0.7758 | 1.5023 | 5.4653 | 6.3005 |
| (0.125, −0.167, −0.25) | 0.7574 | 1.5015 | 5.5352 | 6.2813 |
| (0.125, −0.167, 0) | 0.7335 | 1.5010 | 5.6240 | 6.1812 |
| (0.062, 0.25, −0.125) | 0.7056 | 1.4472 | 5.4577 | 6.2370 |
| (0, 0.333, 0.5) | 0.7272 | 1.4231 | 5.4616 | 6.3215 |
| (0.125, 0.167, 0) | 0.7248 | 1.4874 | 5.6011 | 6.2171 |
| (0.125, 0.167, 0.25) | 0.7482 | 1.4856 | 5.5695 | 6.2225 |
| (0.125, −0.333, 0.25) | 0.7964 | 1.4751 | 5.5720 | 6.3475 |
| (0, 0, 0) | 0.6101 | 1.4631 | 5.4763 | 6.0799 |
| (0.125, −0.333, 0) | 0.7714 | 1.4749 | 5.6715 | 6.2405 |
| (0.125, −0.333, 0.5) | 0.8034 | 1.4746 | 5.5711 | 6.4068 |
| (0.125, −0.333, −0.25) | 0.7790 | 1.4744 | 5.6650 | 6.3041 |
| (0.125, 0.333, −0.25) | 0.7963 | 1.4624 | 5.5543 | 6.3195 |
| (0.125, 0.333, 0) | 0.7634 | 1.4612 | 5.6516 | 6.2715 |
| (0.125, 0.333, 0.5) | 0.8006 | 1.4603 | 5.5808 | 6.3385 |
| (0.125, 0.333, 0.25) | 0.7682 | 1.4592 | 5.6852 | 6.2776 |
| (0, 0.167, 0) | 0.6364 | 1.4511 | 5.4924 | 6.1304 |
| (0.125, 0.5, −0.25) | 0.7985 | 1.4544 | 5.6764 | 6.3320 |
| (0.125, 0.5, 0) | 0.7870 | 1.4542 | 5.6951 | 6.2712 |
| (0.125, 0.5, 0.5) | 0.8043 | 1.4534 | 5.6731 | 6.4012 |
| (0.125, 0.5, 0.25) | 0.7928 | 1.4533 | 5.6899 | 6.3354 |
| (0, 0.333, 0) | 0.6889 | 1.4255 | 5.5427 | 6.2015 |
| (0, 0.333, 0.25) | 0.6915 | 1.4220 | 5.5734 | 6.2338 |
| (0, 0.5, 0) | 0.7152 | 1.4119 | 5.5786 | 6.2169 |
| (0, 0.5, 0.25) | 0.7222 | 1.4099 | 5.5768 | 6.2847 |
| (0, 0.5, 0.5) | 0.7291 | 1.4077 | 5.5765 | 6.3599 |

BoltzTraP2 returned 1.7630 eV for the valence band's top and 5.1883 eV for the conduction band's bottom. Their difference is a gap of 3.425 eV, against 3.377 eV in the run that relaxed the cell, which had rVV10 and other settings. A semilocal gap is too narrow, and a hybrid functional widens it by mixing in exact exchange. In separate runs in our DFT code, the dielectric-dependent hybrid of r²SCAN made this state's gap 2.429 eV wider than r²SCAN did, so for transport the two sides were moved that much further apart. That matters only for carriers that heat excites across it, and leaves the masses as they are.

A series can swing between its points, so 40 further k-points beside the edges were calculated and kept out of the fit:

| k | V1 calculated | V1 fitted | C1 calculated | C1 fitted |
| --- | --- | --- | --- | --- |
| (−0.004, 0.007, 0.268) | 1.4662 | 1.4662 | 5.2962 | 5.2962 |
| (0.02, −0.019, 0.263) | 1.4674 | 1.4675 | 5.2968 | 5.2969 |
| (0.012, 0.047, 0.202) | 1.4632 | 1.4632 | 5.3789 | 5.3790 |
| (0.051, −0.038, 0.162) | 1.4722 | 1.4723 | 5.4043 | 5.4049 |
| (−0.004, 0.007, −0.482) | 1.4688 | 1.4688 | 5.1889 | 5.1888 |
| (0.02, −0.019, −0.487) | 1.4698 | 1.4698 | 5.1938 | 5.1938 |
| (0.012, 0.047, 0.452) | 1.4672 | 1.4672 | 5.2064 | 5.2064 |
| (0.051, −0.038, 0.412) | 1.4756 | 1.4756 | 5.2306 | 5.2307 |
| (−0.004, 0.174, −0.482) | 1.4530 | 1.4530 | 5.2728 | 5.2728 |
| (0.02, 0.148, −0.487) | 1.4567 | 1.4567 | 5.2548 | 5.2549 |
| (0.012, 0.214, 0.452) | 1.4439 | 1.4439 | 5.3425 | 5.3426 |
| (0.051, 0.129, 0.412) | 1.4622 | 1.4622 | 5.3032 | 5.3033 |
| (−0.004, 0.174, −0.232) | 1.4541 | 1.4541 | 5.3245 | 5.3244 |
| (0.02, 0.148, −0.237) | 1.4575 | 1.4574 | 5.3127 | 5.3125 |
| (0.012, 0.214, −0.298) | 1.4473 | 1.4473 | 5.3166 | 5.3167 |
| (0.051, 0.129, −0.338) | 1.4651 | 1.4652 | 5.2719 | 5.2721 |
| (0.121, 0.007, −0.482) | 1.5069 | 1.5069 | 5.3310 | 5.3309 |
| (0.145, −0.019, −0.487) | 1.5233 | 1.5233 | 5.3880 | 5.3876 |
| (0.137, 0.047, 0.452) | 1.5130 | 1.5129 | 5.3887 | 5.3890 |
| (0.176, −0.038, 0.412) | 1.5471 | 1.5470 | 5.4969 | 5.4979 |
| (0.496, 0.007, 0.018) | 1.7630 | 1.7630 | 6.1115 | 6.1116 |
| (−0.48, −0.019, 0.013) | 1.7617 | 1.7616 | 6.1096 | 6.1095 |
| (−0.488, 0.047, −0.048) | 1.7617 | 1.7617 | 6.1092 | 6.1096 |
| (−0.449, −0.038, −0.088) | 1.7538 | 1.7538 | 6.1127 | 6.1153 |
| (0.496, 0.007, 0.268) | 1.7620 | 1.7620 | 6.1262 | 6.1265 |
| (−0.48, −0.019, 0.263) | 1.7605 | 1.7605 | 6.1180 | 6.1167 |
| (−0.488, 0.047, 0.202) | 1.7616 | 1.7616 | 6.1099 | 6.1093 |
| (−0.449, −0.038, 0.162) | 1.7534 | 1.7533 | 6.0969 | 6.0951 |
| (0.496, 0.007, −0.482) | 1.7611 | 1.7610 | 6.1365 | 6.1364 |
| (−0.48, −0.019, −0.487) | 1.7597 | 1.7597 | 6.1353 | 6.1355 |
| (−0.488, 0.047, 0.452) | 1.7602 | 1.7601 | 6.1286 | 6.1283 |
| (−0.449, −0.038, 0.412) | 1.7521 | 1.7520 | 6.1156 | 6.1148 |
| (0.496, 0.174, 0.018) | 1.7503 | 1.7504 | 6.0636 | 6.0635 |
| (−0.48, 0.148, 0.013) | 1.7535 | 1.7536 | 6.0750 | 6.0754 |
| (−0.488, 0.214, −0.048) | 1.7447 | 1.7447 | 6.0520 | 6.0529 |
| (−0.449, 0.129, −0.088) | 1.7493 | 1.7493 | 6.0938 | 6.0977 |
| (0.496, 0.174, 0.268) | 1.7513 | 1.7513 | 6.0709 | 6.0713 |
| (−0.48, 0.148, 0.263) | 1.7542 | 1.7542 | 6.0761 | 6.0753 |
| (−0.488, 0.214, 0.202) | 1.7466 | 1.7467 | 6.0471 | 6.0467 |
| (−0.449, 0.129, 0.162) | 1.7508 | 1.7509 | 6.0707 | 6.0702 |

Over all the bands, weighted by how near each level is to its edge, the root mean square miss is 0.1 meV. The series doesn't overshoot the calculated edges.

#### Valleys and band edges

A valley is a minimum of a band's distance from the gap. Minima with a barrier of under 15 meV between them count as one valley, which is placed at a point of symmetry if it holds one, and its depth is that of its lowest point. These lie within 0.3 eV of their edge. Copies are those that symmetry makes, less any that are joined in that way, and more copies or bands hold more carriers at the same energy.

| Carriers | k | Depth (eV) | Copies | Bands |
| --- | --- | --- | --- | --- |
| holes | (0.5, 0, 0) | 0.000 | 1 | 1 |
| electrons | (0, 0, 0.5) | 0.000 | 1 | 1 |

The highest valence band is 0.36 eV wide among the calculated points, and the lowest conduction band 0.95 eV.

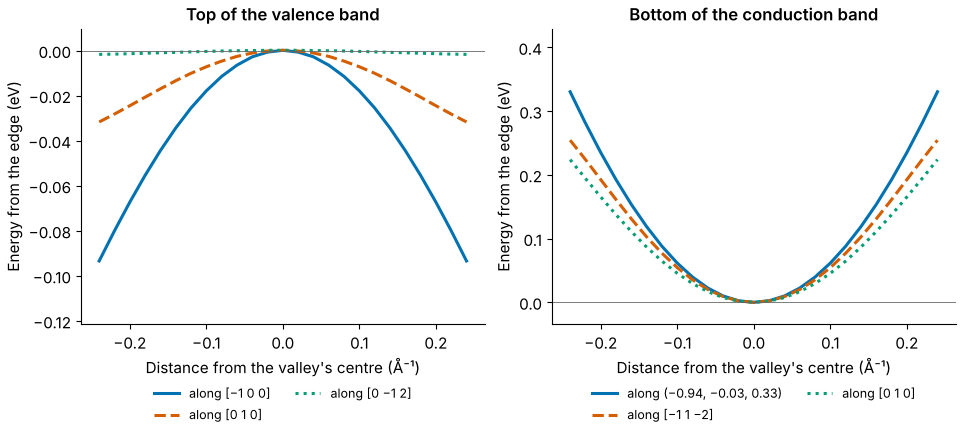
The interpolated bands of ordering F3-1 of Si3SnGeO9 (F3) near each edge, in r²SCAN, along the three principal axes of that side's conductivity. Thick lines are the band at the edge, and thin ones any of the next three that come into view. The two panels have their own scales.

The band at the holes' edge, in eV from that edge, through k = (0.5, 0, 0):

| Distance (Å⁻¹) | Along [−1 0 0] | Along [0 1 0] | Along [0 −1 2] |
| --- | --- | --- | --- |
| −0.24 | −0.0934 | −0.0317 | −0.0017 |
| −0.22 | −0.0800 | −0.0282 | −0.0016 |
| −0.20 | −0.0673 | −0.0245 | −0.0014 |
| −0.18 | −0.0554 | −0.0207 | −0.0012 |
| −0.16 | −0.0444 | −0.0170 | −0.0010 |
| −0.14 | −0.0344 | −0.0134 | −0.0008 |
| −0.12 | −0.0255 | −0.0101 | −0.0006 |
| −0.10 | −0.0179 | −0.0072 | −0.0004 |
| −0.08 | −0.0115 | −0.0047 | −0.0002 |
| −0.06 | −0.0065 | −0.0026 | −0.0001 |
| −0.04 | −0.0028 | −0.0011 | 0.0000 |
| −0.02 | −0.0007 | −0.0002 | 0.0001 |
| 0.00 | 0.0001 | 0.0001 | 0.0001 |
| 0.02 | −0.0007 | −0.0002 | 0.0001 |
| 0.04 | −0.0028 | −0.0011 | 0.0000 |
| 0.06 | −0.0065 | −0.0026 | −0.0001 |
| 0.08 | −0.0115 | −0.0047 | −0.0002 |
| 0.10 | −0.0179 | −0.0072 | −0.0004 |
| 0.12 | −0.0255 | −0.0101 | −0.0006 |
| 0.14 | −0.0344 | −0.0134 | −0.0008 |
| 0.16 | −0.0444 | −0.0170 | −0.0010 |
| 0.18 | −0.0554 | −0.0207 | −0.0012 |
| 0.20 | −0.0673 | −0.0245 | −0.0014 |
| 0.22 | −0.0800 | −0.0282 | −0.0016 |
| 0.24 | −0.0934 | −0.0317 | −0.0017 |

Its rise is its mean move away from the gap at ±0.04 Å⁻¹, and a parabola has m/mₑ = 3.81 eV Å² × k² over that rise. These masses are the fitted series' at this one point, and the next section's average over all the warm carriers.

| Along | Rise (meV) | Mass (mₑ) |
| --- | --- | --- |
| [−1 0 0] | 2.90 | 2.1 |
| [0 1 0] | 1.20 | 5.1 |
| [0 −1 2] | 0.10 | flat |

The band at the electrons' edge, in eV from that edge, through k = (0, 0, 0.5):

| Distance (Å⁻¹) | Along (−0.94, −0.03, 0.33) | Along [−1 1 −2] | Along [0 1 0] |
| --- | --- | --- | --- |
| −0.24 | 0.3303 | 0.2543 | 0.2238 |
| −0.22 | 0.2811 | 0.2239 | 0.1942 |
| −0.20 | 0.2349 | 0.1924 | 0.1652 |
| −0.18 | 0.1923 | 0.1610 | 0.1373 |
| −0.16 | 0.1534 | 0.1308 | 0.1109 |
| −0.14 | 0.1186 | 0.1025 | 0.0865 |
| −0.12 | 0.0878 | 0.0769 | 0.0645 |
| −0.10 | 0.0614 | 0.0543 | 0.0454 |
| −0.08 | 0.0395 | 0.0352 | 0.0293 |
| −0.06 | 0.0222 | 0.0199 | 0.0165 |
| −0.04 | 0.0098 | 0.0088 | 0.0072 |
| −0.02 | 0.0023 | 0.0020 | 0.0017 |
| 0.00 | −0.0002 | −0.0002 | −0.0002 |
| 0.02 | 0.0023 | 0.0020 | 0.0017 |
| 0.04 | 0.0098 | 0.0088 | 0.0072 |
| 0.06 | 0.0222 | 0.0199 | 0.0165 |
| 0.08 | 0.0395 | 0.0352 | 0.0293 |
| 0.10 | 0.0614 | 0.0543 | 0.0454 |
| 0.12 | 0.0878 | 0.0769 | 0.0645 |
| 0.14 | 0.1186 | 0.1025 | 0.0865 |
| 0.16 | 0.1534 | 0.1308 | 0.1109 |
| 0.18 | 0.1923 | 0.1610 | 0.1373 |
| 0.20 | 0.2349 | 0.1924 | 0.1652 |
| 0.22 | 0.2811 | 0.2239 | 0.1942 |
| 0.24 | 0.3303 | 0.2543 | 0.2238 |

Its rises and masses are found in the same way.

| Along | Rise (meV) | Mass (mₑ) |
| --- | --- | --- |
| (−0.94, −0.03, 0.33) | 10.00 | 0.61 |
| [−1 1 −2] | 9.00 | 0.68 |
| [0 1 0] | 7.40 | 0.82 |

#### Effective masses

The mass that counts for conduction averages over every valley and band that the carriers occupy. With one time τ between collisions, σ = ne²τ/m, so the calculated σ/τ and n give the tensor 1/m without any knowledge of τ.

For holes at 300 K, BoltzTraP2 returned these densities and conductivities, with σ/τ in 10¹⁶ S/(m s):

| Fermi level into the band (eV) | Holes per cm³ | xx | xy | xz | yy | yz | zz |
| --- | --- | --- | --- | --- | --- | --- | --- |
| −0.270 | 1.13×10¹⁶ | 0.0141 | −0.0005 | 0.0000 | 0.0026 | 0.0000 | 0.0000 |
| −0.250 | 2.46×10¹⁶ | 0.0305 | −0.0012 | 0.0000 | 0.0057 | 0.0000 | 0.0000 |
| −0.230 | 5.32×10¹⁶ | 0.0661 | −0.0025 | 0.0000 | 0.0124 | 0.0000 | 0.0001 |
| −0.210 | 1.15×10¹⁷ | 0.1433 | −0.0055 | 0.0001 | 0.0269 | 0.0001 | 0.0002 |
| −0.190 | 2.50×10¹⁷ | 0.3105 | −0.0120 | 0.0001 | 0.0582 | 0.0001 | 0.0004 |
| −0.170 | 5.42×10¹⁷ | 0.6728 | −0.0259 | 0.0003 | 0.1261 | 0.0003 | 0.0010 |
| −0.150 | 1.17×10¹⁸ | 1.4573 | −0.0562 | 0.0006 | 0.2730 | 0.0005 | 0.0021 |
| −0.130 | 2.54×10¹⁸ | 3.1535 | −0.1214 | 0.0013 | 0.5903 | 0.0012 | 0.0045 |
| −0.110 | 5.49×10¹⁸ | 6.8110 | −0.2617 | 0.0027 | 1.2726 | 0.0026 | 0.0098 |
| −0.090 | 1.18×10¹⁹ | 14.6495 | −0.5604 | 0.0059 | 2.7261 | 0.0055 | 0.0210 |
| −0.070 | 2.52×10¹⁹ | 31.2348 | −1.1833 | 0.0127 | 5.7621 | 0.0117 | 0.0445 |
| −0.050 | 5.28×10¹⁹ | 65.4197 | −2.4286 | 0.0270 | 11.8513 | 0.0245 | 0.0921 |

Between those rows, the 1.0×10¹⁷ holes per cm³ of a net doping of 10¹⁷ have this σ/τ, in the same unit:

```
    0.124169    -0.004790     0.000049
   -0.004790     0.023281     0.000047
    0.000049     0.000047     0.000179
```

Dividing by ne²/mₑ = 0.2818, also in that unit, gives 1/m in 1/mₑ:

```
    0.44064    -0.01700     0.00018
   -0.01700     0.08262     0.00017
    0.00018     0.00017     0.00064
```

Its principal masses are 2.3 along [1 0 0], 12 along [0 1 0] and over 30 along [0 −1 2]. The conductivity mass of grains side by side is their harmonic mean, 5.73 mₑ. The Fermi level lies 0.214 eV from the edge, inside the gap, where one parabolic band of free electrons would hold 6.45×10¹⁵ per cm³. The density-of-states mass is therefore (1.00×10¹⁷/6.45×10¹⁵)^(2/3) = 6.22 mₑ.

With four different tenths of the k-points left out of the fit, though never the two at the edges, the conductivity mass is 5.726, 5.726, 5.726 and 5.729. Its largest change, 0.0031 mₑ, is taken as the error from the sampling.

For electrons at 300 K, BoltzTraP2 returned these densities and conductivities, with σ/τ in 10¹⁶ S/(m s):

| Fermi level into the band (eV) | Electrons per cm³ | xx | xy | xz | yy | yz | zz |
| --- | --- | --- | --- | --- | --- | --- | --- |
| −0.180 | 1.46×10¹⁶ | 0.0634 | 0.0004 | −0.0027 | 0.0466 | −0.0007 | 0.0566 |
| −0.160 | 3.16×10¹⁶ | 0.1373 | 0.0008 | −0.0058 | 0.1009 | −0.0014 | 0.1226 |
| −0.140 | 6.83×10¹⁶ | 0.2974 | 0.0018 | −0.0125 | 0.2186 | −0.0031 | 0.2656 |
| −0.120 | 1.48×10¹⁷ | 0.6435 | 0.0039 | −0.0271 | 0.4730 | −0.0068 | 0.5747 |
| −0.100 | 3.19×10¹⁷ | 1.3894 | 0.0085 | −0.0585 | 1.0211 | −0.0146 | 1.2407 |
| −0.080 | 6.86×10¹⁷ | 2.9863 | 0.0183 | −0.1259 | 2.1944 | −0.0315 | 2.6661 |
| −0.060 | 1.46×10¹⁸ | 6.3587 | 0.0389 | −0.2684 | 4.6708 | −0.0668 | 5.6742 |
| −0.040 | 3.06×10¹⁸ | 13.2880 | 0.0814 | −0.5620 | 9.7534 | −0.1392 | 11.8467 |
| −0.020 | 6.19×10¹⁸ | 26.8251 | 0.1643 | −1.1394 | 19.6605 | −0.2790 | 23.8721 |
| 0.000 | 1.18×10¹⁹ | 51.2095 | 0.3143 | −2.1913 | 37.4320 | −0.5270 | 45.4217 |
| +0.020 | 2.11×10¹⁹ | 90.6530 | 0.5599 | −3.9230 | 65.9757 | −0.9198 | 79.9732 |
| +0.040 | 3.46×10¹⁹ | 147.6050 | 0.9237 | −6.4825 | 106.7430 | −1.4742 | 129.1870 |
| +0.060 | 5.25×10¹⁹ | 222.2580 | 1.4182 | −9.9270 | 159.3520 | −2.1792 | 192.4640 |
| +0.080 | 7.48×10¹⁹ | 313.4920 | 2.0437 | −14.2475 | 222.3030 | −2.9940 | 267.8340 |

Between those rows, the 1.0×10¹⁷ electrons per cm³ of a net doping of 10¹⁷ have this σ/τ, in the same unit:

```
    0.4352     0.0027    -0.0183
    0.0027     0.3199    -0.0046
   -0.0183    -0.0046     0.3887
```

Dividing by ne²/mₑ = 0.2818, also in that unit, gives 1/m in 1/mₑ:

```
    1.544     0.009    -0.065
    0.009     1.135    -0.016
   -0.065    -0.016     1.379
```

Its principal masses are 0.64 along (0.94, 0.03, −0.33), 0.74 along [1 −1 2] and 0.88 along [0 1 0]. The conductivity mass of grains side by side is their harmonic mean, 0.739 mₑ. The Fermi level lies 0.130 eV from the edge, inside the gap, where one parabolic band of free electrons would hold 1.63×10¹⁷ per cm³. The density-of-states mass is therefore (1.00×10¹⁷/1.63×10¹⁷)^(2/3) = 0.722 mₑ.

With four different tenths of the k-points left out of the fit, though never the two at the edges, the conductivity mass is 0.7392, 0.7394, 0.7397 and 0.7394. Its largest change, 6.0×10⁻⁴ mₑ, is taken as the error from the sampling. BoltzTraP2's four fits and sums, for both carriers, took 9 s on 4 CPUs (Intel Xeon).

Hotter carriers reach further from the edge, where a band is no longer a parabola and other valleys begin:

| Carriers | T (K) | Lightest | Middle | Heaviest | Conductivity mass | Density-of-states mass |
| --- | --- | --- | --- | --- | --- | --- |
| holes | 300 | 2.27 | 12.2 | over 30 | 5.73 | 6.22 |
| holes | 600 | 2.57 | 21.7 | over 30 | 6.89 | 4.92 |
| holes | 900 | 3.01 | over 30 | over 30 | 8.22 | 4.18 |
| electrons | 300 | 0.638 | 0.737 | 0.882 | 0.739 | 0.722 |
| electrons | 600 | 0.674 | 0.846 | 0.992 | 0.817 | 0.755 |
| electrons | 900 | 0.717 | 1.04 | 1.17 | 0.935 | 0.798 |

#### The undoped crystal

A band holds carriers as N = 2(m kT/2πħ²)^(3/2) levels at its edge would, with m the density-of-states mass above. Heat then excites nᵢ = √(N_c N_v) exp(−E_g/2kT) of each kind. The gap is 3.425 + 2.429 = 5.854 eV, with the correction from the dielectric-dependent hybrid of r²SCAN, and is kept at its value for atoms at rest. Hybrids differ in how much exact exchange they mix in, and so in the gap. In the calculation of this polymorph's optics, HSE06 widens it by 4.275 − 3.524 = 0.751 eV. That would multiply nᵢ at 300 K by exp((2.429 − 0.751) eV/2kT), which is about 1.2×10¹⁴, and shows how uncertain nᵢ is.

| T (K) | N_c (per cm³) | N_v (per cm³) | E_g/2kT | nᵢ (per cm³) | Fermi level above the valence top (eV) |
| --- | --- | --- | --- | --- | --- |
| 300 | 1.54×10¹⁹ | 3.89×10²⁰ | 113.23 | 5.18×10⁻³⁰ | 2.969 |
| 600 | 4.66×10¹⁹ | 7.76×10²⁰ | 56.61 | 4.92×10⁻⁵ | 3.000 |
| 900 | 9.29×10¹⁹ | 1.12×10²¹ | 37.74 | 13100 | 3.024 |

#### The Hall effect

With one kind of carrier alone, a Hall measurement gives n/r in place of the carriers' density n. With one time between collisions, the factor r is 1 for a single parabolic band, and departs from it where bands are warped or where light and heavy carriers conduct together. The sums were taken on a mesh of 99×63×49. For each carrier, S is the sum of v²(−∂f/∂E) along an axis, in 1/mₑ, and A is that of the slopes times the band's curvature in the plane of two axes, in 1/mₑ². For a field along axis 3, r₃ = A₁₂/(S₁S₂), and likewise for the others. None is given where the carriers would have to move along an axis with a mass over 3, since they would hop. A time that changes with energy would raise r. The fit and these sums took 3 s on 16 CPUs (AMD EPYC).

For electrons, axes 1, 2 and 3 lie along (−0.94, −0.03, 0.33), [−1 1 −2] and [0 1 0].

| T (K) | Per cm³ | S₁ | S₂ | S₃ | A₂₃ | A₁₃ | A₁₂ | r₁ | r₂ | r₃ |
| --- | --- | --- | --- | --- | --- | --- | --- | --- | --- | --- |
| 300 | 10¹⁷ | 1.568 | 1.357 | 1.134 | 1.545 | 1.781 | 2.131 | 1.00 | 1.00 | 1.00 |
| 300 | 10¹⁹ | 1.559 | 1.342 | 1.122 | 1.512 | 1.753 | 2.096 | 1.00 | 1.00 | 1.00 |
| 300 | 10²⁰ | 1.490 | 1.222 | 1.030 | 1.268 | 1.539 | 1.826 | 1.01 | 1.00 | 1.00 |
| 600 | 10¹⁷ | 1.479 | 1.186 | 1.008 | 1.239 | 1.512 | 1.777 | 1.04 | 1.01 | 1.01 |
| 600 | 10¹⁹ | 1.473 | 1.174 | 0.9990 | 1.217 | 1.493 | 1.752 | 1.04 | 1.01 | 1.01 |
| 600 | 10²⁰ | 1.422 | 1.069 | 0.9226 | 1.041 | 1.337 | 1.544 | 1.06 | 1.02 | 1.02 |
| 900 | 10¹⁷ | 1.378 | 0.9789 | 0.8512 | 0.9442 | 1.230 | 1.398 | 1.13 | 1.05 | 1.04 |
| 900 | 10¹⁹ | 1.373 | 0.9689 | 0.8438 | 0.9293 | 1.216 | 1.379 | 1.14 | 1.05 | 1.04 |
| 900 | 10²⁰ | 1.331 | 0.8817 | 0.7785 | 0.8042 | 1.097 | 1.219 | 1.17 | 1.06 | 1.05 |

### Ordering F3-83

#### The bands

The cell, in Å, is the one relaxed in r²SCAN+rVV10, with 56 atoms. Tensors below are in its Cartesian frame, directions in square brackets are the nearest short multiples of its vectors, within 8°, and k-points are fractions of its reciprocal vectors.

```
    9.5835     0.0001     0.0106
    4.7424     8.5032    -0.0066
    4.0251     1.8936    10.2991
```

The density was found in r²SCAN without spin–orbit coupling, in VASP, with plane waves to 500 eV on a 3×3×3 mesh. rVV10, which serves the forces, is left out.

VASP printed these iterations, with the energy, its change and the residuals:

```
       N       E                     dE             d eps       ncg     rms          rms(c)
DAV:   1    -0.615544272686E+03   -0.61554E+03   -0.10339E+01 11128   0.258E+01    0.643E+00
DAV:   2    -0.615670947160E+03   -0.12667E+00   -0.18908E+00 13272   0.878E+00    0.632E+00
DAV:   3    -0.615656861777E+03    0.14085E-01   -0.15926E-01 13424   0.318E+00    0.388E+00
DAV:   4    -0.615662740962E+03   -0.58792E-02   -0.90728E-02 13160   0.140E+00    0.366E-01
DAV:   5    -0.615661938379E+03    0.80258E-03   -0.67060E-03 12984   0.844E-01    0.333E-01
DAV:   6    -0.615661848709E+03    0.89671E-04   -0.34478E-03 11992   0.408E-01    0.136E-01
DAV:   7    -0.615661793625E+03    0.55083E-04   -0.54261E-04  6896   0.206E-01    0.450E-02
DAV:   8    -0.615661701652E+03    0.91973E-04   -0.14231E-04  5736   0.160E-01    0.133E-02
DAV:   9    -0.615661708197E+03   -0.65449E-05   -0.86616E-05  5624   0.933E-02
   1 F= -.61566171E+03 E0= -.61566171E+03  d E =-.238313E-22
```

Transport needs the bands' slopes within a few kT of each edge, which a uniform mesh smooths over where a valley is narrow. So the levels were found on a 6×6×4 mesh, and its spacing was then halved, up to three times, wherever a band bends sharply near an edge. That gave 129 distinct k-points, 76 of them on the uniform mesh. 4 valence and 5 conduction bands come within 1.2 eV of the edges, and BoltzTraP2 fitted each by a Fourier series that reaches 93 Å in real space. The density, the levels and the fit took 14795 s on 16 CPUs (AMD EPYC).

These are the levels in eV that VASP returned at those k-points, beginning with the nearest to either edge. V1 is the highest valence level and C1 the lowest conduction level.

| k | V3 | V2 | V1 | C1 | C2 | C3 |
| --- | --- | --- | --- | --- | --- | --- |
| (0, 0, 0.5) | 1.3424 | 1.5022 | 1.8543 | 5.4833 | 6.1666 | 6.3635 |
| (0.5, 0.5, 0.5) | 1.3427 | 1.4518 | 1.8982 | 6.0110 | 6.1828 | 6.4737 |
| (0.5, 0.5, 0.25) | 1.3373 | 1.4491 | 1.8977 | 6.0291 | 6.1640 | 6.4656 |
| (0.5, 0.5, 0) | 1.3317 | 1.4464 | 1.8973 | 6.0616 | 6.1313 | 6.4557 |
| (0.333, 0.333, 0.25) | 1.3428 | 1.4598 | 1.8885 | 5.9720 | 6.1544 | 6.3876 |
| (0.333, 0.333, 0.5) | 1.3423 | 1.4645 | 1.8876 | 5.8285 | 6.1984 | 6.4267 |
| (0.333, 0.333, 0) | 1.3361 | 1.4573 | 1.8874 | 5.9182 | 6.1627 | 6.4318 |
| (0.333, 0.333, −0.25) | 1.3356 | 1.4621 | 1.8865 | 5.7998 | 6.1818 | 6.4861 |
| (0.25, 0.25, 0.5) | 1.3420 | 1.4772 | 1.8766 | 5.6969 | 6.1899 | 6.4024 |
| (0.25, 0.25, −0.375) | 1.3391 | 1.4768 | 1.8759 | 5.6673 | 6.1800 | 6.4318 |
| (0, 0.083, 0.5) | 1.3331 | 1.5069 | 1.8471 | 5.5068 | 6.1749 | 6.3682 |
| (0.083, 0, 0.5) | 1.3332 | 1.5085 | 1.8484 | 5.5076 | 6.1703 | 6.3715 |
| (0.083, 0.083, 0.5) | 1.3422 | 1.4988 | 1.8573 | 5.5096 | 6.1695 | 6.3689 |
| (0.5, 0.333, 0.25) | 1.3066 | 1.4800 | 1.8697 | 6.0549 | 6.1664 | 6.4141 |
| (0.5, 0.333, 0.5) | 1.3072 | 1.4836 | 1.8692 | 5.9901 | 6.1992 | 6.4434 |
| (0.5, 0.333, 0) | 1.2972 | 1.4796 | 1.8687 | 5.9930 | 6.1753 | 6.4929 |
| (0.5, 0.333, −0.25) | 1.2979 | 1.4832 | 1.8682 | 5.9444 | 6.1997 | 6.5190 |
| (0.167, 0.167, 0) | 1.3435 | 1.4799 | 1.8681 | 5.8125 | 6.1550 | 6.3190 |
| (0.167, 0.167, 0.25) | 1.3457 | 1.4838 | 1.8680 | 5.7619 | 6.1713 | 6.3216 |
| (0.167, 0.167, 0.375) | 1.3443 | 1.4876 | 1.8668 | 5.6548 | 6.1841 | 6.3554 |
| (0.25, 0.167, 0.5) | 1.3328 | 1.4931 | 1.8658 | 5.6536 | 6.1803 | 6.3994 |
| (0, 0, 0.375) | 1.3430 | 1.5006 | 1.8549 | 5.5160 | 6.1702 | 6.3577 |
| (0.167, 0.167, 0.5) | 1.3420 | 1.4897 | 1.8656 | 5.5846 | 6.1779 | 6.3830 |
| (0.167, 0.167, −0.25) | 1.3398 | 1.4858 | 1.8656 | 5.6158 | 6.1646 | 6.4067 |
| (0.25, 0.167, −0.375) | 1.3304 | 1.4931 | 1.8652 | 5.6242 | 6.1688 | 6.4314 |
| (0.167, 0.167, −0.375) | 1.3402 | 1.4890 | 1.8651 | 5.5708 | 6.1684 | 6.4030 |
| (0.333, 0.5, 0.25) | 1.3019 | 1.4759 | 1.8648 | 6.0734 | 6.1851 | 6.4542 |
| (0.333, 0.5, 0.5) | 1.3073 | 1.4778 | 1.8648 | 5.9965 | 6.2100 | 6.4638 |
| (0.333, 0.5, 0) | 1.2944 | 1.4736 | 1.8643 | 6.0597 | 6.1704 | 6.4673 |
| (0.333, 0.5, −0.25) | 1.2999 | 1.4756 | 1.8641 | 5.9858 | 6.1910 | 6.4848 |
| (0.083, 0.083, −0.375) | 1.3416 | 1.4976 | 1.8574 | 5.5179 | 6.1656 | 6.3763 |
| (0.083, 0, −0.375) | 1.3334 | 1.5076 | 1.8486 | 5.5200 | 6.1680 | 6.3782 |
| (0.167, 0.25, 0.5) | 1.3328 | 1.4871 | 1.8614 | 5.6518 | 6.1961 | 6.3916 |
| (0.167, 0.25, −0.375) | 1.3302 | 1.4862 | 1.8608 | 5.6359 | 6.1866 | 6.4111 |
| (0.083, 0.083, −0.125) | 1.3441 | 1.4901 | 1.8600 | 5.6979 | 6.1702 | 6.3208 |
| (0.083, 0.083, 0.25) | 1.3456 | 1.4930 | 1.8599 | 5.6688 | 6.1794 | 6.3153 |
| (0, 0, 0) | 1.3465 | 1.4912 | 1.8584 | 5.7971 | 6.1465 | 6.2538 |
| (0.083, 0.083, 0.375) | 1.3439 | 1.4969 | 1.8584 | 5.5643 | 6.1778 | 6.3503 |
| (0.083, 0.083, −0.25) | 1.3424 | 1.4940 | 1.8584 | 5.5869 | 6.1686 | 6.3656 |
| (0, 0, 0.125) | 1.3459 | 1.4928 | 1.8578 | 5.7266 | 6.1704 | 6.2806 |
| (0, 0, 0.25) | 1.3445 | 1.4967 | 1.8564 | 5.6064 | 6.1768 | 6.3324 |
| (0.167, 0.083, 0.375) | 1.3351 | 1.5011 | 1.8564 | 5.6286 | 6.1802 | 6.3528 |
| (0.167, 0.083, 0.5) | 1.3330 | 1.5035 | 1.8552 | 5.5592 | 6.1720 | 6.3835 |
| (0.167, 0.083, −0.375) | 1.3319 | 1.5031 | 1.8549 | 5.5484 | 6.1630 | 6.4036 |
| (0.333, 0.167, 0.25) | 1.3113 | 1.5030 | 1.8546 | 5.9181 | 6.1563 | 6.3499 |
| (0.333, 0.167, 0) | 1.3065 | 1.5020 | 1.8538 | 5.8500 | 6.1610 | 6.4305 |
| (0.083, 0.167, 0.375) | 1.3350 | 1.4975 | 1.8531 | 5.6132 | 6.1918 | 6.3573 |
| (0.333, 0.167, 0.5) | 1.3061 | 1.5085 | 1.8525 | 5.7566 | 6.1886 | 6.4165 |
| (0.083, 0.167, 0.5) | 1.3329 | 1.4991 | 1.8519 | 5.5573 | 6.1841 | 6.3754 |
| (0.333, 0.167, −0.25) | 1.3012 | 1.5074 | 1.8518 | 5.7217 | 6.1646 | 6.4925 |
| (0.083, 0.167, −0.375) | 1.3315 | 1.4977 | 1.8518 | 5.5612 | 6.1788 | 6.3834 |
| (0.083, 0, −0.125) | 1.3366 | 1.5003 | 1.8515 | 5.7041 | 6.1760 | 6.3197 |
| (0.083, 0, 0.25) | 1.3359 | 1.5024 | 1.8508 | 5.6614 | 6.1819 | 6.3140 |
| (0, 0.083, −0.125) | 1.3357 | 1.4976 | 1.8505 | 5.7385 | 6.1758 | 6.2859 |
| (0.083, 0, −0.25) | 1.3348 | 1.5043 | 1.8499 | 5.5922 | 6.1728 | 6.3666 |
| (0, 0.083, 0.25) | 1.3361 | 1.5021 | 1.8495 | 5.6342 | 6.1860 | 6.3366 |
| (0.083, 0, 0.375) | 1.3343 | 1.5063 | 1.8493 | 5.5586 | 6.1784 | 6.3522 |
| (0, 0.083, −0.25) | 1.3340 | 1.5012 | 1.8489 | 5.6202 | 6.1822 | 6.3367 |
| (0, 0.083, 0.375) | 1.3345 | 1.5056 | 1.8479 | 5.5430 | 6.1797 | 6.3616 |
| (0, 0.083, −0.375) | 1.3330 | 1.5050 | 1.8475 | 5.5345 | 6.1768 | 6.3626 |
| (0.167, 0.333, 0.25) | 1.3075 | 1.4929 | 1.8456 | 5.9040 | 6.2009 | 6.3703 |
| (0.167, 0.333, 0) | 1.3011 | 1.4895 | 1.8452 | 5.9339 | 6.1791 | 6.3699 |
| (0.167, 0.333, 0.5) | 1.3060 | 1.4968 | 1.8436 | 5.7544 | 6.2211 | 6.4093 |
| (0.167, 0.333, −0.25) | 1.2995 | 1.4935 | 1.8432 | 5.7712 | 6.2030 | 6.4315 |
| (0.25, 0.083, 0.5) | 1.3061 | 1.5201 | 1.8408 | 5.6502 | 6.1814 | 6.4054 |
| (0.25, 0.083, −0.375) | 1.3041 | 1.5204 | 1.8402 | 5.6219 | 6.1691 | 6.4396 |
| (0.167, 0, 0) | 1.3114 | 1.5183 | 1.8348 | 5.8168 | 6.1738 | 6.3102 |
| (0.167, 0, 0.25) | 1.3103 | 1.5209 | 1.8338 | 5.7511 | 6.1835 | 6.3138 |
| (0.083, 0.25, 0.5) | 1.3058 | 1.5100 | 1.8330 | 5.6463 | 6.2114 | 6.3900 |
| (0.083, 0.25, −0.375) | 1.3032 | 1.5087 | 1.8327 | 5.6467 | 6.2047 | 6.3979 |
| (0.167, 0, 0.375) | 1.3080 | 1.5245 | 1.8321 | 5.6439 | 6.1897 | 6.3587 |
| (0.167, 0, −0.25) | 1.3073 | 1.5244 | 1.8318 | 5.6198 | 6.1725 | 6.4146 |
| (0.167, 0, 0.5) | 1.3062 | 1.5269 | 1.8309 | 5.5778 | 6.1805 | 6.3929 |
| (0.167, 0, −0.375) | 1.3059 | 1.5269 | 1.8308 | 5.5698 | 6.1724 | 6.4132 |
| (0, 0.167, 0) | 1.3089 | 1.5118 | 1.8306 | 5.8632 | 6.1683 | 6.2810 |
| (0.083, −0.083, 0.5) | 1.3062 | 1.5273 | 1.8255 | 5.5512 | 6.1871 | 6.3831 |
| (0, 0.167, 0.25) | 1.3097 | 1.5171 | 1.8290 | 5.6999 | 6.2088 | 6.3493 |
| (0, 0.167, −0.25) | 1.3053 | 1.5158 | 1.8279 | 5.6757 | 6.2017 | 6.3484 |
| (0, 0.167, 0.375) | 1.3080 | 1.5203 | 1.8273 | 5.6123 | 6.2040 | 6.3741 |
| (0, 0.167, −0.375) | 1.3049 | 1.5193 | 1.8265 | 5.5975 | 6.1987 | 6.3753 |
| (0, 0.167, 0.5) | 1.3060 | 1.5211 | 1.8263 | 5.5750 | 6.1987 | 6.3813 |
| (0.083, −0.083, 0.375) | 1.3066 | 1.5251 | 1.8263 | 5.5971 | 6.1941 | 6.3621 |
| (0.083, −0.083, −0.375) | 1.3072 | 1.5268 | 1.8260 | 5.5665 | 6.1862 | 6.3891 |
| (0.25, 0, 0.5) | 1.2632 | 1.5558 | 1.8031 | 5.6864 | 6.1950 | 6.4188 |
| (0.25, 0, −0.375) | 1.2619 | 1.5565 | 1.8027 | 5.6592 | 6.1825 | 6.4560 |
| (0.167, −0.083, 0.375) | 1.2645 | 1.5562 | 1.7955 | 5.6995 | 6.2125 | 6.3711 |
| (0.333, −0.333, −0.25) | 1.2027 | 1.5473 | 1.7944 | 6.0487 | 6.2565 | 6.4300 |
| (0.167, −0.083, 0.5) | 1.2632 | 1.5585 | 1.7942 | 5.6381 | 6.2035 | 6.4097 |
| (0, 0.25, −0.375) | 1.2601 | 1.5431 | 1.7941 | 5.6996 | 6.2323 | 6.3923 |
| (0.333, −0.333, 0.5) | 1.2091 | 1.5481 | 1.7940 | 6.0882 | 6.2426 | 6.4127 |
| (0, 0.25, 0.5) | 1.2625 | 1.5447 | 1.7940 | 5.6815 | 6.2344 | 6.3999 |
| (0.333, −0.333, 0) | 1.1885 | 1.5487 | 1.7933 | 6.0604 | 6.2504 | 6.5346 |
| (0.333, −0.333, 0.25) | 1.1951 | 1.5496 | 1.7928 | 6.0952 | 6.2553 | 6.4644 |
| (0.083, −0.167, −0.375) | 1.2648 | 1.5543 | 1.7917 | 5.6520 | 6.2188 | 6.4074 |
| (0.5, 0.167, 0.25) | 1.2133 | 1.5655 | 1.7916 | 6.0109 | 6.2036 | 6.4058 |
| (0.083, −0.167, 0.5) | 1.2629 | 1.5545 | 1.7909 | 5.6360 | 6.2185 | 6.4011 |
| (0.5, 0.167, 0) | 1.2011 | 1.5673 | 1.7902 | 5.9469 | 6.1760 | 6.5453 |
| (0.5, 0.167, 0.5) | 1.2080 | 1.5685 | 1.7898 | 5.9961 | 6.2055 | 6.4155 |
| (0.5, 0.167, −0.25) | 1.1955 | 1.5704 | 1.7884 | 5.9281 | 6.1980 | 6.5240 |
| (0.167, 0.5, 0.25) | 1.2029 | 1.5517 | 1.7767 | 6.0923 | 6.2529 | 6.4324 |
| (0.167, 0.5, 0) | 1.1905 | 1.5509 | 1.7763 | 6.1051 | 6.2365 | 6.4493 |
| (0.167, 0.5, 0.5) | 1.2068 | 1.5527 | 1.7761 | 6.0074 | 6.2420 | 6.4445 |
| (0.167, 0.5, −0.25) | 1.1944 | 1.5519 | 1.7758 | 6.0150 | 6.2277 | 6.4689 |
| (0.333, 0, 0.25) | 1.2153 | 1.5884 | 1.7704 | 5.9616 | 6.1895 | 6.3543 |
| (0.333, 0, 0) | 1.2129 | 1.5890 | 1.7701 | 5.8832 | 6.1858 | 6.4699 |
| (0.333, 0, 0.5) | 1.2070 | 1.5927 | 1.7672 | 5.8195 | 6.2087 | 6.4341 |
| (0.333, 0, −0.25) | 1.2044 | 1.5933 | 1.7669 | 5.7771 | 6.1818 | 6.5282 |
| (0, 0.333, 0) | 1.2033 | 1.5719 | 1.7568 | 6.0322 | 6.2272 | 6.3518 |
| (0, 0.333, 0.25) | 1.2094 | 1.5749 | 1.7559 | 5.9096 | 6.2781 | 6.3976 |
| (0, 0.333, −0.25) | 1.1989 | 1.5740 | 1.7542 | 5.8893 | 6.2612 | 6.3826 |
| (0.167, −0.167, 0) | 1.2131 | 1.5912 | 1.7536 | 5.9306 | 6.2410 | 6.3480 |
| (0, 0.333, 0.5) | 1.2052 | 1.5769 | 1.7533 | 5.8149 | 6.2717 | 6.4173 |
| (0.167, −0.167, 0.25) | 1.2092 | 1.5922 | 1.7516 | 5.8816 | 6.2401 | 6.3379 |
| (0.167, −0.167, −0.25) | 1.2104 | 1.5958 | 1.7505 | 5.7682 | 6.2353 | 6.4542 |
| (0.167, −0.167, 0.5) | 1.2065 | 1.5967 | 1.7485 | 5.7336 | 6.2392 | 6.4280 |
| (0.333, −0.167, −0.25) | 1.0748 | 1.6544 | 1.6970 | 5.9177 | 6.2395 | 6.5187 |
| (0.333, −0.167, 0.5) | 1.0767 | 1.6545 | 1.6959 | 5.9724 | 6.2608 | 6.4127 |
| (0.333, −0.167, 0) | 1.0786 | 1.6577 | 1.6943 | 5.9737 | 6.2350 | 6.5387 |
| (0.333, −0.167, 0.25) | 1.0787 | 1.6578 | 1.6932 | 6.0493 | 6.2503 | 6.4021 |
| (0.5, 0, 0.25) | 1.0824 | 1.6735 | 1.6877 | 5.9668 | 6.2023 | 6.4869 |
| (0.5, 0, 0) | 1.0738 | 1.6744 | 1.6873 | 5.9377 | 6.1695 | 6.6018 |
| (0.5, 0, 0.5) | 1.0782 | 1.6733 | 1.6873 | 6.0175 | 6.2091 | 6.4126 |
| (0.167, −0.333, 0.5) | 1.0726 | 1.6452 | 1.6859 | 5.9758 | 6.3110 | 6.3870 |
| (0.167, −0.333, −0.25) | 1.0738 | 1.6468 | 1.6856 | 5.9789 | 6.3124 | 6.4623 |
| (0.167, −0.333, 0.25) | 1.0657 | 1.6470 | 1.6839 | 6.0819 | 6.2934 | 6.3748 |
| (0.167, −0.333, 0) | 1.0705 | 1.6486 | 1.6837 | 6.0764 | 6.3144 | 6.4270 |
| (0, 0.5, 0) | 1.0564 | 1.6575 | 1.6646 | 6.1517 | 6.2905 | 6.4136 |
| (0, 0.5, 0.25) | 1.0678 | 1.6577 | 1.6645 | 6.0850 | 6.2690 | 6.4244 |
| (0, 0.5, 0.5) | 1.0705 | 1.6578 | 1.6642 | 6.0363 | 6.2415 | 6.4312 |

BoltzTraP2 returned 1.8982 eV for the valence band's top and 5.4835 eV for the conduction band's bottom. Their difference is a gap of 3.585 eV, against 3.597 eV in the run that relaxed the cell, which had rVV10 and other settings. A semilocal gap is too narrow, and a hybrid functional widens it by mixing in exact exchange. In separate runs in our DFT code, the dielectric-dependent hybrid of r²SCAN made this state's gap 2.380 eV wider than r²SCAN did, so for transport the two sides were moved that much further apart. That matters only for carriers that heat excites across it, and leaves the masses as they are.

A series can swing between its points, so 40 further k-points beside the edges were calculated and kept out of the fit:

| k | V1 calculated | V1 fitted | C1 calculated | C1 fitted |
| --- | --- | --- | --- | --- |
| (−0.012, −0.007, 0.257) | 1.8562 | 1.8562 | 5.5947 | 5.5948 |
| (−0.009, 0.019, 0.211) | 1.8561 | 1.8562 | 5.6425 | 5.6423 |
| (0.032, −0.047, 0.226) | 1.8501 | 1.8502 | 5.6524 | 5.6524 |
| (0.059, 0.038, 0.148) | 1.8586 | 1.8584 | 5.7409 | 5.7401 |
| (−0.012, −0.007, −0.493) | 1.8544 | 1.8543 | 5.4840 | 5.4840 |
| (−0.009, 0.019, 0.461) | 1.8536 | 1.8535 | 5.4882 | 5.4882 |
| (0.032, −0.047, 0.476) | 1.8477 | 1.8476 | 5.5012 | 5.5013 |
| (0.059, 0.038, 0.398) | 1.8557 | 1.8557 | 5.5280 | 5.5281 |
| (−0.012, 0.159, −0.493) | 1.8243 | 1.8243 | 5.5732 | 5.5733 |
| (−0.009, 0.185, 0.461) | 1.8165 | 1.8163 | 5.6057 | 5.6059 |
| (0.032, 0.12, 0.476) | 1.8477 | 1.8477 | 5.5271 | 5.5270 |
| (0.059, 0.205, 0.398) | 1.8375 | 1.8376 | 5.6335 | 5.6328 |
| (0.155, −0.007, −0.493) | 1.8314 | 1.8315 | 5.5667 | 5.5667 |
| (0.158, 0.019, 0.461) | 1.8398 | 1.8398 | 5.5756 | 5.5754 |
| (0.199, −0.047, 0.476) | 1.7995 | 1.7990 | 5.6572 | 5.6572 |
| (0.226, 0.038, 0.398) | 1.8303 | 1.8308 | 5.6903 | 5.6919 |
| (0.155, 0.159, −0.493) | 1.8643 | 1.8642 | 5.5716 | 5.5716 |
| (0.158, 0.185, 0.461) | 1.8650 | 1.8652 | 5.6080 | 5.6079 |
| (0.199, 0.12, 0.476) | 1.8601 | 1.8601 | 5.6020 | 5.6020 |
| (0.226, 0.205, 0.398) | 1.8729 | 1.8726 | 5.7068 | 5.7077 |
| (0.322, 0.326, 0.007) | 1.8863 | 1.8862 | 5.9150 | 5.9137 |
| (0.325, 0.352, −0.039) | 1.8863 | 1.8859 | 5.9074 | 5.9126 |
| (0.365, 0.286, −0.024) | 1.8819 | 1.8811 | 5.8859 | 5.8864 |
| (0.392, 0.371, −0.102) | 1.8916 | 1.8908 | 5.9144 | 5.9277 |
| (0.322, 0.326, 0.257) | 1.8873 | 1.8873 | 5.9575 | 5.9585 |
| (0.325, 0.352, 0.211) | 1.8875 | 1.8872 | 5.9936 | 5.9889 |
| (0.365, 0.286, 0.226) | 1.8831 | 1.8824 | 5.9765 | 5.9760 |
| (0.392, 0.371, 0.148) | 1.8927 | 1.8921 | 6.0249 | 6.0163 |
| (0.488, 0.493, 0.007) | 1.8972 | 1.8972 | 6.0611 | 6.0610 |
| (0.491, −0.481, −0.039) | 1.8965 | 1.8962 | 6.0619 | 6.0583 |
| (−0.468, 0.453, −0.024) | 1.8908 | 1.8898 | 6.0550 | 6.0540 |
| (−0.441, −0.462, −0.102) | 1.8960 | 1.8952 | 6.0662 | 6.0506 |
| (0.488, 0.493, 0.257) | 1.8978 | 1.8977 | 6.0358 | 6.0341 |
| (0.491, −0.481, 0.211) | 1.8968 | 1.8964 | 6.0279 | 6.0287 |
| (−0.468, 0.453, 0.226) | 1.8914 | 1.8903 | 6.0519 | 6.0419 |
| (−0.441, −0.462, 0.148) | 1.8957 | 1.8948 | 5.9967 | 6.0066 |
| (0.488, 0.493, −0.493) | 1.8981 | 1.8981 | 6.0098 | 6.0099 |
| (0.491, −0.481, 0.461) | 1.8974 | 1.8971 | 6.0105 | 6.0104 |
| (−0.468, 0.453, 0.476) | 1.8918 | 1.8907 | 6.0207 | 6.0178 |
| (−0.441, −0.462, 0.398) | 1.8963 | 1.8955 | 5.9738 | 5.9778 |

Over all the bands, weighted by how near each level is to its edge, the root mean square miss is 0.6 meV. The series doesn't overshoot the calculated edges.

#### Valleys and band edges

A valley is a minimum of a band's distance from the gap. Minima with a barrier of under 15 meV between them count as one valley, which is placed at a point of symmetry if it holds one, and its depth is that of its lowest point. These lie within 0.3 eV of their edge. Copies are those that symmetry makes, less any that are joined in that way, and more copies or bands hold more carriers at the same energy.

| Carriers | k | Depth (eV) | Copies | Bands |
| --- | --- | --- | --- | --- |
| holes | (0.5, 0.5, 0.5) | 0.000 | 1 | 1 |
| electrons | (0, 0, 0.5) | 0.000 | 1 | 1 |

The highest valence band is 0.23 eV wide among the calculated points, and the lowest conduction band 0.67 eV.

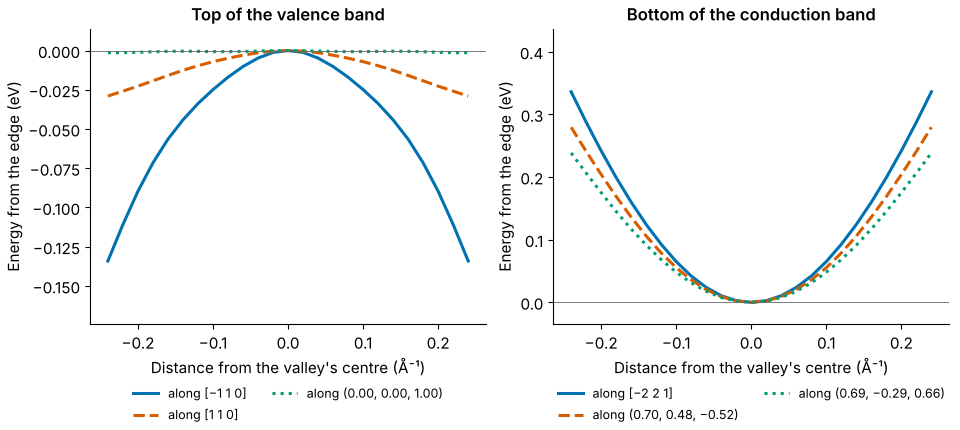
The interpolated bands of ordering F3-83 of Si3SnGeO9 (F3) near each edge, in r²SCAN, along the three principal axes of that side's conductivity. Thick lines are the band at the edge, and thin ones any of the next three that come into view. The two panels have their own scales.

The band at the holes' edge, in eV from that edge, through k = (0.5, 0.5, 0.5):

| Distance (Å⁻¹) | Along [−1 1 0] | Along [1 1 0] | Along (0.00, 0.00, 1.00) |
| --- | --- | --- | --- |
| −0.24 | −0.1341 | −0.0290 | −0.0014 |
| −0.22 | −0.1109 | −0.0259 | −0.0014 |
| −0.20 | −0.0897 | −0.0227 | −0.0011 |
| −0.18 | −0.0716 | −0.0193 | −0.0008 |
| −0.16 | −0.0565 | −0.0159 | −0.0005 |
| −0.14 | −0.0442 | −0.0126 | −0.0004 |
| −0.12 | −0.0338 | −0.0097 | −0.0005 |
| −0.10 | −0.0249 | −0.0071 | −0.0007 |
| −0.08 | −0.0170 | −0.0049 | −0.0007 |
| −0.06 | −0.0102 | −0.0030 | −0.0006 |
| −0.04 | −0.0048 | −0.0014 | −0.0003 |
| −0.02 | −0.0012 | −0.0004 | −0.0001 |
| 0.00 | 0.0000 | 0.0000 | 0.0000 |
| 0.02 | −0.0012 | −0.0004 | −0.0001 |
| 0.04 | −0.0048 | −0.0014 | −0.0003 |
| 0.06 | −0.0102 | −0.0030 | −0.0006 |
| 0.08 | −0.0170 | −0.0049 | −0.0007 |
| 0.10 | −0.0249 | −0.0071 | −0.0007 |
| 0.12 | −0.0338 | −0.0097 | −0.0005 |
| 0.14 | −0.0442 | −0.0126 | −0.0004 |
| 0.16 | −0.0565 | −0.0159 | −0.0005 |
| 0.18 | −0.0716 | −0.0193 | −0.0008 |
| 0.20 | −0.0897 | −0.0227 | −0.0011 |
| 0.22 | −0.1109 | −0.0259 | −0.0014 |
| 0.24 | −0.1341 | −0.0290 | −0.0014 |

Its rise is its mean move away from the gap at ±0.04 Å⁻¹, and a parabola has m/mₑ = 3.81 eV Å² × k² over that rise. These masses are the fitted series' at this one point, and the next section's average over all the warm carriers. A rise that is smaller than the fit's miss of 0.6 meV gives only a rough one.

| Along | Rise (meV) | Mass (mₑ) |
| --- | --- | --- |
| [−1 1 0] | 4.80 | 1.3 |
| [1 1 0] | 1.40 | 4.4 |
| (0.00, 0.00, 1.00) | 0.30 | 20 |

The band at the electrons' edge, in eV from that edge, through k = (0, 0, 0.5):

| Distance (Å⁻¹) | Along [−2 2 1] | Along (0.70, 0.48, −0.52) | Along (0.69, −0.29, 0.66) |
| --- | --- | --- | --- |
| −0.24 | 0.3360 | 0.2794 | 0.2384 |
| −0.22 | 0.2876 | 0.2409 | 0.2063 |
| −0.20 | 0.2418 | 0.2040 | 0.1750 |
| −0.18 | 0.1991 | 0.1688 | 0.1450 |
| −0.16 | 0.1598 | 0.1359 | 0.1169 |
| −0.14 | 0.1242 | 0.1057 | 0.0912 |
| −0.12 | 0.0925 | 0.0787 | 0.0681 |
| −0.10 | 0.0649 | 0.0552 | 0.0479 |
| −0.08 | 0.0418 | 0.0357 | 0.0309 |
| −0.06 | 0.0236 | 0.0202 | 0.0174 |
| −0.04 | 0.0104 | 0.0089 | 0.0076 |
| −0.02 | 0.0024 | 0.0021 | 0.0017 |
| 0.00 | −0.0002 | −0.0002 | −0.0002 |
| 0.02 | 0.0024 | 0.0021 | 0.0017 |
| 0.04 | 0.0104 | 0.0089 | 0.0076 |
| 0.06 | 0.0236 | 0.0202 | 0.0174 |
| 0.08 | 0.0418 | 0.0357 | 0.0309 |
| 0.10 | 0.0649 | 0.0552 | 0.0479 |
| 0.12 | 0.0925 | 0.0787 | 0.0681 |
| 0.14 | 0.1242 | 0.1057 | 0.0912 |
| 0.16 | 0.1598 | 0.1359 | 0.1169 |
| 0.18 | 0.1991 | 0.1688 | 0.1450 |
| 0.20 | 0.2418 | 0.2040 | 0.1750 |
| 0.22 | 0.2876 | 0.2409 | 0.2063 |
| 0.24 | 0.3360 | 0.2794 | 0.2384 |

Its rises and masses are found in the same way.

| Along | Rise (meV) | Mass (mₑ) |
| --- | --- | --- |
| [−2 2 1] | 10.60 | 0.58 |
| (0.70, 0.48, −0.52) | 9.10 | 0.67 |
| (0.69, −0.29, 0.66) | 7.80 | 0.78 |

#### Effective masses

The mass that counts for conduction averages over every valley and band that the carriers occupy. With one time τ between collisions, σ = ne²τ/m, so the calculated σ/τ and n give the tensor 1/m without any knowledge of τ.

For holes at 300 K, BoltzTraP2 returned these densities and conductivities, with σ/τ in 10¹⁶ S/(m s):

| Fermi level into the band (eV) | Holes per cm³ | xx | xy | xz | yy | yz | zz |
| --- | --- | --- | --- | --- | --- | --- | --- |
| −0.270 | 1.01×10¹⁶ | 0.0060 | −0.0067 | 0.0000 | 0.0130 | 0.0000 | 0.0000 |
| −0.250 | 2.20×10¹⁶ | 0.0131 | −0.0144 | 0.0000 | 0.0281 | −0.0001 | 0.0000 |
| −0.230 | 4.77×10¹⁶ | 0.0284 | −0.0313 | 0.0001 | 0.0610 | −0.0001 | 0.0001 |
| −0.210 | 1.03×10¹⁷ | 0.0616 | −0.0678 | 0.0001 | 0.1322 | −0.0003 | 0.0002 |
| −0.190 | 2.24×10¹⁷ | 0.1334 | −0.1468 | 0.0003 | 0.2865 | −0.0006 | 0.0004 |
| −0.170 | 4.85×10¹⁷ | 0.2891 | −0.3182 | 0.0006 | 0.6208 | −0.0013 | 0.0008 |
| −0.150 | 1.05×10¹⁸ | 0.6260 | −0.6892 | 0.0014 | 1.3447 | −0.0028 | 0.0017 |
| −0.130 | 2.27×10¹⁸ | 1.3544 | −1.4917 | 0.0030 | 2.9102 | −0.0061 | 0.0036 |
| −0.110 | 4.91×10¹⁸ | 2.9236 | −3.2227 | 0.0065 | 6.2860 | −0.0131 | 0.0078 |
| −0.090 | 1.06×10¹⁹ | 6.2808 | −6.9358 | 0.0141 | 13.5232 | −0.0281 | 0.0167 |
| −0.070 | 2.26×10¹⁹ | 13.3576 | −14.8072 | 0.0300 | 28.8463 | −0.0599 | 0.0356 |
| −0.050 | 4.74×10¹⁹ | 27.8316 | −31.0978 | 0.0630 | 60.4762 | −0.1255 | 0.0740 |
| −0.030 | 9.62×10¹⁹ | 55.7623 | −63.2924 | 0.1281 | 122.6600 | −0.2538 | 0.1480 |

Between those rows, the 1.0×10¹⁷ holes per cm³ of a net doping of 10¹⁷ have this σ/τ, in the same unit:

```
    0.059592    -0.065587     0.000133
   -0.065587     0.127974    -0.000266
    0.000133    -0.000266     0.000159
```

Dividing by ne²/mₑ = 0.2818, also in that unit, gives 1/m in 1/mₑ:

```
    0.21147    -0.23275     0.00047
   -0.23275     0.45414    -0.00095
    0.00047    -0.00095     0.00056
```

Its principal masses are 1.7 along [−1 1 0], 14 along [1 1 0] and over 30 along (0.00, 0.00, 1.00). The conductivity mass of grains side by side is their harmonic mean, 4.50 mₑ. The Fermi level lies 0.211 eV from the edge, inside the gap, where one parabolic band of free electrons would hold 7.20×10¹⁵ per cm³. The density-of-states mass is therefore (1.00×10¹⁷/7.20×10¹⁵)^(2/3) = 5.78 mₑ.

With four different tenths of the k-points left out of the fit, though never the two at the edges, the conductivity mass is 4.471, 4.450, 4.458 and 4.530. Its largest change, 0.054 mₑ, is taken as the error from the sampling.

For electrons at 300 K, BoltzTraP2 returned these densities and conductivities, with σ/τ in 10¹⁶ S/(m s):

| Fermi level into the band (eV) | Electrons per cm³ | xx | xy | xz | yy | yz | zz |
| --- | --- | --- | --- | --- | --- | --- | --- |
| −0.180 | 1.36×10¹⁶ | 0.0506 | 0.0003 | −0.0045 | 0.0598 | 0.0057 | 0.0533 |
| −0.160 | 2.94×10¹⁶ | 0.1096 | 0.0006 | −0.0098 | 0.1296 | 0.0122 | 0.1154 |
| −0.140 | 6.38×10¹⁶ | 0.2374 | 0.0012 | −0.0212 | 0.2806 | 0.0265 | 0.2500 |
| −0.120 | 1.38×10¹⁷ | 0.5136 | 0.0027 | −0.0458 | 0.6071 | 0.0574 | 0.5409 |
| −0.100 | 2.98×10¹⁷ | 1.1090 | 0.0058 | −0.0989 | 1.3108 | 0.1239 | 1.1678 |
| −0.080 | 6.40×10¹⁷ | 2.3833 | 0.0125 | −0.2126 | 2.8173 | 0.2663 | 2.5095 |
| −0.060 | 1.36×10¹⁸ | 5.0738 | 0.0269 | −0.4526 | 5.9982 | 0.5673 | 5.3415 |
| −0.040 | 2.85×10¹⁸ | 10.5987 | 0.0568 | −0.9458 | 12.5322 | 1.1864 | 11.1542 |
| −0.020 | 5.77×10¹⁸ | 21.3797 | 0.1174 | −1.9098 | 25.2892 | 2.3981 | 22.4854 |
| 0.000 | 1.10×10¹⁹ | 40.7566 | 0.2329 | −3.6487 | 48.2408 | 4.5878 | 42.8128 |
| +0.020 | 1.96×10¹⁹ | 71.9773 | 0.4353 | −6.4742 | 85.2844 | 8.1478 | 75.4599 |
| +0.040 | 3.21×10¹⁹ | 116.7700 | 0.7565 | −10.5918 | 138.5710 | 13.3287 | 122.0690 |
| +0.060 | 4.87×10¹⁹ | 174.9340 | 1.2229 | −16.0663 | 208.0160 | 20.2021 | 182.1850 |
| +0.080 | 6.92×10¹⁹ | 245.1030 | 1.8627 | −22.8692 | 292.1880 | 28.7501 | 254.1240 |
| +0.100 | 9.35×10¹⁹ | 325.6210 | 2.7223 | −30.9292 | 389.3440 | 38.9613 | 335.9080 |

Between those rows, the 1.0×10¹⁷ electrons per cm³ of a net doping of 10¹⁷ have this σ/τ, in the same unit:

```
    0.3723     0.0020    -0.0332
    0.0020     0.4400     0.0416
   -0.0332     0.0416     0.3920
```

Dividing by ne²/mₑ = 0.2818, also in that unit, gives 1/m in 1/mₑ:

```
    1.321     0.007    -0.118
    0.007     1.561     0.148
   -0.118     0.148     1.391
```

Its principal masses are 0.60 along [−2 2 1], 0.71 along (0.70, 0.48, −0.52) and 0.83 along (0.69, −0.29, 0.66). The conductivity mass of grains side by side is their harmonic mean, 0.702 mₑ. The Fermi level lies 0.128 eV from the edge, inside the gap, where one parabolic band of free electrons would hold 1.75×10¹⁷ per cm³. The density-of-states mass is therefore (1.00×10¹⁷/1.75×10¹⁷)^(2/3) = 0.689 mₑ.

With four different tenths of the k-points left out of the fit, though never the two at the edges, the conductivity mass is 0.7026, 0.7019, 0.7018 and 0.7027. Its largest change, 7.3×10⁻⁴ mₑ, is taken as the error from the sampling. BoltzTraP2's four fits and sums, for both carriers, took 5 s on 4 CPUs (AMD EPYC).

Hotter carriers reach further from the edge, where a band is no longer a parabola and other valleys begin:

| Carriers | T (K) | Lightest | Middle | Heaviest | Conductivity mass | Density-of-states mass |
| --- | --- | --- | --- | --- | --- | --- |
| holes | 300 | 1.68 | 14.2 | over 30 | 4.50 | 5.78 |
| holes | 600 | 1.78 | 25.8 | over 30 | 4.99 | 4.51 |
| holes | 900 | 2.00 | over 30 | over 30 | 5.70 | 3.78 |
| electrons | 300 | 0.604 | 0.708 | 0.830 | 0.702 | 0.689 |
| electrons | 600 | 0.646 | 0.765 | 0.921 | 0.762 | 0.714 |
| electrons | 900 | 0.714 | 0.861 | 1.08 | 0.860 | 0.749 |

#### The undoped crystal

A band holds carriers as N = 2(m kT/2πħ²)^(3/2) levels at its edge would, with m the density-of-states mass above. Heat then excites nᵢ = √(N_c N_v) exp(−E_g/2kT) of each kind. The gap is 3.585 + 2.380 = 5.965 eV, with the correction from the dielectric-dependent hybrid of r²SCAN, and is kept at its value for atoms at rest. Hybrids differ in how much exact exchange they mix in, and so in the gap. In the calculation of this polymorph's optics, HSE06 widens it by 4.275 − 3.524 = 0.751 eV. That would multiply nᵢ at 300 K by exp((2.380 − 0.751) eV/2kT), which is about 4.8×10¹³, and shows how uncertain nᵢ is.

| T (K) | N_c (per cm³) | N_v (per cm³) | E_g/2kT | nᵢ (per cm³) | Fermi level above the valence top (eV) |
| --- | --- | --- | --- | --- | --- |
| 300 | 1.44×10¹⁹ | 3.48×10²⁰ | 115.38 | 5.53×10⁻³¹ | 3.024 |
| 600 | 4.28×10¹⁹ | 6.80×10²⁰ | 57.69 | 1.51×10⁻⁵ | 3.054 |
| 900 | 8.45×10¹⁹ | 9.59×10²⁰ | 38.46 | 5650 | 3.077 |

#### The Hall effect

With one kind of carrier alone, a Hall measurement gives n/r in place of the carriers' density n. With one time between collisions, the factor r is 1 for a single parabolic band, and departs from it where bands are warped or where light and heavy carriers conduct together. The sums were taken on a mesh of 63×63×49. For each carrier, S is the sum of v²(−∂f/∂E) along an axis, in 1/mₑ, and A is that of the slopes times the band's curvature in the plane of two axes, in 1/mₑ². For a field along axis 3, r₃ = A₁₂/(S₁S₂), and likewise for the others. None is given where the carriers would have to move along an axis with a mass over 3, since they would hop. A time that changes with energy would raise r. The fit and these sums took 4 s on 16 CPUs (AMD EPYC).

For electrons, axes 1, 2 and 3 lie along [−2 2 1], (0.70, 0.48, −0.52) and (0.69, −0.29, 0.66).

| T (K) | Per cm³ | S₁ | S₂ | S₃ | A₂₃ | A₁₃ | A₁₂ | r₁ | r₂ | r₃ |
| --- | --- | --- | --- | --- | --- | --- | --- | --- | --- | --- |
| 300 | 10¹⁷ | 1.656 | 1.413 | 1.205 | 1.706 | 2.000 | 2.343 | 1.00 | 1.00 | 1.00 |
| 300 | 10¹⁹ | 1.645 | 1.402 | 1.194 | 1.678 | 1.968 | 2.310 | 1.00 | 1.00 | 1.00 |
| 300 | 10²⁰ | 1.556 | 1.316 | 1.098 | 1.450 | 1.714 | 2.051 | 1.00 | 1.00 | 1.00 |
| 600 | 10¹⁷ | 1.545 | 1.307 | 1.087 | 1.444 | 1.705 | 2.041 | 1.02 | 1.02 | 1.01 |
| 600 | 10¹⁹ | 1.537 | 1.299 | 1.078 | 1.423 | 1.682 | 2.018 | 1.02 | 1.02 | 1.01 |
| 600 | 10²⁰ | 1.462 | 1.228 | 0.9984 | 1.254 | 1.492 | 1.823 | 1.02 | 1.02 | 1.02 |
| 900 | 10¹⁷ | 1.386 | 1.166 | 0.9350 | 1.164 | 1.383 | 1.698 | 1.07 | 1.07 | 1.05 |
| 900 | 10¹⁹ | 1.378 | 1.158 | 0.9269 | 1.148 | 1.365 | 1.680 | 1.07 | 1.07 | 1.05 |
| 900 | 10²⁰ | 1.305 | 1.093 | 0.8561 | 1.017 | 1.214 | 1.519 | 1.09 | 1.09 | 1.07 |

### Ordering F3-24

#### The bands

The cell, in Å, is the one relaxed in r²SCAN+rVV10, with 56 atoms. Tensors below are in its Cartesian frame, directions in square brackets are the nearest short multiples of its vectors, within 8°, and k-points are fractions of its reciprocal vectors.

```
    9.6146     0.0037    -0.0020
    4.8046     8.5187     0.0055
    3.9193    -2.0144    10.2969
```

The density was found in r²SCAN without spin–orbit coupling, in VASP, with plane waves to 500 eV on a 4×3×3 mesh. rVV10, which serves the forces, is left out.

VASP printed these iterations, with the energy, its change and the residuals:

```
       N       E                     dE             d eps       ncg     rms          rms(c)
DAV:   1    -0.615557203954E+03   -0.61556E+03   -0.10405E+01 15128   0.262E+01    0.619E+00
DAV:   2    -0.615685808517E+03   -0.12860E+00   -0.19195E+00 18088   0.934E+00    0.645E+00
DAV:   3    -0.615695477603E+03   -0.96691E-02   -0.10955E-01 18024   0.147E+00    0.658E+00
DAV:   4    -0.615699820429E+03   -0.43428E-02   -0.14169E-02 18232   0.107E+00    0.670E+00
DAV:   5    -0.616089125807E+03   -0.38931E+00   -0.13920E+00 16320   0.999E+00    0.193E+01
DAV:   6    -0.615727816541E+03    0.36131E+00   -0.55615E+00 17120   0.167E+01    0.123E+01
DAV:   7    -0.615771840428E+03   -0.44024E-01   -0.50444E-01 17528   0.373E+00    0.988E+00
DAV:   8    -0.615682842526E+03    0.88998E-01   -0.18043E-01 16816   0.365E+00    0.407E+00
DAV:   9    -0.615672792883E+03    0.10050E-01   -0.11981E-01 17344   0.181E+00    0.129E+00
DAV:  10    -0.615677333600E+03   -0.45407E-02   -0.18119E-02 17504   0.931E-01    0.201E+00
DAV:  11    -0.615673230713E+03    0.41029E-02   -0.37746E-02 17216   0.155E+00    0.560E-01
DAV:  12    -0.615673025662E+03    0.20505E-03   -0.41593E-03 16336   0.499E-01    0.826E-02
DAV:  13    -0.615673126845E+03   -0.10118E-03   -0.47276E-04  8680   0.107E-01    0.384E-02
DAV:  14    -0.615673102212E+03    0.24633E-04   -0.35505E-05  6880   0.124E-01    0.259E-02
DAV:  15    -0.615673022239E+03    0.79972E-04   -0.86384E-05  7200   0.110E-01    0.102E-01
DAV:  16    -0.615673036067E+03   -0.13828E-04   -0.32541E-05  6840   0.106E-01    0.843E-02
DAV:  17    -0.615673056455E+03   -0.20388E-04   -0.24193E-05  6648   0.570E-02    0.347E-02
DAV:  18    -0.615673075734E+03   -0.19280E-04   -0.22230E-05  6552   0.808E-02    0.121E-02
DAV:  19    -0.615673077487E+03   -0.17525E-05   -0.15350E-05  6432   0.510E-02
   1 F= -.61567308E+03 E0= -.61567308E+03  d E =-.806251E-18
```

Transport needs the bands' slopes within a few kT of each edge, which a uniform mesh smooths over where a valley is narrow. So the levels were found on a 6×6×4 mesh, and its spacing was then halved, up to three times, wherever a band bends sharply near an edge. That gave 119 distinct k-points, 76 of them on the uniform mesh. 4 valence and 4 conduction bands come within 1.2 eV of the edges, and BoltzTraP2 fitted each by a Fourier series that reaches 93 Å in real space. The density, the levels and the fit took 8363 s on 16 CPUs (AMD EPYC).

These are the levels in eV that VASP returned at those k-points, beginning with the nearest to either edge. V1 is the highest valence level and C1 the lowest conduction level.

| k | V3 | V2 | V1 | C1 | C2 | C3 |
| --- | --- | --- | --- | --- | --- | --- |
| (0, 0, 0.5) | 1.2287 | 1.5168 | 1.7599 | 5.3361 | 5.9415 | 6.3297 |
| (0.5, 0, 0) | 1.2248 | 1.4527 | 1.8123 | 5.7700 | 6.0685 | 6.4925 |
| (0.5, 0, 0.25) | 1.2319 | 1.4550 | 1.8112 | 5.7805 | 6.0428 | 6.4224 |
| (0.5, 0, 0.5) | 1.2389 | 1.4570 | 1.8101 | 5.8007 | 5.9986 | 6.3823 |
| (0.333, 0, 0) | 1.2296 | 1.4678 | 1.8004 | 5.7322 | 6.0119 | 6.4174 |
| (0.333, 0, 0.25) | 1.2390 | 1.4706 | 1.7997 | 5.7946 | 5.9790 | 6.3398 |
| (0.333, 0, −0.25) | 1.2263 | 1.4701 | 1.7985 | 5.6078 | 6.0283 | 6.4376 |
| (0.333, 0, 0.5) | 1.2357 | 1.4728 | 1.7979 | 5.6392 | 6.0209 | 6.3852 |
| (0.5, 0.167, 0) | 1.1964 | 1.4795 | 1.7912 | 5.7911 | 6.0544 | 6.4909 |
| (0.5, 0.167, 0.25) | 1.2077 | 1.4810 | 1.7905 | 5.8617 | 6.0056 | 6.3755 |
| (0, 0.083, 0.5) | 1.2214 | 1.5197 | 1.7548 | 5.3586 | 5.9467 | 6.3366 |
| (0.083, 0.083, 0.5) | 1.2217 | 1.5210 | 1.7558 | 5.3592 | 5.9514 | 6.3405 |
| (0.083, 0, 0.5) | 1.2291 | 1.5130 | 1.7633 | 5.3593 | 5.9496 | 6.3372 |
| (0.5, 0.167, −0.25) | 1.1986 | 1.4806 | 1.7888 | 5.7438 | 6.0782 | 6.4721 |
| (0.5, 0.167, 0.5) | 1.2099 | 1.4819 | 1.7882 | 5.7971 | 6.0372 | 6.3822 |
| (0.333, −0.167, 0) | 1.1942 | 1.4736 | 1.7863 | 5.8034 | 6.0570 | 6.4771 |
| (0.333, −0.167, −0.25) | 1.1977 | 1.4757 | 1.7856 | 5.7483 | 6.0387 | 6.4473 |
| (0.25, 0, 0.5) | 1.2330 | 1.4880 | 1.7854 | 5.5239 | 6.0005 | 6.3768 |
| (0.25, 0, −0.375) | 1.2282 | 1.4869 | 1.7853 | 5.4958 | 5.9972 | 6.3920 |
| (0.333, −0.167, 0.25) | 1.2057 | 1.4753 | 1.7851 | 5.8643 | 6.0221 | 6.4066 |
| (0.333, −0.167, 0.5) | 1.2091 | 1.4771 | 1.7843 | 5.7936 | 6.0155 | 6.3943 |
| (0.083, 0, −0.375) | 1.2286 | 1.5122 | 1.7637 | 5.3709 | 5.9469 | 6.3405 |
| (0, 0, 0.375) | 1.2306 | 1.5162 | 1.7607 | 5.3714 | 5.9427 | 6.3314 |
| (0.167, 0, 0) | 1.2380 | 1.4980 | 1.7771 | 5.6961 | 5.9201 | 6.3058 |
| (0.167, 0, 0.25) | 1.2400 | 1.5008 | 1.7758 | 5.6141 | 5.9608 | 6.3165 |
| (0.25, 0.083, 0.5) | 1.2249 | 1.5027 | 1.7754 | 5.4883 | 6.0002 | 6.3791 |
| (0.25, 0.083, −0.375) | 1.2210 | 1.5019 | 1.7753 | 5.4653 | 5.9936 | 6.3914 |
| (0.167, 0, −0.25) | 1.2285 | 1.4997 | 1.7740 | 5.4677 | 5.9624 | 6.3693 |
| (0.167, 0, 0.375) | 1.2357 | 1.5023 | 1.7740 | 5.4976 | 5.9750 | 6.3470 |
| (0.333, 0.167, 0) | 1.2067 | 1.5084 | 1.7728 | 5.7370 | 5.9799 | 6.3883 |
| (0.167, 0, 0.5) | 1.2306 | 1.5026 | 1.7727 | 5.4253 | 5.9718 | 6.3563 |
| (0.167, 0, −0.375) | 1.2276 | 1.5015 | 1.7726 | 5.4147 | 5.9666 | 6.3631 |
| (0.167, −0.083, 0.5) | 1.2240 | 1.4976 | 1.7716 | 5.4856 | 5.9811 | 6.3671 |
| (0.333, 0.167, 0.25) | 1.2133 | 1.5097 | 1.7715 | 5.7676 | 5.9891 | 6.3170 |
| (0.167, −0.083, −0.375) | 1.2195 | 1.4964 | 1.7715 | 5.4682 | 5.9772 | 6.3762 |
| (0.333, 0.167, −0.25) | 1.1985 | 1.5096 | 1.7697 | 5.5722 | 6.0194 | 6.4466 |
| (0.083, 0.083, −0.375) | 1.2227 | 1.5207 | 1.7566 | 5.3791 | 5.9484 | 6.3422 |
| (0.333, 0.167, 0.5) | 1.2052 | 1.5109 | 1.7684 | 5.5853 | 6.0368 | 6.4049 |
| (0, 0, 0) | 1.2416 | 1.5128 | 1.7656 | 5.7009 | 5.8721 | 6.2591 |
| (0.167, 0.083, 0.375) | 1.2274 | 1.5145 | 1.7647 | 5.4725 | 5.9756 | 6.3507 |
| (0.083, 0, 0.375) | 1.2330 | 1.5127 | 1.7645 | 5.4160 | 5.9537 | 6.3358 |
| (0.167, 0.083, −0.375) | 1.2213 | 1.5143 | 1.7637 | 5.4016 | 5.9644 | 6.3620 |
| (0, 0.083, 0.375) | 1.2218 | 1.5187 | 1.7553 | 5.3850 | 5.9479 | 6.3397 |
| (0.167, −0.167, 0) | 1.2026 | 1.4965 | 1.7634 | 5.7667 | 5.9743 | 6.3718 |
| (0.167, 0.083, 0.5) | 1.2228 | 1.5149 | 1.7634 | 5.4049 | 5.9711 | 6.3574 |
| (0, 0, 0.25) | 1.2352 | 1.5148 | 1.7628 | 5.4701 | 5.9404 | 6.3276 |
| (0.167, −0.167, 0.25) | 1.2112 | 1.4994 | 1.7627 | 5.7499 | 5.9868 | 6.3506 |
| (0.083, −0.083, 0.375) | 1.2271 | 1.5111 | 1.7620 | 5.4647 | 5.9617 | 6.3440 |
| (0.167, −0.167, −0.25) | 1.1947 | 1.4982 | 1.7613 | 5.5877 | 5.9928 | 6.4088 |
| (0.167, −0.167, 0.5) | 1.2035 | 1.5010 | 1.7608 | 5.5793 | 5.9955 | 6.3869 |
| (0.083, −0.083, −0.375) | 1.2199 | 1.5100 | 1.7607 | 5.4060 | 5.9554 | 6.3522 |
| (0.083, −0.083, 0.5) | 1.2221 | 1.5112 | 1.7606 | 5.4030 | 5.9578 | 6.3472 |
| (0.083, 0.083, 0.375) | 1.2244 | 1.5203 | 1.7568 | 5.4085 | 5.9558 | 6.3409 |
| (0, 0.083, −0.375) | 1.2248 | 1.5195 | 1.7560 | 5.4014 | 5.9480 | 6.3368 |
| (0.25, 0.167, −0.375) | 1.2000 | 1.5245 | 1.7553 | 5.4735 | 5.9975 | 6.4021 |
| (0.25, 0.167, 0.5) | 1.2027 | 1.5248 | 1.7550 | 5.4907 | 6.0073 | 6.3924 |
| (0.167, 0.167, 0) | 1.2137 | 1.5308 | 1.7501 | 5.7344 | 5.9142 | 6.3001 |
| (0.083, −0.167, 0.5) | 1.2012 | 1.5162 | 1.7485 | 5.4859 | 5.9734 | 6.3685 |
| (0.083, −0.167, −0.375) | 1.1971 | 1.5149 | 1.7483 | 5.4810 | 5.9712 | 6.3747 |
| (0.167, 0.167, 0.25) | 1.2100 | 1.5317 | 1.7475 | 5.5996 | 5.9754 | 6.3393 |
| (0.167, 0.167, −0.25) | 1.2048 | 1.5325 | 1.7469 | 5.4972 | 5.9642 | 6.3748 |
| (0, 0.167, 0) | 1.2118 | 1.5249 | 1.7456 | 5.7550 | 5.9052 | 6.2942 |
| (0.083, 0.167, 0.5) | 1.2002 | 1.5346 | 1.7387 | 5.4031 | 5.9626 | 6.3569 |
| (0.167, 0.167, 0.375) | 1.2047 | 1.5327 | 1.7453 | 5.4873 | 5.9854 | 6.3662 |
| (0.167, 0.167, −0.375) | 1.2011 | 1.5333 | 1.7448 | 5.4304 | 5.9715 | 6.3739 |
| (0.167, 0.167, 0.5) | 1.2011 | 1.5333 | 1.7442 | 5.4266 | 5.9795 | 6.3712 |
| (0, 0.167, −0.25) | 1.2103 | 1.5276 | 1.7439 | 5.5736 | 5.9607 | 6.3471 |
| (0, 0.167, 0.25) | 1.2015 | 1.5256 | 1.7421 | 5.5210 | 5.9617 | 6.3603 |
| (0, 0.167, −0.375) | 1.2049 | 1.5285 | 1.7418 | 5.4718 | 5.9625 | 6.3551 |
| (0, 0.167, 0.375) | 1.1987 | 1.5272 | 1.7405 | 5.4411 | 5.9619 | 6.3602 |
| (0, 0.167, 0.5) | 1.2001 | 1.5283 | 1.7404 | 5.4239 | 5.9607 | 6.3562 |
| (0.083, 0.167, −0.375) | 1.2028 | 1.5347 | 1.7399 | 5.4299 | 5.9594 | 6.3573 |
| (0.083, 0.167, 0.375) | 1.2015 | 1.5336 | 1.7394 | 5.4434 | 5.9674 | 6.3585 |
| (0.333, −0.333, 0) | 1.1063 | 1.5274 | 1.7375 | 5.8991 | 6.0617 | 6.5163 |
| (0.333, −0.333, −0.25) | 1.1196 | 1.5275 | 1.7372 | 5.9120 | 5.9992 | 6.4385 |
| (0.333, −0.333, 0.25) | 1.1180 | 1.5263 | 1.7350 | 5.9220 | 6.0789 | 6.4411 |
| (0.333, −0.333, 0.5) | 1.1312 | 1.5263 | 1.7347 | 5.9426 | 6.0048 | 6.3710 |
| (0.5, 0.333, 0) | 1.1183 | 1.5499 | 1.7326 | 5.8535 | 6.0119 | 6.5084 |
| (0.5, 0.333, 0.25) | 1.1330 | 1.5492 | 1.7315 | 5.9247 | 5.9972 | 6.3557 |
| (0.5, 0.333, −0.25) | 1.1141 | 1.5491 | 1.7294 | 5.7790 | 6.0861 | 6.5079 |
| (0.5, 0.333, 0.5) | 1.1287 | 1.5484 | 1.7282 | 5.8256 | 6.0788 | 6.3844 |
| (0.25, 0.25, −0.375) | 1.1664 | 1.5528 | 1.7265 | 5.5195 | 6.0080 | 6.4237 |
| (0.25, 0.25, 0.5) | 1.1679 | 1.5525 | 1.7259 | 5.5311 | 6.0208 | 6.4151 |
| (0, 0.25, 0.5) | 1.1660 | 1.5427 | 1.7180 | 5.5253 | 5.9788 | 6.3848 |
| (0, 0.25, 0.375) | 1.1625 | 1.5415 | 1.7179 | 5.5341 | 5.9802 | 6.3891 |
| (0.167, −0.333, 0) | 1.1112 | 1.5331 | 1.7175 | 5.9006 | 6.0347 | 6.4474 |
| (0.167, 0.25, 0.375) | 1.1692 | 1.5557 | 1.7174 | 5.5407 | 6.0019 | 6.3912 |
| (0.167, −0.333, −0.25) | 1.1094 | 1.5341 | 1.7169 | 5.7986 | 6.0119 | 6.4508 |
| (0.167, −0.333, 0.25) | 1.1285 | 1.5335 | 1.7166 | 5.9287 | 6.0165 | 6.4119 |
| (0.167, 0.25, 0.5) | 1.1666 | 1.5565 | 1.7165 | 5.4884 | 5.9949 | 6.3959 |
| (0.167, −0.333, 0.5) | 1.1266 | 1.5343 | 1.7160 | 5.8145 | 6.0011 | 6.4171 |
| (0.083, 0.25, −0.375) | 1.1703 | 1.5534 | 1.7151 | 5.5178 | 5.9769 | 6.3836 |
| (0.083, 0.25, 0.5) | 1.1659 | 1.5529 | 1.7137 | 5.4863 | 5.9799 | 6.3841 |
| (0.333, 0.333, 0) | 1.1334 | 1.5776 | 1.7084 | 5.8294 | 5.9732 | 6.4173 |
| (0.333, 0.333, 0.25) | 1.1358 | 1.5766 | 1.7059 | 5.8240 | 6.0274 | 6.3434 |
| (0.333, 0.333, −0.25) | 1.1217 | 1.5777 | 1.7050 | 5.6617 | 6.0259 | 6.4898 |
| (0.333, 0.333, 0.5) | 1.1241 | 1.5766 | 1.7025 | 5.6604 | 6.0639 | 6.4461 |
| (0, 0.333, 0) | 1.1272 | 1.5608 | 1.6935 | 5.8935 | 5.9725 | 6.3746 |
| (0, 0.333, −0.25) | 1.1340 | 1.5624 | 1.6931 | 5.7789 | 6.0042 | 6.4063 |
| (0, 0.333, 0.25) | 1.1145 | 1.5607 | 1.6909 | 5.7071 | 5.9991 | 6.4194 |
| (0, 0.333, 0.5) | 1.1216 | 1.5624 | 1.6904 | 5.6507 | 5.9920 | 6.4151 |
| (0.167, 0.333, 0) | 1.1373 | 1.5825 | 1.6895 | 5.8666 | 5.9564 | 6.3571 |
| (0.167, 0.333, −0.25) | 1.1312 | 1.5836 | 1.6873 | 5.6635 | 5.9939 | 6.4281 |
| (0.167, 0.333, 0.25) | 1.1276 | 1.5814 | 1.6858 | 5.7195 | 6.0154 | 6.3965 |
| (0.167, 0.333, 0.5) | 1.1217 | 1.5826 | 1.6836 | 5.5839 | 6.0118 | 6.4277 |
| (0.333, 0.5, 0) | 1.0352 | 1.6068 | 1.6712 | 5.9497 | 5.9793 | 6.4920 |
| (0.333, 0.5, −0.25) | 1.0335 | 1.6048 | 1.6708 | 5.8328 | 6.0200 | 6.4963 |
| (0.333, 0.5, 0.25) | 1.0325 | 1.6044 | 1.6681 | 5.9157 | 6.0673 | 6.3903 |
| (0.333, 0.5, 0.5) | 1.0343 | 1.6024 | 1.6677 | 5.8252 | 6.0723 | 6.3988 |
| (0.5, 0.5, 0) | 1.0305 | 1.6218 | 1.6667 | 5.9316 | 5.9468 | 6.5381 |
| (0.5, 0.5, 0.25) | 1.0353 | 1.6201 | 1.6642 | 5.8649 | 6.0570 | 6.4175 |
| (0.5, 0.5, 0.5) | 1.0322 | 1.6183 | 1.6617 | 5.8594 | 6.0813 | 6.3840 |
| (0.167, 0.5, −0.25) | 1.0347 | 1.5959 | 1.6609 | 5.8693 | 5.9967 | 6.4849 |
| (0.167, 0.5, 0) | 1.0303 | 1.5966 | 1.6601 | 5.9713 | 6.0249 | 6.4390 |
| (0.167, 0.5, 0.5) | 1.0344 | 1.5935 | 1.6589 | 5.8217 | 6.0068 | 6.4610 |
| (0.167, 0.5, 0.25) | 1.0262 | 1.5944 | 1.6582 | 5.9137 | 6.0287 | 6.4229 |
| (0, 0.5, 0) | 1.0194 | 1.6017 | 1.6445 | 5.9907 | 6.0133 | 6.4242 |
| (0, 0.5, 0.25) | 1.0307 | 1.6011 | 1.6444 | 5.9020 | 5.9995 | 6.4591 |
| (0, 0.5, 0.5) | 1.0323 | 1.6005 | 1.6444 | 5.8523 | 5.9633 | 6.4318 |

BoltzTraP2 returned 1.8123 eV for the valence band's top and 5.3364 eV for the conduction band's bottom. Their difference is a gap of 3.524 eV, against 3.546 eV in the run that relaxed the cell, which had rVV10 and other settings. A semilocal gap is too narrow, and a hybrid functional widens it by mixing in exact exchange. In separate runs in our DFT code, the dielectric-dependent hybrid of r²SCAN made this state's gap 2.406 eV wider than r²SCAN did, so for transport the two sides were moved that much further apart. That matters only for carriers that heat excites across it, and leaves the masses as they are.

A series can swing between its points, so 40 further k-points beside the edges were calculated and kept out of the fit:

| k | V1 calculated | V1 fitted | C1 calculated | C1 fitted |
| --- | --- | --- | --- | --- |
| (−0.012, −0.019, −0.493) | 1.7596 | 1.7596 | 5.3372 | 5.3372 |
| (−0.009, 0.01, 0.461) | 1.7599 | 1.7599 | 5.3393 | 5.3395 |
| (0.032, −0.015, 0.476) | 1.7605 | 1.7605 | 5.3452 | 5.3454 |
| (0.059, 0.097, 0.398) | 1.7533 | 1.7533 | 5.3883 | 5.3886 |
| (−0.012, 0.148, −0.493) | 1.7452 | 1.7452 | 5.4125 | 5.4125 |
| (−0.009, 0.177, 0.461) | 1.7385 | 1.7385 | 5.4367 | 5.4368 |
| (0.032, 0.151, 0.476) | 1.7423 | 1.7423 | 5.3972 | 5.3972 |
| (0.059, 0.263, 0.398) | 1.7097 | 1.7095 | 5.5253 | 5.5251 |
| (0.155, −0.019, −0.493) | 1.7717 | 1.7717 | 5.4212 | 5.4212 |
| (0.158, 0.01, 0.461) | 1.7713 | 1.7712 | 5.4280 | 5.4281 |
| (0.199, −0.015, 0.476) | 1.7782 | 1.7782 | 5.4798 | 5.4800 |
| (0.226, 0.097, 0.398) | 1.7700 | 1.7700 | 5.5172 | 5.5180 |
| (0.155, −0.019, −0.243) | 1.7730 | 1.7731 | 5.4734 | 5.4737 |
| (0.158, 0.01, −0.289) | 1.7718 | 1.7719 | 5.4371 | 5.4364 |
| (0.199, −0.015, −0.274) | 1.7786 | 1.7785 | 5.4791 | 5.4791 |
| (0.226, 0.097, −0.352) | 1.7693 | 1.7692 | 5.4461 | 5.4462 |
| (0.155, 0.148, −0.493) | 1.7481 | 1.7481 | 5.4097 | 5.4097 |
| (0.158, 0.177, 0.461) | 1.7405 | 1.7406 | 5.4393 | 5.4396 |
| (0.199, 0.151, 0.476) | 1.7523 | 1.7522 | 5.4497 | 5.4499 |
| (0.226, 0.263, 0.398) | 1.7181 | 1.7182 | 5.5731 | 5.5741 |
| (0.322, −0.019, 0.007) | 1.7993 | 1.7993 | 5.7379 | 5.7377 |
| (0.325, 0.01, −0.039) | 1.7985 | 1.7985 | 5.7004 | 5.7018 |
| (0.365, −0.015, −0.024) | 1.8044 | 1.8043 | 5.7343 | 5.7346 |
| (0.392, 0.097, −0.102) | 1.7963 | 1.7960 | 5.6865 | 5.6878 |
| (0.322, −0.019, 0.257) | 1.7986 | 1.7985 | 5.7893 | 5.7904 |
| (0.325, 0.01, 0.211) | 1.7984 | 1.7984 | 5.8011 | 5.7956 |
| (0.365, −0.015, 0.226) | 1.8039 | 1.8038 | 5.8213 | 5.8177 |
| (0.392, 0.097, 0.148) | 1.7970 | 1.7968 | 5.8202 | 5.8130 |
| (0.488, −0.019, 0.007) | 1.8120 | 1.8120 | 5.7706 | 5.7706 |
| (0.491, 0.01, −0.039) | 1.8120 | 1.8120 | 5.7677 | 5.7676 |
| (−0.468, −0.015, −0.024) | 1.8115 | 1.8113 | 5.7714 | 5.7711 |
| (−0.441, 0.097, −0.102) | 1.8046 | 1.8040 | 5.7894 | 5.7894 |
| (0.488, −0.019, 0.257) | 1.8108 | 1.8107 | 5.7835 | 5.7839 |
| (0.491, 0.01, 0.211) | 1.8114 | 1.8113 | 5.7870 | 5.7866 |
| (−0.468, −0.015, 0.226) | 1.8103 | 1.8101 | 5.7453 | 5.7451 |
| (−0.441, 0.097, 0.148) | 1.8049 | 1.8043 | 5.7811 | 5.7798 |
| (0.488, −0.019, −0.493) | 1.8098 | 1.8098 | 5.8012 | 5.8008 |
| (0.491, 0.01, 0.461) | 1.8100 | 1.8099 | 5.8019 | 5.8013 |
| (−0.468, −0.015, 0.476) | 1.8093 | 1.8090 | 5.7819 | 5.7826 |
| (−0.441, 0.097, 0.398) | 1.8033 | 1.8026 | 5.8043 | 5.8022 |

Over all the bands, weighted by how near each level is to its edge, the root mean square miss is 0.3 meV. The series doesn't overshoot the calculated edges.

#### Valleys and band edges

A valley is a minimum of a band's distance from the gap. Minima with a barrier of under 15 meV between them count as one valley, which is placed at a point of symmetry if it holds one, and its depth is that of its lowest point. These lie within 0.3 eV of their edge. Copies are those that symmetry makes, less any that are joined in that way, and more copies or bands hold more carriers at the same energy.

| Carriers | k | Depth (eV) | Copies | Bands |
| --- | --- | --- | --- | --- |
| holes | (0.5, 0, 0) | 0.000 | 1 | 1 |
| holes | (0.5, 0.5, 0) | 0.191 | 1 | 1 |
| electrons | (0, 0, 0.5) | 0.000 | 1 | 1 |

The highest valence band is 0.17 eV wide among the calculated points, and the lowest conduction band 0.65 eV.

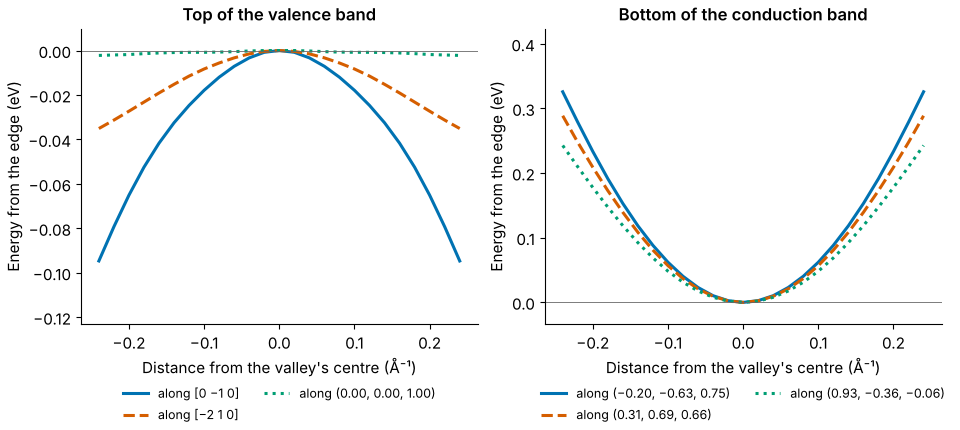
The interpolated bands of ordering F3-24 of Si3SnGeO9 (F3) near each edge, in r²SCAN, along the three principal axes of that side's conductivity. Thick lines are the band at the edge, and thin ones any of the next three that come into view. The two panels have their own scales.

The band at the holes' edge, in eV from that edge, through k = (0.5, 0, 0):

| Distance (Å⁻¹) | Along [0 −1 0] | Along [−2 1 0] | Along (0.00, 0.00, 1.00) |
| --- | --- | --- | --- |
| −0.24 | −0.0947 | −0.0351 | −0.0022 |
| −0.22 | −0.0793 | −0.0313 | −0.0020 |
| −0.20 | −0.0651 | −0.0273 | −0.0018 |
| −0.18 | −0.0525 | −0.0232 | −0.0014 |
| −0.16 | −0.0417 | −0.0191 | −0.0011 |
| −0.14 | −0.0325 | −0.0152 | −0.0009 |
| −0.12 | −0.0247 | −0.0115 | −0.0008 |
| −0.10 | −0.0179 | −0.0083 | −0.0008 |
| −0.08 | −0.0120 | −0.0056 | −0.0007 |
| −0.06 | −0.0071 | −0.0033 | −0.0005 |
| −0.04 | −0.0033 | −0.0015 | −0.0002 |
| −0.02 | −0.0008 | −0.0004 | 0.0000 |
| 0.00 | 0.0000 | 0.0000 | 0.0000 |
| 0.02 | −0.0008 | −0.0004 | 0.0000 |
| 0.04 | −0.0033 | −0.0015 | −0.0002 |
| 0.06 | −0.0071 | −0.0033 | −0.0005 |
| 0.08 | −0.0120 | −0.0056 | −0.0007 |
| 0.10 | −0.0179 | −0.0083 | −0.0008 |
| 0.12 | −0.0247 | −0.0115 | −0.0008 |
| 0.14 | −0.0325 | −0.0152 | −0.0009 |
| 0.16 | −0.0417 | −0.0191 | −0.0011 |
| 0.18 | −0.0525 | −0.0232 | −0.0014 |
| 0.20 | −0.0651 | −0.0273 | −0.0018 |
| 0.22 | −0.0793 | −0.0313 | −0.0020 |
| 0.24 | −0.0947 | −0.0351 | −0.0022 |

Its rise is its mean move away from the gap at ±0.04 Å⁻¹, and a parabola has m/mₑ = 3.81 eV Å² × k² over that rise. These masses are the fitted series' at this one point, and the next section's average over all the warm carriers.

| Along | Rise (meV) | Mass (mₑ) |
| --- | --- | --- |
| [0 −1 0] | 3.30 | 1.8 |
| [−2 1 0] | 1.50 | 4.1 |
| (0.00, 0.00, 1.00) | 0.20 | flat |

The band at the electrons' edge, in eV from that edge, through k = (0, 0, 0.5):

| Distance (Å⁻¹) | Along (−0.20, −0.63, 0.75) | Along (0.31, 0.69, 0.66) | Along (0.93, −0.36, −0.06) |
| --- | --- | --- | --- |
| −0.24 | 0.3257 | 0.2886 | 0.2426 |
| −0.22 | 0.2786 | 0.2475 | 0.2096 |
| −0.20 | 0.2334 | 0.2089 | 0.1776 |
| −0.18 | 0.1912 | 0.1727 | 0.1472 |
| −0.16 | 0.1528 | 0.1391 | 0.1185 |
| −0.14 | 0.1183 | 0.1082 | 0.0922 |
| −0.12 | 0.0880 | 0.0806 | 0.0686 |
| −0.10 | 0.0619 | 0.0566 | 0.0480 |
| −0.08 | 0.0401 | 0.0366 | 0.0309 |
| −0.06 | 0.0228 | 0.0207 | 0.0174 |
| −0.04 | 0.0101 | 0.0092 | 0.0076 |
| −0.02 | 0.0024 | 0.0021 | 0.0017 |
| 0.00 | −0.0003 | −0.0003 | −0.0003 |
| 0.02 | 0.0024 | 0.0021 | 0.0017 |
| 0.04 | 0.0101 | 0.0092 | 0.0076 |
| 0.06 | 0.0228 | 0.0207 | 0.0174 |
| 0.08 | 0.0401 | 0.0366 | 0.0309 |
| 0.10 | 0.0619 | 0.0566 | 0.0480 |
| 0.12 | 0.0880 | 0.0806 | 0.0686 |
| 0.14 | 0.1183 | 0.1082 | 0.0922 |
| 0.16 | 0.1528 | 0.1391 | 0.1185 |
| 0.18 | 0.1912 | 0.1727 | 0.1472 |
| 0.20 | 0.2334 | 0.2089 | 0.1776 |
| 0.22 | 0.2786 | 0.2475 | 0.2096 |
| 0.24 | 0.3257 | 0.2886 | 0.2426 |

Its rises and masses are found in the same way.

| Along | Rise (meV) | Mass (mₑ) |
| --- | --- | --- |
| (−0.20, −0.63, 0.75) | 10.40 | 0.59 |
| (0.31, 0.69, 0.66) | 9.50 | 0.64 |
| (0.93, −0.36, −0.06) | 7.90 | 0.77 |

#### Effective masses

The mass that counts for conduction averages over every valley and band that the carriers occupy. With one time τ between collisions, σ = ne²τ/m, so the calculated σ/τ and n give the tensor 1/m without any knowledge of τ.

For holes at 300 K, BoltzTraP2 returned these densities and conductivities, with σ/τ in 10¹⁶ S/(m s):

| Fermi level into the band (eV) | Holes per cm³ | xx | xy | xz | yy | yz | zz |
| --- | --- | --- | --- | --- | --- | --- | --- |
| −0.270 | 1.08×10¹⁶ | 0.0057 | 0.0045 | 0.0000 | 0.0100 | 0.0000 | 0.0000 |
| −0.250 | 2.34×10¹⁶ | 0.0125 | 0.0097 | 0.0000 | 0.0217 | 0.0000 | 0.0001 |
| −0.230 | 5.08×10¹⁶ | 0.0270 | 0.0210 | 0.0000 | 0.0470 | 0.0000 | 0.0001 |
| −0.210 | 1.10×10¹⁷ | 0.0585 | 0.0455 | 0.0001 | 0.1020 | 0.0000 | 0.0003 |
| −0.190 | 2.39×10¹⁷ | 0.1268 | 0.0987 | 0.0002 | 0.2210 | 0.0000 | 0.0006 |
| −0.170 | 5.17×10¹⁷ | 0.2747 | 0.2139 | 0.0005 | 0.4789 | 0.0001 | 0.0013 |
| −0.150 | 1.12×10¹⁸ | 0.5948 | 0.4633 | 0.0010 | 1.0372 | 0.0002 | 0.0027 |
| −0.130 | 2.42×10¹⁸ | 1.2868 | 1.0028 | 0.0022 | 2.2446 | 0.0004 | 0.0059 |
| −0.110 | 5.24×10¹⁸ | 2.7773 | 2.1668 | 0.0048 | 4.8483 | 0.0010 | 0.0128 |
| −0.090 | 1.13×10¹⁹ | 5.9646 | 4.6653 | 0.0103 | 10.4297 | 0.0021 | 0.0274 |
| −0.070 | 2.41×10¹⁹ | 12.6774 | 9.9688 | 0.0219 | 22.2455 | 0.0047 | 0.0582 |
| −0.050 | 5.05×10¹⁹ | 26.3779 | 20.9734 | 0.0453 | 46.6263 | 0.0109 | 0.1206 |

Between those rows, the 1.0×10¹⁷ holes per cm³ of a net doping of 10¹⁷ have this σ/τ, in the same unit:

```
    0.053141     0.041372     0.000092
    0.041372     0.092638     0.000018
    0.000092     0.000018     0.000244
```

Dividing by ne²/mₑ = 0.2818, also in that unit, gives 1/m in 1/mₑ:

```
    0.18858     0.14682     0.00033
    0.14682     0.32875     0.00006
    0.00033     0.00006     0.00087
```

Its principal masses are 2.4 along [0 1 0], 10 along [2 −1 0] and over 30 along (0.00, 0.00, 1.00). The conductivity mass of grains side by side is their harmonic mean, 5.79 mₑ. The Fermi level lies 0.212 eV from the edge, inside the gap, where one parabolic band of free electrons would hold 6.76×10¹⁵ per cm³. The density-of-states mass is therefore (1.00×10¹⁷/6.76×10¹⁵)^(2/3) = 6.03 mₑ.

With four different tenths of the k-points left out of the fit, though never the two at the edges, the conductivity mass is 5.731, 5.736, 5.780 and 5.750. Its largest change, 0.058 mₑ, is taken as the error from the sampling.

For electrons at 300 K, BoltzTraP2 returned these densities and conductivities, with σ/τ in 10¹⁶ S/(m s):

| Fermi level into the band (eV) | Electrons per cm³ | xx | xy | xz | yy | yz | zz |
| --- | --- | --- | --- | --- | --- | --- | --- |
| −0.180 | 1.38×10¹⁶ | 0.0483 | 0.0036 | −0.0004 | 0.0567 | −0.0029 | 0.0588 |
| −0.160 | 2.98×10¹⁶ | 0.1047 | 0.0079 | −0.0009 | 0.1228 | −0.0062 | 0.1273 |
| −0.140 | 6.46×10¹⁶ | 0.2268 | 0.0171 | −0.0019 | 0.2659 | −0.0134 | 0.2757 |
| −0.120 | 1.40×10¹⁷ | 0.4908 | 0.0369 | −0.0042 | 0.5754 | −0.0291 | 0.5966 |
| −0.100 | 3.02×10¹⁷ | 1.0596 | 0.0797 | −0.0090 | 1.2424 | −0.0628 | 1.2880 |
| −0.080 | 6.49×10¹⁷ | 2.2772 | 0.1715 | −0.0193 | 2.6702 | −0.1349 | 2.7680 |
| −0.060 | 1.38×10¹⁸ | 4.8481 | 0.3654 | −0.0412 | 5.6852 | −0.2874 | 5.8925 |
| −0.040 | 2.89×10¹⁸ | 10.1282 | 0.7649 | −0.0864 | 11.8791 | −0.6014 | 12.3082 |
| −0.020 | 5.84×10¹⁸ | 20.4338 | 1.5492 | −0.1750 | 23.9745 | −1.2172 | 24.8268 |
| 0.000 | 1.12×10¹⁹ | 38.9621 | 2.9730 | −0.3327 | 45.7417 | −2.3363 | 47.3340 |
| +0.020 | 1.99×10¹⁹ | 68.8221 | 5.3017 | −0.5746 | 80.8796 | −4.1782 | 83.6535 |
| +0.040 | 3.26×10¹⁹ | 111.6420 | 8.7115 | −0.8788 | 131.3980 | −6.9204 | 135.9660 |
| +0.060 | 4.94×10¹⁹ | 167.1240 | 13.2584 | −1.1851 | 197.0880 | −10.6837 | 204.3650 |
| +0.080 | 7.01×10¹⁹ | 233.7550 | 18.9268 | −1.4371 | 276.3280 | −15.5589 | 287.6350 |
| +0.100 | 9.45×10¹⁹ | 309.6700 | 25.6905 | −1.6359 | 367.1070 | −21.6074 | 384.0610 |

Between those rows, the 1.0×10¹⁷ electrons per cm³ of a net doping of 10¹⁷ have this σ/τ, in the same unit:

```
    0.3512     0.0264    -0.0030
    0.0264     0.4118    -0.0208
   -0.0030    -0.0208     0.4269
```

Dividing by ne²/mₑ = 0.2818, also in that unit, gives 1/m in 1/mₑ:

```
    1.246     0.094    -0.011
    0.094     1.461    -0.074
   -0.011    -0.074     1.515
```

Its principal masses are 0.63 along (−0.20, −0.63, 0.75), 0.70 along (0.31, 0.69, 0.66) and 0.83 along (0.93, −0.36, −0.06). The conductivity mass of grains side by side is their harmonic mean, 0.710 mₑ. The Fermi level lies 0.129 eV from the edge, inside the gap, where one parabolic band of free electrons would hold 1.73×10¹⁷ per cm³. The density-of-states mass is therefore (1.00×10¹⁷/1.73×10¹⁷)^(2/3) = 0.695 mₑ.

With four different tenths of the k-points left out of the fit, though never the two at the edges, the conductivity mass is 0.7094, 0.7095, 0.7109 and 0.7106. Its largest change, 9.8×10⁻⁴ mₑ, is taken as the error from the sampling. BoltzTraP2's four fits and sums, for both carriers, took 12 s on 4 CPUs (AMD EPYC).

Hotter carriers reach further from the edge, where a band is no longer a parabola and other valleys begin:

| Carriers | T (K) | Lightest | Middle | Heaviest | Conductivity mass | Density-of-states mass |
| --- | --- | --- | --- | --- | --- | --- |
| holes | 300 | 2.37 | 10.4 | over 30 | 5.79 | 6.03 |
| holes | 600 | 2.93 | 19.1 | over 30 | 7.60 | 4.85 |
| holes | 900 | 3.69 | 28.3 | over 30 | 9.78 | 4.14 |
| electrons | 300 | 0.633 | 0.698 | 0.826 | 0.710 | 0.695 |
| electrons | 600 | 0.674 | 0.751 | 0.903 | 0.765 | 0.719 |
| electrons | 900 | 0.752 | 0.850 | 1.04 | 0.864 | 0.754 |

#### The undoped crystal

A band holds carriers as N = 2(m kT/2πħ²)^(3/2) levels at its edge would, with m the density-of-states mass above. Heat then excites nᵢ = √(N_c N_v) exp(−E_g/2kT) of each kind. The gap is 3.524 + 2.406 = 5.930 eV, with the correction from the dielectric-dependent hybrid of r²SCAN, and is kept at its value for atoms at rest. Hybrids differ in how much exact exchange they mix in, and so in the gap. In the calculation of this polymorph's optics, HSE06 widens it by 4.275 − 3.524 = 0.751 eV. That would multiply nᵢ at 300 K by exp((2.406 − 0.751) eV/2kT), which is about 8.0×10¹³, and shows how uncertain nᵢ is.

| T (K) | N_c (per cm³) | N_v (per cm³) | E_g/2kT | nᵢ (per cm³) | Fermi level above the valence top (eV) |
| --- | --- | --- | --- | --- | --- |
| 300 | 1.45×10¹⁹ | 3.71×10²⁰ | 114.69 | 1.14×10⁻³⁰ | 3.007 |
| 600 | 4.33×10¹⁹ | 7.57×10²⁰ | 57.35 | 2.25×10⁻⁵ | 3.039 |
| 900 | 8.54×10¹⁹ | 1.10×10²¹ | 38.23 | 7630 | 3.064 |

#### The Hall effect

With one kind of carrier alone, a Hall measurement gives n/r in place of the carriers' density n. With one time between collisions, the factor r is 1 for a single parabolic band, and departs from it where bands are warped or where light and heavy carriers conduct together. The sums were taken on a mesh of 63×63×49. For each carrier, S is the sum of v²(−∂f/∂E) along an axis, in 1/mₑ, and A is that of the slopes times the band's curvature in the plane of two axes, in 1/mₑ². For a field along axis 3, r₃ = A₁₂/(S₁S₂), and likewise for the others. None is given where the carriers would have to move along an axis with a mass over 3, since they would hop. A time that changes with energy would raise r. The fit and these sums took 4 s on 16 CPUs (AMD EPYC).

For electrons, axes 1, 2 and 3 lie along (−0.20, −0.63, 0.75), (0.31, 0.69, 0.66) and (0.93, −0.36, −0.06).

| T (K) | Per cm³ | S₁ | S₂ | S₃ | A₂₃ | A₁₃ | A₁₂ | r₁ | r₂ | r₃ |
| --- | --- | --- | --- | --- | --- | --- | --- | --- | --- | --- |
| 300 | 10¹⁷ | 1.580 | 1.433 | 1.211 | 1.739 | 1.916 | 2.267 | 1.00 | 1.00 | 1.00 |
| 300 | 10¹⁹ | 1.569 | 1.423 | 1.201 | 1.712 | 1.888 | 2.235 | 1.00 | 1.00 | 1.00 |
| 300 | 10²⁰ | 1.504 | 1.345 | 1.119 | 1.509 | 1.687 | 2.026 | 1.00 | 1.00 | 1.00 |
| 600 | 10¹⁷ | 1.484 | 1.332 | 1.107 | 1.495 | 1.666 | 1.996 | 1.01 | 1.01 | 1.01 |
| 600 | 10¹⁹ | 1.476 | 1.324 | 1.099 | 1.477 | 1.647 | 1.976 | 1.01 | 1.01 | 1.01 |
| 600 | 10²⁰ | 1.410 | 1.256 | 1.029 | 1.318 | 1.483 | 1.798 | 1.02 | 1.02 | 1.02 |
| 900 | 10¹⁷ | 1.321 | 1.185 | 0.9652 | 1.221 | 1.367 | 1.651 | 1.07 | 1.07 | 1.06 |
| 900 | 10¹⁹ | 1.313 | 1.177 | 0.9578 | 1.206 | 1.351 | 1.633 | 1.07 | 1.07 | 1.06 |
| 900 | 10²⁰ | 1.239 | 1.110 | 0.8929 | 1.079 | 1.213 | 1.474 | 1.09 | 1.10 | 1.07 |

### The polymorph's means

Each ordering counts by the share that it stands for at 300 K, among those that have the value.

| Ordering | Share | Holes' mass | Electrons' mass |
| --- | --- | --- | --- |
| F3-1 | 0.074 | 5.73 | 0.739 |
| F3-83 | 0.675 | 4.50 | 0.702 |
| F3-24 | 0.238 | 5.79 | 0.710 |
| Mean | 0.987 | 4.90 | 0.707 |

#### Limits

A mass's error bar is its largest change when a tenth of the k-points is left out of the fit. That covers the sampling alone, and not the functional or the model. Spin–orbit coupling is left out of F3-1, F3-83 and F3-24, though heavy elements make up much of a band edge in the run that relaxed the cell, so that side's mass is uncertain. No Boltzmann mobility of F3-1 is given for holes. The holes' conductivity mass is over 3 electron masses, so they would go only about an atomic spacing between collisions, and band transport doesn't describe them. No Boltzmann mobility of F3-1 is given for electrons. It would need the static permittivity and the elastic constants of this cell from DFT. Whether the crystal can be doped is a question for its defects.

## Thermoelectric transport

The bands are VASP's, in r²SCAN, with a Hubbard U where the polymorph has one.

### Thermoelectric transport in Si3SnGeO9 (F3)

The values are means over the orderings F3-1 (7%), F3-83 (68%) and F3-24 (24%), by the shares that they stand for at 300 K. The other 1% of the polymorph is left out, and may differ. Each is treated as a perfect crystal, so the scattering by disorder among them is left out. The bands, and any rates of scattering, are those of the calculation of the carriers.

### Ordering F3-1

#### From the bands alone

The Seebeck coefficient S is the mean entropy that a carrier takes with it, over its charge. It depends on how the time between collisions changes with energy, and not on its size, so with few carriers, all of one kind, the bands nearly settle it. Rigid bands are filled to each doping. Two simple models show how much it hangs on the scattering: one time for all carriers, and a rate in proportion to the density of states, as sound waves give. σ/τ is the conductivity for each second of that one time. A mean S is tr(σS)/tr σ, in which each direction counts by its conductivity, so off-diagonal terms can put it outside the three entries shown. The second model's rate can turn the sign of S, which is that model's doing and no prediction. Where heat excites about as many carriers as the doping gives, electrons and holes cancel in S, which then hangs on the gap and on the ratio of their times.

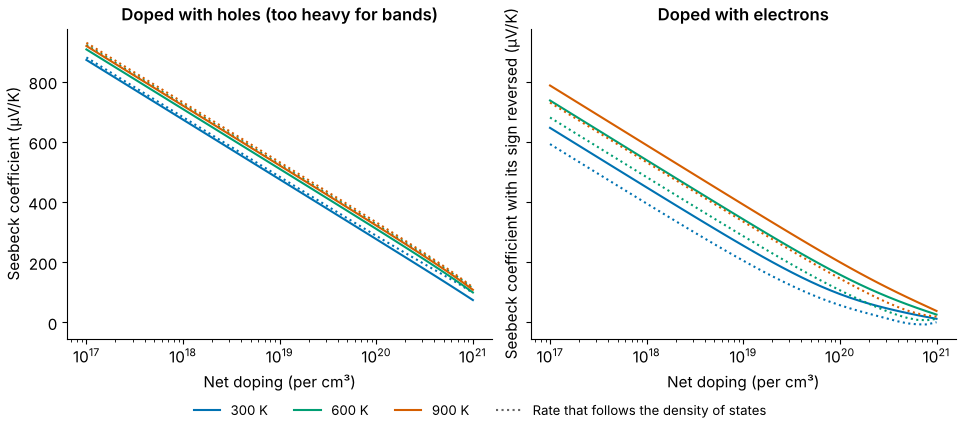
The Seebeck coefficient of ordering F3-1 of Si3SnGeO9 (F3) from its bands alone, for grains side by side. Solid lines give every carrier the same time between collisions, and dotted ones a rate of scattering in proportion to the density of states. Where the carriers are too heavy for bands, the values are only formal.

With holes, which are too heavy for band transport, so that these are formal values, BoltzTraP2's sums give the following, with S in μV/K:

| T (K) | Net doping per cm³ | Fermi level into the band (eV) | S xx | S yy | S zz | Mean S | Mean S in the second model | σ/τ (S/(m s)) |
| --- | --- | --- | --- | --- | --- | --- | --- | --- |
| 300 | 10¹⁷ | −0.214 | +882 | +823 | +839 | +873 | +881 | 4.92×10¹⁴ |
| 300 | 3×10¹⁷ | −0.185 | +788 | +728 | +745 | +778 | +786 | 1.48×10¹⁵ |
| 300 | 10¹⁸ | −0.154 | +684 | +625 | +641 | +674 | +682 | 4.92×10¹⁵ |
| 300 | 3×10¹⁸ | −0.126 | +589 | +530 | +546 | +579 | +588 | 1.48×10¹⁶ |
| 300 | 10¹⁹ | −0.094 | +486 | +426 | +442 | +476 | +484 | 4.91×10¹⁶ |
| 300 | 3×10¹⁹ | −0.065 | +391 | +331 | +348 | +381 | +390 | 1.47×10¹⁷ |
| 300 | 10²⁰ | −0.032 | +287 | +225 | +243 | +277 | +288 | 4.84×10¹⁷ |
| 300 | 3×10²⁰ | +0.003 | +190 | +126 | +145 | +181 | +198 | 1.41×10¹⁸ |
| 300 | 10²¹ | +0.062 | +80 | +16 | +23 | +75 | +98 | 4.14×10¹⁸ |
| 600 | 10¹⁷ | −0.463 | +913 | +864 | +870 | +907 | +923 | 4.09×10¹⁴ |
| 600 | 3×10¹⁷ | −0.406 | +818 | +769 | +775 | +813 | +828 | 1.23×10¹⁵ |
| 600 | 10¹⁸ | −0.344 | +715 | +666 | +671 | +709 | +724 | 4.09×10¹⁵ |
| 600 | 3×10¹⁸ | −0.287 | +620 | +571 | +577 | +614 | +630 | 1.23×10¹⁶ |
| 600 | 10¹⁹ | −0.225 | +516 | +467 | +473 | +511 | +526 | 4.08×10¹⁶ |
| 600 | 3×10¹⁹ | −0.167 | +421 | +372 | +378 | +416 | +431 | 1.22×10¹⁷ |
| 600 | 10²⁰ | −0.103 | +316 | +268 | +273 | +311 | +327 | 4.03×10¹⁷ |
| 600 | 3×10²⁰ | −0.039 | +218 | +171 | +174 | +214 | +230 | 1.18×10¹⁸ |
| 600 | 10²¹ | +0.053 | +103 | +66 | +58 | +100 | +113 | 3.49×10¹⁸ |
| 900 | 10¹⁷ | −0.723 | +922 | +890 | +899 | +919 | +930 | 3.43×10¹⁴ |
| 900 | 3×10¹⁷ | −0.638 | +827 | +795 | +804 | +824 | +835 | 1.03×10¹⁵ |
| 900 | 10¹⁸ | −0.544 | +724 | +692 | +701 | +721 | +731 | 3.43×10¹⁵ |
| 900 | 3×10¹⁸ | −0.459 | +629 | +597 | +606 | +626 | +637 | 1.03×10¹⁶ |
| 900 | 10¹⁹ | −0.365 | +525 | +493 | +502 | +522 | +533 | 3.42×10¹⁶ |
| 900 | 3×10¹⁹ | −0.279 | +430 | +398 | +407 | +427 | +438 | 1.02×10¹⁷ |
| 900 | 10²⁰ | −0.183 | +325 | +294 | +303 | +322 | +333 | 3.38×10¹⁷ |
| 900 | 3×10²⁰ | −0.090 | +227 | +198 | +208 | +224 | +235 | 9.83×10¹⁷ |
| 900 | 10²¹ | +0.033 | +110 | +92 | +107 | +109 | +117 | 2.88×10¹⁸ |

With four different tenths of the k-points left out of the fit, the mean S at 300 K and 10¹⁹ holes per cm³ is +475.7, +475.7, +475.6 and +475.7.

With electrons, BoltzTraP2's sums give the following, with S in μV/K:

| T (K) | Net doping per cm³ | Fermi level into the band (eV) | S xx | S yy | S zz | Mean S | Mean S in the second model | σ/τ (S/(m s)) |
| --- | --- | --- | --- | --- | --- | --- | --- | --- |
| 300 | 10¹⁷ | −0.130 | −650 | −646 | −645 | −647 | −593 | 3.81×10¹⁵ |
| 300 | 3×10¹⁷ | −0.102 | −555 | −551 | −550 | −552 | −498 | 1.14×10¹⁶ |
| 300 | 10¹⁸ | −0.070 | −452 | −448 | −447 | −449 | −395 | 3.81×10¹⁶ |
| 300 | 3×10¹⁸ | −0.041 | −358 | −354 | −353 | −355 | −303 | 1.14×10¹⁷ |
| 300 | 10¹⁹ | −0.005 | −258 | −254 | −253 | −255 | −205 | 3.78×10¹⁷ |
| 300 | 3×10¹⁹ | +0.034 | −174 | −169 | −168 | −171 | −126 | 1.11×10¹⁸ |
| 300 | 10²⁰ | +0.099 | −99 | −92 | −90 | −94 | −57 | 3.51×10¹⁸ |
| 300 | 3×10²⁰ | +0.202 | −58 | −45 | −36 | −48 | −14 | 9.15×10¹⁸ |
| 300 | 10²¹ | +0.376 | −33 | +19 | +26 | −12 | −1 | 1.80×10¹⁹ |
| 600 | 10¹⁷ | −0.318 | −749 | −734 | −727 | −738 | −681 | 3.45×10¹⁵ |
| 600 | 3×10¹⁷ | −0.261 | −655 | −639 | −633 | −643 | −587 | 1.04×10¹⁶ |
| 600 | 10¹⁸ | −0.198 | −551 | −535 | −529 | −540 | −483 | 3.45×10¹⁶ |
| 600 | 3×10¹⁸ | −0.141 | −457 | −441 | −435 | −445 | −389 | 1.03×10¹⁷ |
| 600 | 10¹⁹ | −0.076 | −355 | −338 | −332 | −343 | −287 | 3.43×10¹⁷ |
| 600 | 3×10¹⁹ | −0.012 | −264 | −247 | −240 | −252 | −197 | 1.01×10¹⁸ |
| 600 | 10²⁰ | +0.073 | −174 | −153 | −144 | −159 | −107 | 3.21×10¹⁸ |
| 600 | 3×10²⁰ | +0.185 | −110 | −78 | −61 | −88 | −39 | 8.31×10¹⁸ |
| 600 | 10²¹ | +0.372 | −53 | +18 | +29 | −26 | −12 | 1.71×10¹⁹ |
| 900 | 10¹⁷ | −0.530 | −810 | −777 | −766 | −788 | −731 | 3.01×10¹⁵ |
| 900 | 3×10¹⁷ | −0.445 | −715 | −682 | −671 | −693 | −636 | 9.04×10¹⁵ |
| 900 | 10¹⁸ | −0.351 | −611 | −578 | −568 | −589 | −533 | 3.01×10¹⁶ |
| 900 | 3×10¹⁸ | −0.265 | −517 | −484 | −473 | −495 | −438 | 9.02×10¹⁶ |
| 900 | 10¹⁹ | −0.170 | −414 | −380 | −370 | −392 | −335 | 2.99×10¹⁷ |
| 900 | 3×10¹⁹ | −0.080 | −321 | −287 | −276 | −299 | −243 | 8.85×10¹⁷ |
| 900 | 10²⁰ | +0.030 | −225 | −187 | −174 | −200 | −146 | 2.81×10¹⁸ |
| 900 | 3×10²⁰ | +0.158 | −147 | −99 | −83 | −118 | −68 | 7.35×10¹⁸ |
| 900 | 10²¹ | +0.365 | −66 | +10 | +19 | −38 | −20 | 1.59×10¹⁹ |

With four different tenths of the k-points left out of the fit, the mean S at 300 K and 10¹⁹ electrons per cm³ is −255.3, −255.6, −255.7 and −255.5.

### Ordering F3-83

#### From the bands alone

The Seebeck coefficient S is the mean entropy that a carrier takes with it, over its charge. It depends on how the time between collisions changes with energy, and not on its size, so with few carriers, all of one kind, the bands nearly settle it. Rigid bands are filled to each doping. Two simple models show how much it hangs on the scattering: one time for all carriers, and a rate in proportion to the density of states, as sound waves give. σ/τ is the conductivity for each second of that one time. A mean S is tr(σS)/tr σ, in which each direction counts by its conductivity, so off-diagonal terms can put it outside the three entries shown. The second model's rate can turn the sign of S, which is that model's doing and no prediction. Where heat excites about as many carriers as the doping gives, electrons and holes cancel in S, which then hangs on the gap and on the ratio of their times.

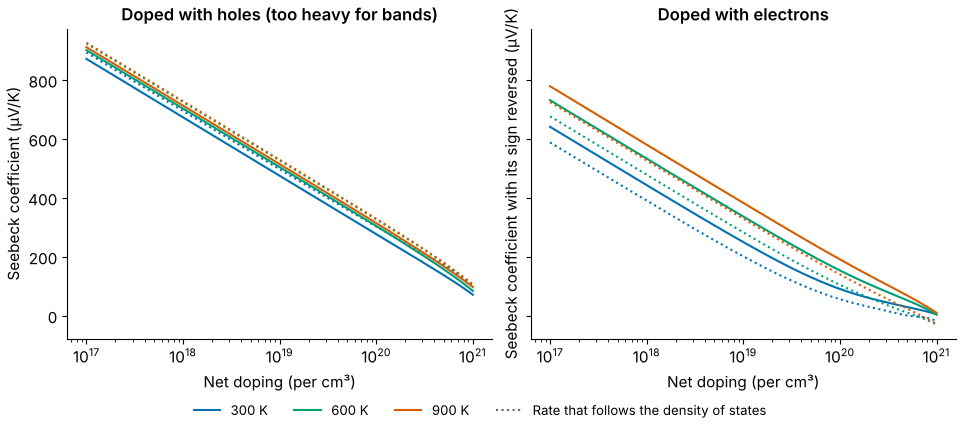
The Seebeck coefficient of ordering F3-83 of Si3SnGeO9 (F3) from its bands alone, for grains side by side. Solid lines give every carrier the same time between collisions, and dotted ones a rate of scattering in proportion to the density of states. Where the carriers are too heavy for bands, the values are only formal.

With holes, which are too heavy for band transport, so that these are formal values, BoltzTraP2's sums give the following, with S in μV/K:

| T (K) | Net doping per cm³ | Fermi level into the band (eV) | S xx | S yy | S zz | Mean S | Mean S in the second model | σ/τ (S/(m s)) |
| --- | --- | --- | --- | --- | --- | --- | --- | --- |
| 300 | 10¹⁷ | −0.211 | +821 | +870 | +852 | +872 | +894 | 6.26×10¹⁴ |
| 300 | 3×10¹⁷ | −0.182 | +727 | +775 | +757 | +777 | +799 | 1.88×10¹⁵ |
| 300 | 10¹⁸ | −0.151 | +623 | +671 | +654 | +673 | +695 | 6.26×10¹⁵ |
| 300 | 3×10¹⁸ | −0.123 | +528 | +577 | +559 | +579 | +601 | 1.88×10¹⁶ |
| 300 | 10¹⁹ | −0.091 | +424 | +473 | +455 | +475 | +497 | 6.25×10¹⁶ |
| 300 | 3×10¹⁹ | −0.062 | +329 | +378 | +361 | +380 | +403 | 1.87×10¹⁷ |
| 300 | 10²⁰ | −0.029 | +224 | +274 | +257 | +277 | +302 | 6.18×10¹⁷ |
| 300 | 3×10²⁰ | +0.007 | +124 | +177 | +162 | +182 | +214 | 1.82×10¹⁸ |
| 300 | 10²¹ | +0.072 | +9 | +59 | +46 | +71 | +101 | 5.87×10¹⁸ |
| 600 | 10¹⁷ | −0.456 | +854 | +896 | +886 | +901 | +924 | 5.64×10¹⁴ |
| 600 | 3×10¹⁷ | −0.399 | +759 | +801 | +791 | +807 | +829 | 1.69×10¹⁵ |
| 600 | 10¹⁸ | −0.337 | +655 | +697 | +687 | +703 | +726 | 5.64×10¹⁵ |
| 600 | 3×10¹⁸ | −0.280 | +560 | +603 | +593 | +608 | +631 | 1.69×10¹⁶ |
| 600 | 10¹⁹ | −0.218 | +456 | +499 | +489 | +504 | +527 | 5.64×10¹⁶ |
| 600 | 3×10¹⁹ | −0.160 | +361 | +404 | +394 | +409 | +432 | 1.69×10¹⁷ |
| 600 | 10²⁰ | −0.095 | +256 | +298 | +289 | +304 | +327 | 5.60×10¹⁷ |
| 600 | 3×10²⁰ | −0.030 | +157 | +199 | +191 | +206 | +228 | 1.65×10¹⁸ |
| 600 | 10²¹ | +0.069 | +39 | +77 | +76 | +84 | +99 | 4.99×10¹⁸ |
| 900 | 10¹⁷ | −0.711 | +873 | +907 | +912 | +911 | +927 | 4.94×10¹⁴ |
| 900 | 3×10¹⁷ | −0.626 | +778 | +813 | +817 | +817 | +832 | 1.48×10¹⁵ |
| 900 | 10¹⁸ | −0.532 | +674 | +709 | +714 | +713 | +728 | 4.94×10¹⁵ |
| 900 | 3×10¹⁸ | −0.447 | +580 | +614 | +619 | +618 | +633 | 1.48×10¹⁶ |
| 900 | 10¹⁹ | −0.353 | +476 | +510 | +515 | +514 | +530 | 4.94×10¹⁶ |
| 900 | 3×10¹⁹ | −0.267 | +381 | +415 | +420 | +419 | +434 | 1.48×10¹⁷ |
| 900 | 10²⁰ | −0.171 | +276 | +310 | +316 | +314 | +329 | 4.88×10¹⁷ |
| 900 | 3×10²⁰ | −0.076 | +177 | +212 | +220 | +216 | +230 | 1.43×10¹⁸ |
| 900 | 10²¹ | +0.055 | +64 | +96 | +118 | +97 | +107 | 4.17×10¹⁸ |

With four different tenths of the k-points left out of the fit, the mean S at 300 K and 10¹⁹ holes per cm³ is +475.1, +476.1, +475.6 and +478.4.

With electrons, BoltzTraP2's sums give the following, with S in μV/K:

| T (K) | Net doping per cm³ | Fermi level into the band (eV) | S xx | S yy | S zz | Mean S | Mean S in the second model | σ/τ (S/(m s)) |
| --- | --- | --- | --- | --- | --- | --- | --- | --- |
| 300 | 10¹⁷ | −0.128 | −641 | −642 | −640 | −641 | −588 | 4.01×10¹⁵ |
| 300 | 3×10¹⁷ | −0.100 | −547 | −548 | −545 | −547 | −494 | 1.20×10¹⁶ |
| 300 | 10¹⁸ | −0.068 | −444 | −444 | −442 | −443 | −391 | 4.01×10¹⁶ |
| 300 | 3×10¹⁸ | −0.039 | −350 | −351 | −348 | −350 | −298 | 1.20×10¹⁷ |
| 300 | 10¹⁹ | −0.003 | −250 | −251 | −248 | −250 | −201 | 3.98×10¹⁷ |
| 300 | 3×10¹⁹ | +0.037 | −166 | −167 | −164 | −166 | −123 | 1.18×10¹⁸ |
| 300 | 10²⁰ | +0.105 | −91 | −92 | −88 | −91 | −56 | 3.73×10¹⁸ |
| 300 | 3×10²⁰ | +0.214 | −48 | −51 | −36 | −46 | −17 | 9.87×10¹⁸ |
| 300 | 10²¹ | +0.410 | −3 | −13 | +22 | −5 | +17 | 1.95×10¹⁹ |
| 600 | 10¹⁷ | −0.313 | −733 | −736 | −724 | −732 | −677 | 3.70×10¹⁵ |
| 600 | 3×10¹⁷ | −0.256 | −638 | −642 | −629 | −637 | −582 | 1.11×10¹⁶ |
| 600 | 10¹⁸ | −0.194 | −535 | −538 | −526 | −533 | −479 | 3.70×10¹⁶ |
| 600 | 3×10¹⁸ | −0.136 | −440 | −444 | −431 | −439 | −385 | 1.11×10¹⁷ |
| 600 | 10¹⁹ | −0.071 | −338 | −342 | −329 | −337 | −283 | 3.68×10¹⁷ |
| 600 | 3×10¹⁹ | −0.007 | −247 | −251 | −237 | −246 | −194 | 1.09×10¹⁸ |
| 600 | 10²⁰ | +0.081 | −156 | −160 | −142 | −154 | −105 | 3.46×10¹⁸ |
| 600 | 3×10²⁰ | +0.199 | −86 | −93 | −61 | −82 | −37 | 9.10×10¹⁸ |
| 600 | 10²¹ | +0.399 | −2 | −16 | +30 | −4 | +30 | 1.74×10¹⁹ |
| 900 | 10¹⁷ | −0.523 | −782 | −788 | −763 | −779 | −725 | 3.28×10¹⁵ |
| 900 | 3×10¹⁷ | −0.437 | −687 | −693 | −669 | −684 | −630 | 9.82×10¹⁵ |
| 900 | 10¹⁸ | −0.344 | −583 | −590 | −565 | −581 | −527 | 3.27×10¹⁶ |
| 900 | 3×10¹⁸ | −0.258 | −489 | −495 | −471 | −486 | −432 | 9.81×10¹⁶ |
| 900 | 10¹⁹ | −0.163 | −386 | −392 | −367 | −383 | −329 | 3.25×10¹⁷ |
| 900 | 3×10¹⁹ | −0.072 | −293 | −299 | −273 | −290 | −237 | 9.63×10¹⁷ |
| 900 | 10²⁰ | +0.041 | −194 | −202 | −172 | −191 | −140 | 3.06×10¹⁸ |
| 900 | 3×10²⁰ | +0.173 | −110 | −119 | −81 | −107 | −59 | 7.95×10¹⁸ |
| 900 | 10²¹ | +0.382 | −8 | −22 | +22 | −10 | +29 | 1.51×10¹⁹ |

With four different tenths of the k-points left out of the fit, the mean S at 300 K and 10¹⁹ electrons per cm³ is −250.3, −250.1, −249.9 and −250.3.

### Ordering F3-24

#### From the bands alone

The Seebeck coefficient S is the mean entropy that a carrier takes with it, over its charge. It depends on how the time between collisions changes with energy, and not on its size, so with few carriers, all of one kind, the bands nearly settle it. Rigid bands are filled to each doping. Two simple models show how much it hangs on the scattering: one time for all carriers, and a rate in proportion to the density of states, as sound waves give. σ/τ is the conductivity for each second of that one time. A mean S is tr(σS)/tr σ, in which each direction counts by its conductivity, so off-diagonal terms can put it outside the three entries shown. The second model's rate can turn the sign of S, which is that model's doing and no prediction. Where heat excites about as many carriers as the doping gives, electrons and holes cancel in S, which then hangs on the gap and on the ratio of their times.

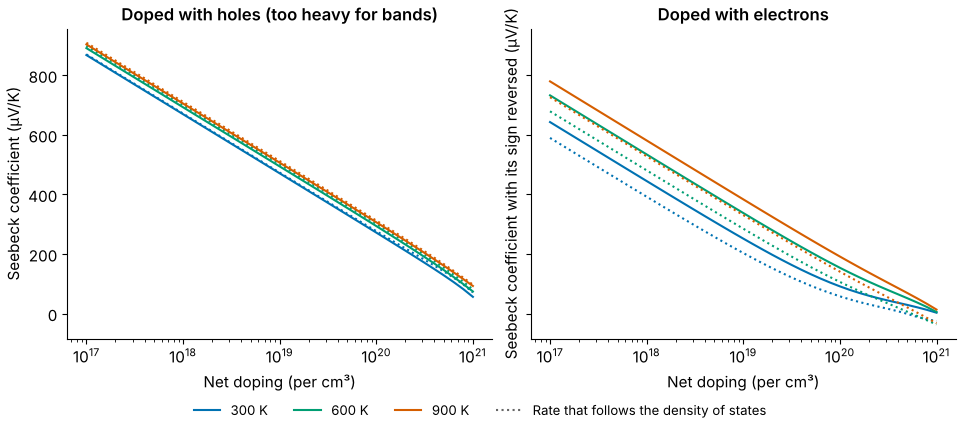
The Seebeck coefficient of ordering F3-24 of Si3SnGeO9 (F3) from its bands alone, for grains side by side. Solid lines give every carrier the same time between collisions, and dotted ones a rate of scattering in proportion to the density of states. Where the carriers are too heavy for bands, the values are only formal.

With holes, which are too heavy for band transport, so that these are formal values, BoltzTraP2's sums give the following, with S in μV/K:

| T (K) | Net doping per cm³ | Fermi level into the band (eV) | S xx | S yy | S zz | Mean S | Mean S in the second model | σ/τ (S/(m s)) |
| --- | --- | --- | --- | --- | --- | --- | --- | --- |
| 300 | 10¹⁷ | −0.212 | +833 | +869 | +843 | +868 | +870 | 4.87×10¹⁴ |
| 300 | 3×10¹⁷ | −0.184 | +738 | +775 | +748 | +773 | +775 | 1.46×10¹⁵ |
| 300 | 10¹⁸ | −0.153 | +634 | +671 | +644 | +670 | +672 | 4.87×10¹⁵ |
| 300 | 3×10¹⁸ | −0.124 | +539 | +576 | +550 | +575 | +577 | 1.46×10¹⁶ |
| 300 | 10¹⁹ | −0.093 | +435 | +472 | +446 | +471 | +474 | 4.86×10¹⁶ |
| 300 | 3×10¹⁹ | −0.064 | +340 | +377 | +351 | +376 | +379 | 1.45×10¹⁷ |
| 300 | 10²⁰ | −0.031 | +235 | +273 | +247 | +272 | +277 | 4.78×10¹⁷ |
| 300 | 3×10²⁰ | +0.004 | +135 | +175 | +149 | +175 | +185 | 1.39×10¹⁸ |
| 300 | 10²¹ | +0.063 | +15 | +49 | +25 | +56 | +71 | 3.94×10¹⁸ |
| 600 | 10¹⁷ | −0.462 | +862 | +890 | +870 | +891 | +899 | 3.71×10¹⁴ |
| 600 | 3×10¹⁷ | −0.405 | +767 | +796 | +775 | +797 | +804 | 1.11×10¹⁵ |
| 600 | 10¹⁸ | −0.343 | +664 | +692 | +671 | +693 | +700 | 3.71×10¹⁵ |
| 600 | 3×10¹⁸ | −0.286 | +569 | +597 | +577 | +598 | +606 | 1.11×10¹⁶ |
| 600 | 10¹⁹ | −0.223 | +465 | +493 | +473 | +494 | +502 | 3.70×10¹⁶ |
| 600 | 3×10¹⁹ | −0.166 | +370 | +398 | +378 | +399 | +407 | 1.11×10¹⁷ |
| 600 | 10²⁰ | −0.101 | +265 | +293 | +272 | +294 | +302 | 3.63×10¹⁷ |
| 600 | 3×10²⁰ | −0.037 | +165 | +194 | +173 | +195 | +203 | 1.04×10¹⁸ |
| 600 | 10²¹ | +0.054 | +47 | +75 | +53 | +74 | +81 | 2.80×10¹⁸ |
| 900 | 10¹⁷ | −0.721 | +882 | +905 | +891 | +904 | +909 | 2.88×10¹⁴ |
| 900 | 3×10¹⁷ | −0.636 | +787 | +810 | +797 | +809 | +815 | 8.64×10¹⁴ |
| 900 | 10¹⁸ | −0.543 | +684 | +706 | +693 | +705 | +711 | 2.88×10¹⁵ |
| 900 | 3×10¹⁸ | −0.458 | +589 | +612 | +598 | +611 | +616 | 8.64×10¹⁵ |
| 900 | 10¹⁹ | −0.364 | +485 | +508 | +494 | +507 | +512 | 2.87×10¹⁶ |
| 900 | 3×10¹⁹ | −0.278 | +390 | +413 | +399 | +412 | +417 | 8.58×10¹⁶ |
| 900 | 10²⁰ | −0.182 | +285 | +308 | +295 | +307 | +312 | 2.82×10¹⁷ |
| 900 | 3×10²⁰ | −0.089 | +187 | +210 | +197 | +209 | +214 | 8.04×10¹⁷ |
| 900 | 10²¹ | +0.035 | +75 | +98 | +88 | +93 | +97 | 2.18×10¹⁸ |

With four different tenths of the k-points left out of the fit, the mean S at 300 K and 10¹⁹ holes per cm³ is +470.4, +470.8, +470.4 and +471.0.

With electrons, BoltzTraP2's sums give the following, with S in μV/K:

| T (K) | Net doping per cm³ | Fermi level into the band (eV) | S xx | S yy | S zz | Mean S | Mean S in the second model | σ/τ (S/(m s)) |
| --- | --- | --- | --- | --- | --- | --- | --- | --- |
| 300 | 10¹⁷ | −0.129 | −642 | −643 | −643 | −643 | −590 | 3.97×10¹⁵ |
| 300 | 3×10¹⁷ | −0.100 | −548 | −549 | −549 | −548 | −495 | 1.19×10¹⁶ |
| 300 | 10¹⁸ | −0.069 | −444 | −445 | −445 | −445 | −392 | 3.96×10¹⁶ |
| 300 | 3×10¹⁸ | −0.039 | −351 | −352 | −352 | −352 | −300 | 1.19×10¹⁷ |
| 300 | 10¹⁹ | −0.004 | −251 | −252 | −252 | −252 | −203 | 3.94×10¹⁷ |
| 300 | 3×10¹⁹ | +0.037 | −166 | −167 | −168 | −167 | −125 | 1.17×10¹⁸ |
| 300 | 10²⁰ | +0.104 | −90 | −91 | −93 | −91 | −58 | 3.73×10¹⁸ |
| 300 | 3×10²⁰ | +0.214 | −45 | −49 | −43 | −45 | −18 | 9.94×10¹⁸ |
| 300 | 10²¹ | +0.405 | −2 | −13 | +20 | −3 | +25 | 1.92×10¹⁹ |
| 600 | 10¹⁷ | −0.314 | −731 | −735 | −732 | −733 | −679 | 3.68×10¹⁵ |
| 600 | 3×10¹⁷ | −0.257 | −637 | −640 | −637 | −638 | −585 | 1.11×10¹⁶ |
| 600 | 10¹⁸ | −0.194 | −533 | −537 | −533 | −534 | −481 | 3.68×10¹⁶ |
| 600 | 3×10¹⁸ | −0.137 | −439 | −442 | −439 | −440 | −387 | 1.10×10¹⁷ |
| 600 | 10¹⁹ | −0.072 | −336 | −340 | −336 | −338 | −285 | 3.66×10¹⁷ |
| 600 | 3×10¹⁹ | −0.007 | −245 | −249 | −245 | −247 | −196 | 1.09×10¹⁸ |
| 600 | 10²⁰ | +0.081 | −153 | −158 | −151 | −154 | −106 | 3.47×10¹⁸ |
| 600 | 3×10²⁰ | +0.199 | −82 | −90 | −72 | −82 | −37 | 9.14×10¹⁸ |
| 600 | 10²¹ | +0.392 | −4 | −17 | +19 | −6 | +36 | 1.72×10¹⁹ |
| 900 | 10¹⁷ | −0.524 | −779 | −786 | −774 | −780 | −726 | 3.26×10¹⁵ |
| 900 | 3×10¹⁷ | −0.438 | −684 | −691 | −679 | −685 | −632 | 9.78×10¹⁵ |
| 900 | 10¹⁸ | −0.345 | −580 | −587 | −575 | −581 | −528 | 3.26×10¹⁶ |
| 900 | 3×10¹⁸ | −0.259 | −486 | −493 | −481 | −487 | −434 | 9.76×10¹⁶ |
| 900 | 10¹⁹ | −0.163 | −383 | −390 | −377 | −384 | −331 | 3.24×10¹⁷ |
| 900 | 3×10¹⁹ | −0.073 | −290 | −297 | −284 | −291 | −238 | 9.59×10¹⁷ |
| 900 | 10²⁰ | +0.040 | −191 | −199 | −183 | −192 | −141 | 3.05×10¹⁸ |
| 900 | 3×10²⁰ | +0.171 | −107 | −117 | −94 | −107 | −58 | 7.90×10¹⁸ |
| 900 | 10²¹ | +0.372 | −12 | −24 | +7 | −14 | +32 | 1.49×10¹⁹ |

With four different tenths of the k-points left out of the fit, the mean S at 300 K and 10¹⁹ electrons per cm³ is −251.6, −251.8, −252.0 and −251.8.

#### Limits

The error bar on a Seebeck coefficient from the bands alone is its largest change when a tenth of the k-points is left out of the fit. That covers the sampling alone, and not the functional or the model. Spin–orbit coupling is left out of F3-1, F3-83 and F3-24, though heavy elements make up much of a band edge in the run that relaxed the cell, so that side's mass is uncertain. No power factor of F3-1 is given for holes. The holes' conductivity mass is over 3 electron masses, so they would go only about an atomic spacing between collisions, and band transport doesn't describe them. No power factor of F3-1 is given for electrons. It would need the static permittivity and the elastic constants of this cell from DFT. The holes are so heavy that they may hop, and the Seebeck coefficient of a band then doesn't apply. The bands are taken as rigid, and as they are at 0 K. Whether the crystal can be doped so far, or survives these temperatures, isn't decided here.
